# Simulated properties of Rb9Ca5Sn4H27, polymorph S10 (part 3 of 3)

The nominal charges in Rb9Ca5Sn4H27 are Rb +1, Ca +2, Sn +2 and H -1. A structure search gave the polymorphs and their orderings their names. “The learned potential” is the interatomic potential of that search. PET-MAD and PET-OMat are open learned potentials, and are named wherever they're used. These logs supplement a report on the compound, whose other calculations supply the inputs that aren't derived here.

S10, an ordered state, as relaxed in r²SCAN+rVV10 with no U, in fractional coordinates:
P1; a 5.948, b 9.157, c 17.682, α 102.3, β 90.6, γ 107.6
Rb 0.521 0.339 0.480
Rb 0.643 0.644 0.954
Rb 0.954 0.244 0.922
Rb 0.368 0.058 0.817
Rb 0.126 0.633 0.823
Rb 0.137 0.619 0.130
Rb 0.931 0.154 0.172
Rb 0.833 0.012 0.464
Rb 0.147 0.645 0.391
Ca 0.264 0.933 0.591
Ca 0.913 0.203 0.701
Ca 0.519 0.395 0.711
Ca 0.753 0.772 0.667
Ca 0.151 0.538 0.594
Sn 0.461 0.308 0.053
Sn 0.307 0.961 0.028
Sn 0.532 0.461 0.266
Sn 0.709 0.782 0.244
H 0.823 0.220 0.354
H 0.764 0.318 0.072
H 0.327 0.993 0.476
H 0.065 0.936 0.957
H 0.508 0.849 0.307
H 0.243 0.079 0.336
H 0.816 0.434 0.248
H 0.513 0.311 0.952
H 0.110 0.568 0.968
H 0.526 0.140 0.665
H 0.742 0.333 0.798
H 0.486 0.925 0.947
H 0.193 0.289 0.620
H 0.729 0.148 0.330
H 0.883 0.437 0.671
H 0.228 0.324 0.788
H 0.638 0.655 0.777
H 0.041 0.379 0.474
H 0.285 0.155 0.323
H 0.509 0.536 0.625
H 0.163 0.786 0.689
H 0.623 0.525 0.370
H 0.819 0.002 0.766
H 0.453 0.754 0.569
H 0.957 0.696 0.552
H 0.929 0.984 0.618
H 0.937 0.845 0.322
Rb has 3 to 10 H at 2.75–3.42 Å (uncounted ones from 3.36); Ca has 6 or 7 H at 2.17–2.50 Å; Sn has 2 H at 1.79–1.83 Å; H–H contacts of 0.75 Å.
By those neighbours, the Rb polyhedra share corners, edges and faces with one another and form sheets; the Ca polyhedra share corners, edges and faces with one another and form sheets; no two Sn share an anion. All the bonds between cations and anions together form a three-dimensional network.

A calculation below may use another cell or other axes, or relax the structure again.

## Native point defects in polymorph S10 of Rb₉Ca₅Sn₄H₂₇

### The set-up

The host is state S10. Its space group is P1, with 45 atoms in its smallest cell.

Each defect is put in a supercell of 90 atoms, whose edges are 9.29, 11.90 and 17.68 Å and whose angles are 90.6°, 102.6° and 70.0°. A defect lies 9.29 Å from its nearest image. The supercell's vectors are the rows (−1, −1, 0), (−2, 0, 0) and (0, 0, −1) in the small cell's. The cell is held at the perfect crystal's size and shape, as suits a dilute defect, and all the atoms move, with no symmetry imposed.

The energies are from VASP in r²SCAN+rVV10, with plane waves to 330 eV and lighter PAW datasets than the crystal's own relaxation had, as is usual for supercells. The supercell has one k-point, (0.230, 0.353, 0.417), chosen so that the waves of the shortest lattice vectors are small there, which is meant to average a defect level's dispersion. A second point, (0.147, −0.397, 0.417), is used to measure the error of that choice. VASP's output for the small cell, with these settings, ended as follows.

```
       N       E                     dE             d eps       ncg     rms          rms(c)
...
DAV:   2    -0.359477018324E+03   -0.43369E-02   -0.38312E-01  4950   0.166E+00    0.154E+00
DAV:   3    -0.359463786765E+03    0.13232E-01   -0.96909E-02  4950   0.129E+00    0.337E-01
DAV:   4    -0.359464620622E+03   -0.83386E-03   -0.29669E-02  4710   0.479E-01    0.293E-01
DAV:   5    -0.359463498376E+03    0.11222E-02   -0.27282E-03  5910   0.207E-01    0.104E-01
DAV:   6    -0.359463253214E+03    0.24516E-03   -0.18206E-03  4980   0.110E-01    0.454E-02
DAV:   7    -0.359463219944E+03    0.33270E-04   -0.14734E-04  4950   0.445E-02    0.213E-02
DAV:   8    -0.359463182259E+03    0.37685E-04   -0.82365E-05  4370   0.310E-02    0.879E-03
DAV:   9    -0.359463185019E+03   -0.27598E-05   -0.30766E-05  3970   0.171E-02
   1 F= -.35946319E+03 E0= -.35946319E+03  d E =-.929253E-15

  free  energy   TOTEN  =      -359.46318502 eV
  energy  without entropy=     -359.46318502  energy(sigma->0) =     -359.46318502
```

The perfect supercell's runs took 14 min of wall time on 16 CPU cores. VASP's last iterations for it, and its energy in eV, were these.

```
       N       E                     dE             d eps       ncg     rms          rms(c)
DAV:   1    -0.719090687980E+03   -0.71909E+03   -0.28487E+00   480   0.444E+00    0.157E+00
DAV:   2    -0.719008451417E+03    0.82237E-01   -0.28269E-01   472   0.166E+00    0.877E-01
DAV:   3    -0.718984208758E+03    0.24243E-01   -0.16038E-01   504   0.128E+00    0.337E-01
DAV:   4    -0.718986098509E+03   -0.18898E-02   -0.33414E-02   448   0.462E-01    0.200E-01
DAV:   5    -0.718985986743E+03    0.11177E-03   -0.24717E-03   376   0.179E-01    0.586E-02
DAV:   6    -0.718985999917E+03   -0.13174E-04   -0.12359E-03   384   0.977E-02
   1 F= -.71898600E+03 E0= -.71898600E+03  d E =-.135134E-11

  free  energy   TOTEN  =      -718.98599992 eV
  energy  without entropy=     -718.98599992  energy(sigma->0) =     -718.98599992
```

With the second sampling of k, which measures the error of the first, it gave this.

```
   1 F= -.71898415E+03 E0= -.71898415E+03  d E =-.898238E-18
```

Its levels round the gap, in eV, were these.

```
 k-point     1 :       0.2300    0.3530    0.4170
  band No.  band energies     occupation
    191      -1.4088      2.00000
    192      -1.3019      2.00000
    193      -0.8419      2.00000
    194      -0.7954      2.00000
    195      -0.6025      2.00000
    196      -0.3881      2.00000
    197       1.8332      0.00000
    198       1.8725      0.00000
    199       2.0208      0.00000
    200       2.0410      0.00000
    201       2.1215      0.00000
    202       2.1507      0.00000
```

It printed this electrostatic potential at each atom, as an electron's energy in eV. Its atoms are H 1 to 54, Ca 55 to 64, Rb 65 to 82 and Sn 83 to 90.

```
       1 -40.6012       2 -38.4526       3 -35.9697       4 -38.3670       5 -38.2097
       6 -40.1309       7 -38.3567       8 -38.1644       9 -35.1456      10 -36.8450
      11 -35.9378      12 -38.3425      13 -36.2542      14 -40.5869      15 -36.7107
      16 -36.2674      17 -36.0898      18 -35.8872      19 -40.1781      20 -36.6438
      21 -36.5807      22 -37.9806      23 -36.0636      24 -36.3825      25 -36.2756
      26 -36.6741      27 -38.2077      28 -40.6020      29 -38.4522      30 -35.9719
      31 -38.3670      32 -38.2083      33 -40.1287      34 -38.3558      35 -38.1643
      36 -35.1453      37 -36.8476      38 -35.9387      39 -38.3425      40 -36.2480
      41 -40.5877      42 -36.7072      43 -36.2669      44 -36.0886      45 -35.8876
      46 -40.1761      47 -36.6286      48 -36.5771      49 -37.9780      50 -36.0648
      51 -36.3726      52 -36.2679      53 -36.6660      54 -38.2054      55 -53.0352
      56 -52.6463      57 -52.5909      58 -53.0458      59 -52.9782      60 -53.0357
      61 -52.6491      62 -52.5885      63 -53.0401      64 -52.9763      65 -18.1724
      66 -18.2460      67 -17.9585      68 -18.2186      69 -18.0373      70 -18.1092
      71 -18.5593      72 -18.3003      73 -18.1508      74 -18.1656      75 -18.2453
      76 -17.9595      77 -18.2200      78 -18.0355      79 -18.1089      80 -18.5599
      81 -18.3060      82 -18.1507      83-111.7019      84-111.8019      85-111.7110
      86-111.6475      87-111.7020      88-111.8019      89-111.7097      90-111.6462
```

With these settings the largest force in the small cell was 0.052 eV/Å, so its atoms were relaxed again, which left 0.018 eV/Å on a 4×3×2 mesh. All the work on the small cell took 6 min of wall time on 60 CPU cores. The perfect supercell's energy is −718.9860 eV, or −7.9887 eV per atom, against −359.4632/45 = −7.9881 from the small cell on that mesh. Defects are compared with the perfect supercell, and the second sampling shows how much of that difference cancels.

A defect's formation energy is

E_f = E_defect − E_perfect + E_corr − Σ n_i μ_i + q (E_v + E_F),

where n_i atoms of element i are added from a reservoir at the chemical potential μ_i, q is the defect's charge, E_v is the top of the valence band, E_F is the Fermi level above it, and E_corr removes what the charge owes to the cell's finite size. The sections that follow find each term.

### The band edges and the screening

These are the small cell's levels, in eV, at the k-points that hold the valence band's top and the conduction band's bottom.

```
 k-point     1 :       0.0000    0.0000    0.0000
  band No.  band energies     occupation
     95      -1.6720      2.00000
     96      -1.3423      2.00000
     97      -0.8279      2.00000
     98      -0.3391      2.00000
     99       1.5961      0.00000
    100       1.9436      0.00000
    101       2.0851      0.00000

 k-point     8 :       0.0000    0.0000    0.5000
  band No.  band energies     occupation
     96      -1.3488      2.00000
     97      -0.8262      2.00000
     98      -0.3437      2.00000
     99       1.5713      0.00000
    100       1.9815      0.00000
    101       2.0956      0.00000
    102       2.2432      0.00000
```

In the small cell the valence band's top is at −0.339 eV and the conduction band's bottom at 1.571 eV, from the cell's mean electrostatic potential. That is a gap of 1.91 eV, against 1.92 eV with the fuller PAW datasets and cutoff of the crystal's own relaxation.

A semilocal gap is too narrow, and it's mostly the edges that are wrong, while a localised level stays nearly put against the mean potential. So the edges were also calculated in HSE06, at the same geometry, and both functionals were given the same 2×2×1 mesh. Together the two took 5 min of wall time on 60 CPU cores.

r²SCAN+rVV10 gave these levels at the two edges.

```
 k-point     1 :       0.0000    0.0000    0.0000
  band No.  band energies     occupation
     95      -1.6710      2.00000
     96      -1.3385      2.00000
     97      -0.8269      2.00000
     98      -0.3363      2.00000
     99       1.5984      0.00000
    100       1.9461      0.00000
    101       2.0888      0.00000
    102       2.2357      0.00000
```

HSE06 gave these levels at the two edges.

```
 k-point     1 :       0.0000    0.0000    0.0000
  band No.  band energies     occupation
     95      -2.0647      2.00000
     96      -1.6053      2.00000
     97      -1.0513      2.00000
     98      -0.5505      2.00000
     99       1.7809      0.00000
    100       2.2445      0.00000
    101       2.4233      0.00000
    102       2.5266      0.00000
```

| Edge on that mesh | r²SCAN+rVV10 (eV) | HSE06 (eV) | Shift (eV) |
|---|---|---|---|
| Valence top | −0.336 | −0.550 | −0.214 |
| Conduction bottom | 1.598 | 1.781 | +0.182 |

With those shifts E_v = −0.339 + (−0.214) = −0.553 eV, and the gap is 1.571 + (0.182) − (−0.553) = 2.31 eV. All Fermi levels and transition levels below are measured from this E_v. The defects' own energies stay those of r²SCAN+rVV10. Spin–orbit coupling is left out.

A charged defect is screened by both the electrons and the relaxed ions, so its correction needs the static permittivity.

The tensor is the one that DFT gave for this polymorph's dielectric response, and its principal values are 7.7, 8.2 and 10.0.

| Static permittivity | x | y | z |
|---|---|---|---|
| x | 8.02 | −0.09 | 0.20 |
| y | −0.09 | 9.81 | 0.59 |
| z | 0.20 | 0.59 | 8.00 |

### The chemical potentials

The potentials must add up to the crystal's energy, and mustn't be so high that another phase would grow instead. From the competing phases that the structure search had relaxed in its learned potential, those that bound this region were picked, with the pure elements, and calculated with the supercells' settings. Each takes the form that that potential puts lowest at 0 K, or a nearly equal one, so molecular elements are solids or lone molecules with no thermal energy. A phase whose cell had already been relaxed in DFT, for the crystal's stability, keeps that cell, and only its atoms move.

VASP's last line for each phase is this, with the cell that it's for.

```
H8Ca4           1 F= -.62520038E+02 E0= -.62520038E+02  d E =-.840011E-13
Rb1H1           1 F= -.17577778E+02 E0= -.17577778E+02  d E =-.997167E-32
Rb16Sn16        1 F= -.61966143E+03 E0= -.61966143E+03  d E =-.760139E-29
H4Ca1Rb2        1 F= -.50729891E+02 E0= -.50729891E+02  d E =-.437862E-31
H4              1 F= -.13595970E+02 E0= -.13595970E+02  d E =-.152886E-25
Ca1             1 F= -.67532864E+01 E0= -.67508473E+01  d E =-.487821E-02
Rb1             1 F= -.13636544E+02 E0= -.13634711E+02  d E =-.366629E-02
Rb2Sn6          1 F= -.17509472E+03 E0= -.17508992E+03  d E =-.961554E-02
Sn2             1 F= -.48671378E+02 E0= -.48671125E+02  d E =-.505416E-03
H2Rb2Sn2        1 F= -.84365858E+02 E0= -.84365858E+02  d E =-.163057E-12
```

A phase's energy is its E0 over its atoms, and its formation energy is that less the pure elements' in the same proportions. For the crystal that is −7.9881 − (0.2000 × (−13.6347) + 0.1111 × (−6.7508) + 0.0889 × (−24.3356) + 0.6000 × (−3.3990)) = −0.308 eV per atom.

| Phase | Space group | Energy (eV/atom) | Formation energy (eV/atom) | In the learned potential | Source | Wall time |
|---|---|---|---|---|---|---|
| CaH₂ | Pnma | −5.2100 | −0.694 | −0.627 | DFT | 1 min on 16 CPU cores, with the cell held |
| RbH | Fm-3m | −8.7889 | −0.272 | −0.226 | DFT | 2 min on 16 CPU cores, with the cell's relaxation |
| RbSn | I4_1/acd | −19.3644 | −0.379 | −0.331 | DFT | 10 min on 60 CPU cores, with the cell held |
| Rb₂CaH₄ | I4/mmm | −7.2471 | −0.445 | −0.399 | DFT | 38 s on 16 CPU cores, with the cell held |
| H | P6_3/mmc | −3.3990 | 0.000 | 0.000 | DFT | 36 s on 16 CPU cores, with the cell held |
| Ca | Fm-3m | −6.7508 | 0.000 | 0.000 | DFT | 54 s on 16 CPU cores, with the cell's relaxation |
| Rb | I4/mmm | −13.6347 | 0.000 | 0.000 | DFT | 42 s on 16 CPU cores, with the cell held |
| RbSn₃ | C2/m | −21.8862 | −0.226 | −0.194 | DFT | 35 min on 16 CPU cores, with the cell's relaxation |
| Sn | Fd-3m | −24.3356 | 0.000 | 0.000 | DFT | 3 min on 16 CPU cores, with the cell's relaxation |
| RbSnH | P2_1/m | −14.0610 | −0.271 | −0.221 | DFT | 2 min on 16 CPU cores, with the cell held |
| Rb₉Ca₅Sn₄H₂₇ | P1 | −7.9881 | −0.308 |  | DFT |  |

With these settings the crystal lies 56 meV per atom above a mixture of CaH₂, RbH, H and RbSnH, so no chemical potentials make it stable. A choice has to be made, and the one made here is to raise every other phase by those 56 meV per atom. The crystal then just touches that mixture, and the potentials can move only as far as the mixture's own can. This describes a metastable crystal that is kept from splitting, and a potential can exceed its pure element's by that much.

Writing Δμ for a potential less the pure element's, the crystal requires 0.2000 Δμ(Rb) + 0.1111 Δμ(Ca) + 0.0889 Δμ(Sn) + 0.6000 Δμ(H) = −0.308 eV. The region's corners are these, in eV.

| Δμ(Rb) | Δμ(Ca) | Δμ(Sn) | Δμ(H) | Phases that it touches |
|---|---|---|---|---|
| −0.49 | −2.03 | −0.21 | 0.06 | CaH₂, RbH, H, RbSnH |

So the neighbouring phases leave the potentials no room, and there is only one condition, fixed by those rival phases.

### Choosing each defect's site

The small cell has 45 distinct sites, and the widest corners of the atoms' Voronoi cells give 8 distinct voids. Its vectors are (5.948, 0.013, 0.009), (−2.789, 8.722, −0.024) and (−0.211, −3.989, 17.225) Å.

| Site | Fractional coordinates | In the small cell | Nearest atom (Å) |
|---|---|---|---|
| Rb1 | 0.521 0.339 0.480 | 1 |  |
| Rb2 | 0.643 0.644 0.954 | 1 |  |
| Rb3 | 0.954 0.244 0.922 | 1 |  |
| Rb4 | 0.368 0.058 0.817 | 1 |  |
| Rb5 | 0.126 0.633 0.823 | 1 |  |
| Rb6 | 0.137 0.619 0.130 | 1 |  |
| Rb7 | 0.931 0.154 0.172 | 1 |  |
| Rb8 | 0.833 0.012 0.464 | 1 |  |
| Rb9 | 0.147 0.645 0.391 | 1 |  |
| Ca1 | 0.264 0.933 0.591 | 1 |  |
| Ca2 | 0.913 0.203 0.701 | 1 |  |
| Ca3 | 0.519 0.395 0.711 | 1 |  |
| Ca4 | 0.753 0.772 0.667 | 1 |  |
| Ca5 | 0.151 0.538 0.594 | 1 |  |
| Sn1 | 0.461 0.308 0.053 | 1 |  |
| Sn2 | 0.307 0.961 0.028 | 1 |  |
| Sn3 | 0.532 0.461 0.266 | 1 |  |
| Sn4 | 0.709 0.782 0.244 | 1 |  |
| H1 | 0.823 0.220 0.354 | 1 |  |
| H2 | 0.764 0.318 0.072 | 1 |  |
| H3 | 0.327 0.993 0.476 | 1 |  |
| H4 | 0.065 0.936 0.957 | 1 |  |
| H5 | 0.508 0.849 0.307 | 1 |  |
| H6 | 0.243 0.079 0.336 | 1 |  |
| H7 | 0.816 0.434 0.248 | 1 |  |
| H8 | 0.513 0.311 0.952 | 1 |  |
| H9 | 0.110 0.568 0.968 | 1 |  |
| H10 | 0.526 0.140 0.665 | 1 |  |
| H11 | 0.742 0.333 0.798 | 1 |  |
| H12 | 0.486 0.925 0.947 | 1 |  |
| H13 | 0.193 0.289 0.620 | 1 |  |
| H14 | 0.729 0.148 0.330 | 1 |  |
| H15 | 0.883 0.437 0.671 | 1 |  |
| H16 | 0.228 0.324 0.788 | 1 |  |
| H17 | 0.638 0.655 0.777 | 1 |  |
| H18 | 0.041 0.379 0.474 | 1 |  |
| H19 | 0.285 0.155 0.323 | 1 |  |
| H20 | 0.509 0.536 0.625 | 1 |  |
| H21 | 0.163 0.786 0.689 | 1 |  |
| H22 | 0.623 0.525 0.370 | 1 |  |
| H23 | 0.819 0.002 0.766 | 1 |  |
| H24 | 0.453 0.754 0.569 | 1 |  |
| H25 | 0.957 0.696 0.552 | 1 |  |
| H26 | 0.929 0.984 0.618 | 1 |  |
| H27 | 0.937 0.845 0.322 | 1 |  |
| void 1 | 0.886 0.835 0.099 | 1 | 2.86 |
| void 2 | 0.446 0.001 0.187 | 1 | 2.85 |
| void 3 | 0.631 0.849 0.098 | 1 | 2.83 |
| void 4 | 0.461 0.155 0.176 | 1 | 2.8 |
| void 5 | 0.176 0.938 0.177 | 1 | 2.8 |
| void 6 | 0.695 0.614 0.100 | 1 | 2.66 |
| void 7 | 0.753 0.906 0.060 | 1 | 2.6 |
| void 8 | 0.738 0.222 0.556 | 1 | 2.45 |

Every vacancy, interstitial and antisite was first relaxed, shaken and neutral, in the potential PET-MAD, with the far atoms held, and the lowest site of each kind went on to DFT. Cations and anions were put on one another's sites only where their electronegativities are close. Such a potential knows no charge states, so a charged defect may prefer another site. The table gives the energy that it returned for each, in eV, with a star where the relaxation hadn't ended. The perfect supercell's was −295.082.

| Defect | Sites | Chosen |
|---|---|---|
| Rb vacancy | Rb1 −292.062; Rb2 −292.240; Rb3 −292.330; Rb4 −292.341; Rb5 −292.357; Rb6 −292.085; Rb7 −292.255; Rb8 −292.154; Rb9 −292.024 | Rb5 |
| Rb interstitial | void 1 −296.011; void 2 −296.682; void 3 −296.102*; void 4 −296.676; void 5 −296.701; void 6 −296.025; void 7 −296.016*; void 8 −296.120* | void 5 |
| Rb-on-Ca antisite | Ca1 −291.564; Ca2 −290.969; Ca3 −290.832; Ca4 −291.490; Ca5 −291.614* | Ca5 |
| Rb-on-Sn antisite | Sn1 −291.550; Sn2 −290.458; Sn3 −290.570*; Sn4 −289.808* | Sn1 |
| Ca vacancy | Ca1 −288.386; Ca2 −287.910; Ca3 −287.886; Ca4 −287.909; Ca5 −288.166* | Ca1 |
| Ca interstitial | void 1 −296.961; void 2 −297.240*; void 3 −297.002*; void 4 −297.045*; void 5 −297.277; void 6 −296.747*; void 7 −296.946*; void 8 −297.594* | void 8 |
| Ca-on-Rb antisite | Rb1 −296.792*; Rb2 −297.031*; Rb3 −297.022*; Rb4 −296.872; Rb5 −297.266; Rb6 −296.431; Rb7 −295.431; Rb8 −296.740*; Rb9 −296.654* | Rb5 |
| Ca-on-Sn antisite | Sn1 −292.636; Sn2 −293.332; Sn3 −292.997*; Sn4 −292.141* | Sn2 |
| Sn vacancy | Sn1 −290.067; Sn2 −290.014*; Sn3 −289.811*; Sn4 −289.863* | Sn1 |
| Sn interstitial | void 1 −297.697*; void 2 −297.746*; void 3 −297.770*; void 4 −298.167; void 5 −297.740; void 6 −298.114*; void 7 −297.609*; void 8 −297.705* | void 4 |
| Sn-on-Rb antisite | Rb1 −296.143*; Rb2 −296.549*; Rb3 −297.115; Rb4 −296.357; Rb5 −297.540*; Rb6 −296.309; Rb7 −295.748*; Rb8 −295.784*; Rb9 −296.369* | Rb5 |
| Sn-on-Ca antisite | Ca1 −294.993; Ca2 −294.193*; Ca3 −294.260; Ca4 −293.969; Ca5 −294.851 | Ca1 |
| Sn-on-H antisite | H1 −294.242*; H2 −294.155*; H3 −293.440; H4 −294.738*; H5 −293.781*; H6 −294.444*; H7 −294.330*; H8 −295.183*; H9 −293.664; H10 −293.309*; H11 −295.447*; H12 −294.921*; H13 −293.689*; H14 −294.381*; H15 −293.234*; H16 −294.190*; H17 −294.152*; H18 −293.443*; H19 −294.163*; H20 −294.206*; H21 −293.740*; H22 −294.010*; H23 −294.120; H24 −294.148*; H25 −294.349*; H26 −292.648*; H27 −293.845* | H11 |
| H vacancy | H1 −290.382*; H2 −290.814; H3 −290.936; H4 −290.856; H5 −290.829; H6 −290.740; H7 −290.832; H8 −291.012; H9 −291.893; H10 −291.282*; H11 −291.202; H12 −290.866; H13 −291.330; H14 −290.398*; H15 −291.308*; H16 −291.046*; H17 −291.406; H18 −291.150; H19 −290.701*; H20 −291.412*; H21 −291.159*; H22 −291.183; H23 −291.096; H24 −291.050; H25 −291.182*; H26 −291.159; H27 −290.837 | H9 |
| H interstitial | void 1 −297.756; void 2 −297.748*; void 3 −297.680; void 4 −298.039*; void 5 −297.754; void 6 −298.637; void 7 −297.463; void 8 −297.901* | void 6 |
| H-on-Sn antisite | Sn1 −294.110; Sn2 −292.947*; Sn3 −292.945*; Sn4 −294.356* | Sn4 |

Together these 144 relaxations took 4 min of wall time on 60 CPU cores.

### How a charged supercell is read

A charged supercell has a neutralising background, and its charge meets its own images. The correction is that of Kumagai and Oba: the energy of a point charge's lattice in the permittivity above is taken away, and so is q times the constant by which the potential at the far atoms differs from that point charge's. The scatter about that constant, to which strain, shifted layers and any carrier held far from the defect also add, goes into the error bar. One thing is added to their method. A host atom whose potential misses the far atoms' median by over 1.5 V, and five times their median miss, has usually changed its charge or its bonds. So it and its nearest neighbours aren't counted among the far atoms.

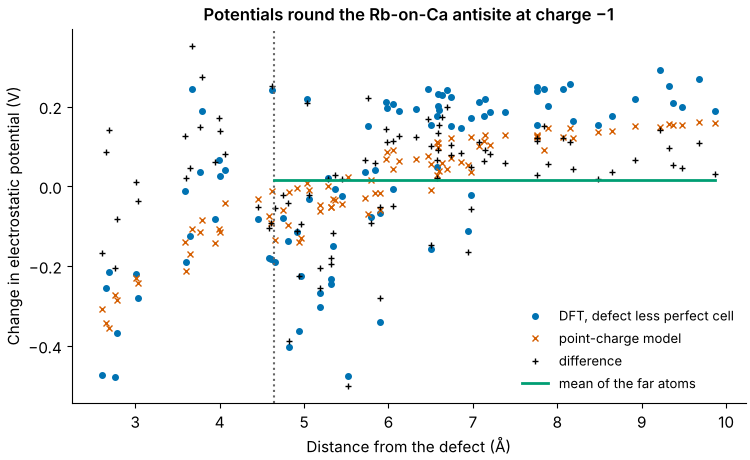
The change in potential at each atom round the Rb-on-Ca antisite at charge −1, against that of a screened point charge. Beyond the dotted line, at 4.64 Å, the difference averages 0.017 V and scatters by 0.140 V.

Each defect's orbitals are measured from the perfect supercell's highest filled level, −0.388 eV, after aligning the two cells' mean potentials. Those well inside its gap, which ends at 2.22 eV on this scale, are listed, with the last filled and first empty ones. That highest level isn't E_v, since the supercell's one k-point misses the true band edges. In the same functional those lie at 0.05 and 1.96 eV on this scale. Atoms are numbered as in each supercell.

An orbital spans 1/Σw² atoms, where w are its shares in the atoms' spheres. The perfect supercell's highest filled and lowest empty orbitals span 9.6 and 23.4. A carrier counts as gone to a band if its orbital spans over 40% as many atoms as that band's, and lies no more than 0.35 eV into the gap from it. If the orbital closely resembles the band's own, twice that depth is allowed. An orbital that spans at most 12 atoms, and is centred within 3.2 Å of the defect, always counts as the defect's own. So does one that is mostly on a single ion, or whose band's edge is itself a level of single ions.

### The defects, one by one

Each energy's error bar adds these in quadrature, in this order: its change with the second sampling of k, the charge times the scatter of the far atoms' potentials, and the energy that the optimiser still expected to gain, or that of the last three steps where a large force was left. The sum goes up to the next 0.01 eV, unless it's within 0.003 eV of the one below, and is never under 0.01 eV. In VASP's lines F is the free energy and E0 the energy without smearing, which is the one used, and the count of steps starts again whenever the program did. Each defect's first charges were guessed from its ions' nominal charges or valence electrons, and go up to three steps towards neutral or just past it. The cheaper defects at least got a further charge where the last had a half-filled level or lost a carrier to a band, and some a second start where two charges had relaxed to different structures. Where a cation can lose or gain a lone pair, a charge two away from the nominal one was also started that way, though its carriers may have ended elsewhere, as its orbitals show. A transition level's error bar is found in the same way, from the difference of its two states' changes with k and from their other parts, over the change of charge.

The nominal charges, +1 for Rb, +2 for Ca, +2 for Sn and −1 for H, balance the formula and choose the charges and dopants that are tried. They needn't be the ions' real ones.

#### The Rb vacancy, on site Rb5

##### Charge +1, started with one Sn oxidised by two

VASP printed this energy after each step of the relaxation, in eV, and then these last iterations.

```
   1 F= -.70302566E+03 E0= -.70302566E+03  d E =-.215090E-14
   1 F= -.70325673E+03 E0= -.70325673E+03  d E =-.703257E+03
   2 F= -.70355814E+03 E0= -.70355814E+03  d E =-.703558E+03
   3 F= -.70372051E+03 E0= -.70372051E+03  d E =-.703721E+03
   4 F= -.70380181E+03 E0= -.70380181E+03  d E =-.703802E+03
   5 F= -.70383868E+03 E0= -.70383868E+03  d E =-.703839E+03
   6 F= -.70379327E+03 E0= -.70379327E+03  d E =-.703793E+03
   7 F= -.70388952E+03 E0= -.70388952E+03  d E =-.703890E+03
   8 F= -.70385803E+03 E0= -.70385803E+03  d E =-.703858E+03
   9 F= -.70392656E+03 E0= -.70392656E+03  d E =-.703927E+03
  10 F= -.70391287E+03 E0= -.70391287E+03  d E =-.703913E+03
  11 F= -.70394236E+03 E0= -.70394236E+03  d E =-.703942E+03
  12 F= -.70391933E+03 E0= -.70391933E+03  d E =-.703919E+03
  13 F= -.70395057E+03 E0= -.70395057E+03  d E =-.703951E+03
  14 F= -.70395581E+03 E0= -.70395581E+03  d E =-.703956E+03
  15 F= -.70395689E+03 E0= -.70395689E+03  d E =-.703957E+03
  16 F= -.70396353E+03 E0= -.70396353E+03  d E =-.703964E+03
  17 F= -.70396469E+03 E0= -.70396469E+03  d E =-.703965E+03
  18 F= -.70397152E+03 E0= -.70397152E+03  d E =-.703972E+03
  19 F= -.70397187E+03 E0= -.70397187E+03  d E =-.703972E+03
  20 F= -.70397825E+03 E0= -.70397825E+03  d E =-.703978E+03
  21 F= -.70398094E+03 E0= -.70398094E+03  d E =-.703981E+03
  22 F= -.70398761E+03 E0= -.70398761E+03  d E =-.703988E+03
  23 F= -.70400431E+03 E0= -.70400431E+03  d E =-.704004E+03
  24 F= -.70402416E+03 E0= -.70402416E+03  d E =-.704024E+03
  25 F= -.70403531E+03 E0= -.70403531E+03  d E =-.704035E+03
  26 F= -.70402493E+03 E0= -.70402493E+03  d E =-.704025E+03
  27 F= -.70406140E+03 E0= -.70406140E+03  d E =-.704061E+03
  28 F= -.70407519E+03 E0= -.70407519E+03  d E =-.704075E+03
  29 F= -.70408835E+03 E0= -.70408835E+03  d E =-.704088E+03
  30 F= -.70410130E+03 E0= -.70410130E+03  d E =-.704101E+03
  31 F= -.70411106E+03 E0= -.70411106E+03  d E =-.704111E+03
  32 F= -.70412219E+03 E0= -.70412219E+03  d E =-.704122E+03
  33 F= -.70413848E+03 E0= -.70413848E+03  d E =-.704138E+03
  34 F= -.70414757E+03 E0= -.70414757E+03  d E =-.704148E+03
  35 F= -.70416137E+03 E0= -.70416137E+03  d E =-.704161E+03
  36 F= -.70417023E+03 E0= -.70417023E+03  d E =-.704170E+03
  37 F= -.70418201E+03 E0= -.70418201E+03  d E =-.704182E+03
  38 F= -.70418957E+03 E0= -.70418957E+03  d E =-.704190E+03
  39 F= -.70419503E+03 E0= -.70419503E+03  d E =-.704195E+03
  40 F= -.70419743E+03 E0= -.70419743E+03  d E =-.704197E+03
  41 F= -.70419720E+03 E0= -.70419720E+03  d E =-.704197E+03
  42 F= -.70420039E+03 E0= -.70420039E+03  d E =-.704200E+03
  43 F= -.70420440E+03 E0= -.70420440E+03  d E =-.704204E+03
  44 F= -.70420564E+03 E0= -.70420564E+03  d E =-.704206E+03
  45 F= -.70420786E+03 E0= -.70420786E+03  d E =-.704208E+03
  46 F= -.70420879E+03 E0= -.70420879E+03  d E =-.704209E+03
   1 F= -.70421010E+03 E0= -.70421010E+03  d E =-.862306E-12

       N       E                     dE             d eps       ncg     rms          rms(c)
DAV:   1    -0.704357775002E+03   -0.70436E+03   -0.47272E+00   448   0.560E+00    0.201E+00
DAV:   2    -0.704238882864E+03    0.11889E+00   -0.39397E-01   440   0.186E+00    0.117E+00
DAV:   3    -0.704208796711E+03    0.30086E-01   -0.25009E-01   460   0.146E+00    0.439E-01
DAV:   4    -0.704210367979E+03   -0.15713E-02   -0.41736E-02   432   0.549E-01    0.260E-01
DAV:   5    -0.704210141427E+03    0.22655E-03   -0.37813E-03   408   0.195E-01    0.690E-02
DAV:   6    -0.704210104540E+03    0.36888E-04   -0.12342E-03   400   0.103E-01
   1 F= -.70421010E+03 E0= -.70421010E+03  d E =-.862306E-12

  free  energy   TOTEN  =      -704.21010454 eV
  energy  without entropy=     -704.21010454  energy(sigma->0) =     -704.21010454
```

It has 2 holes more than the nominal charges would give. It started from the atoms of charge 0, with that cation's neighbours drawn in. In 48 steps F fell by 1.18 eV, E0 ended at −704.2101 eV, and the largest force ended at 0.029 eV/Å. Its electrons are even in number, and this run had no unpaired spins. The relaxation and the second sampling of k took 28 min of wall time on 16 CPU cores.

Its atoms are H 1 to 54, Ca 55 to 64, Rb 65 to 81 and Sn 82 to 89. These are the relaxed atoms nearest to the defect, and any others that moved far.

| Atom | From the defect (Å) | Offset x, y, z (Å) | Moved (Å) |
|---|---|---|---|
| Rb66 | 2.49 | −1.95 −0.51 1.47 | 1.27 |
| H43 | 2.92 | 1.60 −2.38 −0.54 | 0.25 |
| H11 | 3.00 | −1.47 −2.58 −0.48 | 0.06 |
| Rb75 | 3.02 | 2.53 −0.51 1.57 | 0.86 |
| H48 | 3.10 | −0.51 1.88 −2.41 | 0.33 |
| H36 | 3.11 | 0.34 −1.41 2.75 | 0.45 |
| H31 | 3.24 | −1.01 2.20 2.16 | 0.30 |
| H17 | 3.24 | −3.10 0.08 −0.96 | 0.33 |
| H44 | 3.29 | 3.05 0.65 −1.04 | 0.38 |
| Rb68 | 3.39 | 0.48 3.34 −0.25 | 0.44 |
| H15 | 3.49 | −1.25 −1.10 −3.07 | 0.58 |
| H39 | 3.65 | 1.54 2.26 2.41 | 0.43 |
| Ca56 | 3.69 | 0.06 −3.04 −2.10 | 0.28 |
| H40 | 3.89 | 1.40 −1.63 −3.24 | 0.64 |
| Ca57 | 4.14 | −3.04 −1.96 −2.02 | 0.32 |
| Ca58 | 4.24 | −2.82 1.46 −2.81 | 0.42 |
| H50 | 4.58 | −3.18 3.14 −1.02 | 0.43 |
| Ca63 | 4.93 | 3.40 2.17 −2.83 | 0.38 |
| H47 | 5.07 | 3.48 0.03 −3.68 | 0.95 |
| H12 | 5.09 | −4.37 1.74 1.96 | 0.44 |
| H20 | 5.19 | −3.98 −0.40 −3.31 | 0.69 |
| H10 | 5.22 | −1.90 −3.98 −2.80 | 0.39 |
| Ca60 | 5.38 | −0.28 3.57 −4.01 | 0.30 |
| H16 | 5.40 | −4.49 −2.95 −0.56 | 0.35 |

VASP's levels round the last filled one were these, in eV.

```
 k-point     1 :       0.2300    0.3530    0.4170
  band No.  band energies     occupation
    187      -1.5458      2.00000
    188      -1.4991      2.00000
    189      -1.3233      2.00000
    190      -0.9344      2.00000
    191      -0.8839      2.00000
    192      -0.7214      2.00000
    193       1.1711      0.00000
    194       1.6575      0.00000
    195       1.7681      0.00000
    196       1.8823      0.00000
    197       1.9789      0.00000
    198       2.1093      0.00000
```

The mean potential at the atoms differs from the perfect cell's so that +0.024 eV is added to each, and the perfect cell's highest filled level, −0.388 eV, is taken away. The shares are from VASP's projections on the atoms.

| Band | Level (eV) | Filling | Atoms spanned | Largest shares |
|---|---|---|---|---|
| 192 | −0.31 | 1.00 | 6.3 | Sn87 27%, Sn82 24%, H36 13% |
| 193 | 1.58 | 0.00 | 5.6 | Sn86 33%, Sn83 24%, Rb70 6% |
| 194 | 2.07 | 0.00 | 12.4 | Sn86 20%, Sn83 12%, Sn88 7% |

VASP's potentials at the atoms were these, in eV.

```
       1 -40.4052       2 -38.5056       3 -35.6640       4 -39.7807       5 -38.2364
       6 -40.1373       7 -38.4843       8 -38.2275       9 -39.9197      10 -36.2749
      11 -35.7230      12 -39.7423      13 -36.2520      14 -40.3802      15 -36.3314
      16 -36.1164      17 -35.7172      18 -35.7023      19 -40.1810      20 -36.1472
      21 -36.4399      22 -38.1026      23 -35.8391      24 -35.9349      25 -36.0158
      26 -36.3096      27 -38.2666      28 -40.4800      29 -39.1397      30 -35.6422
      31 -38.4947      32 -38.3059      33 -39.9791      34 -38.3956      35 -38.8633
      36 -35.1827      37 -36.5589      38 -35.9397      39 -38.4324      40 -36.3179
      41 -40.4553      42 -36.3972      43 -35.8817      44 -36.0337      45 -35.5627
      46 -40.0246      47 -36.1740      48 -36.2707      49 -38.1039      50 -35.9371
      51 -36.3832      52 -35.9805      53 -36.2588      54 -38.2493      55 -52.6372
      56 -52.5140      57 -52.3787      58 -52.8063      59 -52.4982      60 -52.7834
      61 -52.4620      62 -52.4773      63 -52.8378      64 -52.8639      65 -17.8529
      66 -17.9539      67 -18.0742      68 -18.0601      69 -18.2746      70 -18.7402
      71 -18.7380      72 -18.0821      73 -17.9374      74 -17.8260      75 -18.1783
      76 -18.4800      77 -18.1284      78 -18.0488      79 -18.6780      80 -17.9413
      81 -17.9311      82-111.8084      83-113.5055      84-111.7537      85-111.6559
      86-112.8130      87-111.9075      88-111.7925      89-111.7226
```

H9, 7.0 Å away, lies 4.8 V from the far atoms' median. So the alignment leaves out H9 and Sn83. Sn83, 6.8 Å away, lies 1.7 V from the far atoms' median. So the alignment leaves out H4 and H12.

The point-charge model gives +0.168 eV for the images. Beyond 4.64 Å the 64 remaining far atoms' potentials differ from the model's by 0.000 V, with a scatter of 0.319 V. So E_corr = 0.168 − (+1)(0.000) = +0.168 eV.

E_defect − E_perfect = −704.2101 − (−718.9860) = 14.776 eV.

With the second sampling of k the same atoms gave this.

```
   1 F= -.70423206E+03 E0= -.70423206E+03  d E =-.230136E-16
```

There the difference is −704.2321 − (−718.9841) = 14.752 eV. The error bar is √(0.024² + 0.319² + 0.002²), which is rounded to 0.32 eV.

Against the pure elements, with E_F = 0, E_f = 14.776 + (0.168) + (−13.635) + (+1)(−0.553) = 0.76 ± 0.32 eV. It becomes 0.76 + (−0.49) = 0.27 eV when fixed by the rival phases.

##### Charge +1, another start

VASP printed this energy after each step of the relaxation, in eV, and then these last iterations.

```
   1 F= -.70126908E+03 E0= -.70126698E+03  d E =-.420010E-02  mag=    -0.0031
   1 F= -.70195986E+03 E0= -.70195986E+03  d E =-.701960E+03  mag=    -0.0000
   2 F= -.70253506E+03 E0= -.70253506E+03  d E =-.702535E+03  mag=     0.0000
   3 F= -.70298514E+03 E0= -.70298514E+03  d E =-.702985E+03  mag=    -0.0000
   4 F= -.70331053E+03 E0= -.70331053E+03  d E =-.703311E+03  mag=     0.0000
   5 F= -.70352553E+03 E0= -.70352553E+03  d E =-.703526E+03  mag=     0.0000
   6 F= -.70348943E+03 E0= -.70348943E+03  d E =-.703489E+03  mag=     0.0000
   7 F= -.70366267E+03 E0= -.70366267E+03  d E =-.703663E+03  mag=     0.0000
   8 F= -.70377685E+03 E0= -.70377685E+03  d E =-.703777E+03  mag=    -0.0000
   9 F= -.70378907E+03 E0= -.70378907E+03  d E =-.703789E+03  mag=    -0.0000
  10 F= -.70382367E+03 E0= -.70382367E+03  d E =-.703824E+03  mag=     0.0000
  11 F= -.70384153E+03 E0= -.70384153E+03  d E =-.703842E+03  mag=    -0.0000
  12 F= -.70384723E+03 E0= -.70384723E+03  d E =-.703847E+03  mag=    -0.0000
  13 F= -.70386164E+03 E0= -.70386164E+03  d E =-.703862E+03  mag=     0.0000
  14 F= -.70386408E+03 E0= -.70386408E+03  d E =-.703864E+03  mag=    -0.0000
  15 F= -.70387333E+03 E0= -.70387333E+03  d E =-.703873E+03  mag=    -0.0000
  16 F= -.70387404E+03 E0= -.70387404E+03  d E =-.703874E+03  mag=     0.0000
  17 F= -.70387886E+03 E0= -.70387886E+03  d E =-.703879E+03  mag=     0.0000
  18 F= -.70388145E+03 E0= -.70388145E+03  d E =-.703881E+03  mag=     0.0000
  19 F= -.70388297E+03 E0= -.70388297E+03  d E =-.703883E+03  mag=    -0.0000
  20 F= -.70388617E+03 E0= -.70388617E+03  d E =-.703886E+03  mag=     0.0000
  21 F= -.70388757E+03 E0= -.70388757E+03  d E =-.703888E+03  mag=    -0.0000
  22 F= -.70389034E+03 E0= -.70389034E+03  d E =-.703890E+03  mag=     0.0000
  23 F= -.70389172E+03 E0= -.70389172E+03  d E =-.703892E+03  mag=     0.0000
  24 F= -.70389428E+03 E0= -.70389428E+03  d E =-.703894E+03  mag=    -0.0000
  25 F= -.70389595E+03 E0= -.70389595E+03  d E =-.703896E+03  mag=    -0.0000
  26 F= -.70390034E+03 E0= -.70390034E+03  d E =-.703900E+03  mag=     0.0000
  27 F= -.70391557E+03 E0= -.70391557E+03  d E =-.703916E+03  mag=     0.0000
  28 F= -.70393552E+03 E0= -.70393552E+03  d E =-.703936E+03  mag=    -0.0000
  29 F= -.70395179E+03 E0= -.70395179E+03  d E =-.703952E+03  mag=     0.0000
  30 F= -.70395075E+03 E0= -.70395075E+03  d E =-.703951E+03  mag=     0.0000
  31 F= -.70397815E+03 E0= -.70397815E+03  d E =-.703978E+03  mag=     0.0000
  32 F= -.70399042E+03 E0= -.70399042E+03  d E =-.703990E+03  mag=    -0.0000
  33 F= -.70401805E+03 E0= -.70401805E+03  d E =-.704018E+03  mag=    -0.0000
  34 F= -.70402185E+03 E0= -.70402185E+03  d E =-.704022E+03  mag=    -0.0000
  35 F= -.70404966E+03 E0= -.70404966E+03  d E =-.704050E+03  mag=    -0.0000
  36 F= -.70405386E+03 E0= -.70405386E+03  d E =-.704054E+03  mag=    -0.0000
  37 F= -.70407661E+03 E0= -.70407661E+03  d E =-.704077E+03  mag=    -0.0000
  38 F= -.70408002E+03 E0= -.70408002E+03  d E =-.704080E+03  mag=     0.0000
  39 F= -.70409270E+03 E0= -.70409270E+03  d E =-.704093E+03  mag=    -0.0000
  40 F= -.70409524E+03 E0= -.70409524E+03  d E =-.704095E+03  mag=    -0.0000
  41 F= -.70410403E+03 E0= -.70410403E+03  d E =-.704104E+03  mag=    -0.0000
  42 F= -.70410345E+03 E0= -.70410345E+03  d E =-.704103E+03  mag=    -0.0000
  43 F= -.70410986E+03 E0= -.70410986E+03  d E =-.704110E+03  mag=    -0.0000
  44 F= -.70410773E+03 E0= -.70410773E+03  d E =-.704108E+03  mag=    -0.0000
  45 F= -.70411262E+03 E0= -.70411262E+03  d E =-.704113E+03  mag=    -0.0000
  46 F= -.70410823E+03 E0= -.70410823E+03  d E =-.704108E+03  mag=    -0.0000
  47 F= -.70411607E+03 E0= -.70411607E+03  d E =-.704116E+03  mag=    -0.0000
  48 F= -.70411375E+03 E0= -.70411375E+03  d E =-.704114E+03  mag=    -0.0000
  49 F= -.70411761E+03 E0= -.70411761E+03  d E =-.704118E+03  mag=    -0.0000
   1 F= -.70411715E+03 E0= -.70411715E+03  d E =-.461810E-30  mag=    -0.0000

       N       E                     dE             d eps       ncg     rms          rms(c)
...
DAV:   2    -0.704165655375E+03    0.19416E+00   -0.61519E-01   848   0.231E+00    0.138E+00
DAV:   3    -0.704115716449E+03    0.49939E-01   -0.37450E-01   920   0.179E+00    0.537E-01
DAV:   4    -0.704118152044E+03   -0.24356E-02   -0.60609E-02   896   0.647E-01    0.317E-01
DAV:   5    -0.704117272614E+03    0.87943E-03   -0.55566E-03   976   0.242E-01    0.779E-02
DAV:   6    -0.704117199453E+03    0.73161E-04   -0.25507E-03   912   0.133E-01    0.435E-02
DAV:   7    -0.704117152137E+03    0.47316E-04   -0.23269E-04   536   0.470E-02
   1 F= -.70411715E+03 E0= -.70411715E+03  d E =-.461810E-30  mag=    -0.0000

  free  energy   TOTEN  =      -704.11715214 eV
  energy  without entropy=     -704.11715214  energy(sigma->0) =     -704.11715214
```

It has 2 holes more than the nominal charges would give. It started from the perfect crystal's positions, with the bonds round one or two ions bent to hold the extra charge, slightly shaken. In 51 steps F fell by 2.85 eV, E0 ended at −704.1172 eV, and the largest force ended at 0.058 eV/Å. The cell's moment is 0.00 μB. The relaxation and the second sampling of k took 164 min of wall time on 16 CPU cores.

Its atoms are H 1 to 54, Ca 55 to 64, Rb 65 to 81 and Sn 82 to 89. These are the relaxed atoms nearest to the defect, and any others that moved far or hold much spin, with the moments that VASP found in their spheres.

| Atom | From the defect (Å) | Offset x, y, z (Å) | Moved (Å) | Moment (μB) |
|---|---|---|---|---|
| Rb66 | 2.82 | −2.30 −0.50 1.54 | 0.97 | 0.03 |
| H43 | 2.89 | 1.61 −2.37 −0.41 | 0.30 | 0.00 |
| H11 | 2.95 | −1.47 −2.54 −0.36 | 0.06 | 0.00 |
| H36 | 3.06 | 0.26 0.01 3.05 | 1.29 | 0.04 |
| H48 | 3.07 | −0.50 1.86 −2.39 | 0.33 | 0.00 |
| H31 | 3.21 | −1.02 2.08 2.22 | 0.24 | 0.00 |
| H17 | 3.24 | −3.10 0.10 −0.94 | 0.33 | 0.00 |
| Rb75 | 3.27 | 2.80 −0.51 1.61 | 0.71 | −0.02 |
| H44 | 3.28 | 3.06 0.63 −1.01 | 0.35 | 0.00 |
| Rb68 | 3.33 | 0.42 3.29 −0.22 | 0.46 | 0.00 |
| H15 | 3.44 | −1.22 −1.12 −3.01 | 0.53 | 0.00 |
| H39 | 3.57 | 1.56 2.14 2.40 | 0.36 | 0.00 |
| Ca56 | 3.63 | 0.07 −3.04 −1.98 | 0.29 | 0.00 |
| H40 | 3.85 | 1.39 −1.67 −3.17 | 0.63 | 0.00 |
| Ca57 | 4.10 | −3.03 −1.94 −1.97 | 0.31 | 0.00 |
| Ca58 | 4.21 | −2.81 1.47 −2.78 | 0.41 | 0.00 |
| H50 | 4.49 | −3.06 3.15 −0.96 | 0.35 | 0.00 |
| Ca63 | 4.91 | 3.42 2.17 −2.78 | 0.36 | 0.00 |
| H47 | 5.02 | 3.45 0.03 −3.65 | 0.90 | 0.00 |
| H20 | 5.16 | −3.95 −0.40 −3.29 | 0.68 | 0.00 |
| H10 | 5.18 | −1.87 −3.98 −2.73 | 0.40 | 0.00 |
| H16 | 5.34 | −4.47 −2.89 −0.47 | 0.32 | 0.00 |
| Ca60 | 5.34 | −0.28 3.57 −3.96 | 0.31 | 0.00 |
| H4 | 5.57 | 4.80 2.01 1.97 | 0.38 | 0.00 |
| Sn86 | 6.05 | 2.77 −3.59 4.00 | 0.20 | −0.28 |
| Sn82 | 6.15 | −3.17 −3.50 3.94 | 0.30 | 0.28 |

VASP's levels round the last filled one were these, in eV.

```
 spin component 1
 k-point     1 :       0.2300    0.3530    0.4170
  band No.  band energies     occupation
    187      -1.6068      1.00000
    188      -1.5647      1.00000
    189      -1.4855      1.00000
    190      -0.9049      1.00000
    191      -0.8484      1.00000
    192      -0.5197      1.00000
    193       0.5067      0.00000
    194       1.6251      0.00000
    195       1.8161      0.00000
    196       2.0029      0.00000
    197       2.0564      0.00000
    198       2.1245      0.00000
 spin component 2
 k-point     1 :       0.2300    0.3530    0.4170
  band No.  band energies     occupation
    187      -1.6268      1.00000
    188      -1.5614      1.00000
    189      -1.4844      1.00000
    190      -0.8957      1.00000
    191      -0.8586      1.00000
    192      -0.5452      1.00000
    193       0.5143      0.00000
    194       1.6194      0.00000
    195       1.8048      0.00000
    196       2.0179      0.00000
    197       2.0625      0.00000
    198       2.1242      0.00000
```

The mean potential at the atoms differs from the perfect cell's so that +0.032 eV is added to each, and the perfect cell's highest filled level, −0.388 eV, is taken away. The shares are from VASP's projections on the atoms.

| Spin | Band | Level (eV) | Filling | Atoms spanned | Largest shares |
|---|---|---|---|---|---|
| up | 192 | −0.10 | 1.00 | 3.5 | Sn82 49%, Sn87 18%, H36 7% |
| up | 193 | 0.93 | 0.00 | 3.2 | Sn86 53%, Sn83 17%, H9 7% |
| up | 194 | 2.05 | 0.00 | 16.1 | Sn82 12%, Sn86 11%, Rb67 8% |
| down | 192 | −0.12 | 1.00 | 3.5 | Sn86 49%, Sn83 19%, H9 7% |
| down | 193 | 0.93 | 0.00 | 3.2 | Sn82 52%, Sn87 16%, H36 7% |
| down | 194 | 2.04 | 0.00 | 15.6 | Sn86 14%, Sn82 10%, Rb67 8% |

An extra carrier sits on Sn86, 6.0 Å away, so this state is a polaron at a distance from the defect, and a nearer ion might bind it more strongly.

VASP's potentials at the atoms were these, in eV.

```
       1 -40.3253       2 -38.8145       3 -35.6776       4 -38.6869       5 -38.3222
       6 -40.0348       7 -38.4336       8 -38.4637       9 -38.3886      10 -36.2714
      11 -35.8201      12 -38.7163      13 -36.2345      14 -40.2946      15 -36.3225
      16 -36.0720      17 -35.7765      18 -35.6588      19 -40.0630      20 -36.1272
      21 -36.4363      22 -38.1261      23 -35.8804      24 -35.9332      25 -36.0084
      26 -36.2687      27 -38.2939      28 -40.5072      29 -38.8697      30 -35.6500
      31 -38.7450      32 -38.2579      33 -40.0715      34 -38.4109      35 -38.5239
      36 -38.3869      37 -36.5129      38 -35.8752      39 -38.7595      40 -36.3359
      41 -40.4923      42 -36.3475      43 -35.9541      44 -36.0358      45 -35.5907
      46 -40.1251      47 -36.1605      48 -36.2690      49 -38.1491      50 -35.9158
      51 -36.3340      52 -35.9507      53 -36.2500      54 -38.2641      55 -52.6415
      56 -52.5615      57 -52.4057      58 -52.8188      59 -52.5264      60 -52.7527
      61 -52.4239      62 -52.4794      63 -52.8396      64 -52.8758      65 -17.8543
      66 -18.4296      67 -18.5827      68 -18.1417      69 -18.0777      70 -18.6149
      71 -18.6190      72 -18.0340      73 -17.9149      74 -17.8305      75 -18.4830
      76 -18.4924      77 -18.0016      78 -18.6015      79 -18.6372      80 -17.9870
      81 -18.0002      82-112.2702      83-112.4219      84-111.7747      85-111.7084
      86-112.2978      87-112.4398      88-111.7589      89-111.6941
```

H9, 6.5 Å away, lies 3.3 V from the far atoms' median. So the alignment leaves out H9 and Sn83.

The point-charge model gives +0.168 eV for the images. Beyond 4.64 Å the 66 remaining far atoms' potentials differ from the model's by +0.001 V, with a scatter of 0.302 V. So E_corr = 0.168 − (+1)(0.001) = +0.167 eV.

E_defect − E_perfect = −704.1172 − (−718.9860) = 14.869 eV.

With the second sampling of k the same atoms gave this.

```
   1 F= -.70406300E+03 E0= -.70406300E+03  d E =-.293128E-17  mag=     0.0000
```

There the difference is −704.0630 − (−718.9841) = 14.921 eV. The error bar is √(0.052² + 0.302² + 0.002²), which is rounded to 0.31 eV.

Against the pure elements, with E_F = 0, E_f = 14.869 + (0.167) + (−13.635) + (+1)(−0.553) = 0.85 ± 0.31 eV. It becomes 0.85 + (−0.49) = 0.36 eV when fixed by the rival phases. The first start shown for this charge has a formation energy lower by 0.092 eV, and that one counts.

##### Charge 0

VASP printed this energy after each step of the relaxation, in eV, and then these last iterations.

```
   1 F= -.70285838E+03 E0= -.70285838E+03  d E =-.249123E-14  mag=     1.0001
   1 F= -.70246930E+03 E0= -.70246930E+03  d E =-.702469E+03  mag=     1.0000
   2 F= -.70306624E+03 E0= -.70306624E+03  d E =-.703066E+03  mag=     1.0000
   3 F= -.70306926E+03 E0= -.70306926E+03  d E =-.703069E+03  mag=     1.0000
   4 F= -.70323143E+03 E0= -.70323143E+03  d E =-.703231E+03  mag=     1.0000
   5 F= -.70326214E+03 E0= -.70326214E+03  d E =-.703262E+03  mag=     1.0000
   6 F= -.70346312E+03 E0= -.70346312E+03  d E =-.703463E+03  mag=     1.0000
   7 F= -.70354032E+03 E0= -.70354032E+03  d E =-.703540E+03  mag=     0.9999
   8 F= -.70364904E+03 E0= -.70364904E+03  d E =-.703649E+03  mag=     1.0000
   9 F= -.70368147E+03 E0= -.70368147E+03  d E =-.703681E+03  mag=     1.0000
  10 F= -.70373299E+03 E0= -.70373299E+03  d E =-.703733E+03  mag=     1.0000
  11 F= -.70375243E+03 E0= -.70375243E+03  d E =-.703752E+03  mag=     1.0000
  12 F= -.70377580E+03 E0= -.70377580E+03  d E =-.703776E+03  mag=     1.0000
  13 F= -.70377832E+03 E0= -.70377832E+03  d E =-.703778E+03  mag=     1.0000
  14 F= -.70379439E+03 E0= -.70379439E+03  d E =-.703794E+03  mag=     1.0000
  15 F= -.70379234E+03 E0= -.70379234E+03  d E =-.703792E+03  mag=     1.0000
  16 F= -.70380260E+03 E0= -.70380260E+03  d E =-.703803E+03  mag=     1.0000
  17 F= -.70380030E+03 E0= -.70380030E+03  d E =-.703800E+03  mag=     1.0000
  18 F= -.70380705E+03 E0= -.70380705E+03  d E =-.703807E+03  mag=     1.0000
  19 F= -.70380401E+03 E0= -.70380401E+03  d E =-.703804E+03  mag=     1.0000
  20 F= -.70381005E+03 E0= -.70381005E+03  d E =-.703810E+03  mag=     1.0000
  21 F= -.70380803E+03 E0= -.70380803E+03  d E =-.703808E+03  mag=     1.0000
  22 F= -.70381178E+03 E0= -.70381178E+03  d E =-.703812E+03  mag=     1.0000
   1 F= -.70381133E+03 E0= -.70381133E+03  d E =-.749631E-44  mag=     1.0000

       N       E                     dE             d eps       ncg     rms          rms(c)
DAV:   1    -0.703944479967E+03   -0.70394E+03   -0.54274E+00   900   0.569E+00    0.236E+00
DAV:   2    -0.703837733103E+03    0.10675E+00   -0.39034E-01   960   0.186E+00    0.152E+00
DAV:   3    -0.703811828357E+03    0.25905E-01   -0.26395E-01   960   0.144E+00    0.558E-01
DAV:   4    -0.703811798106E+03    0.30251E-04   -0.44482E-02   930   0.625E-01    0.301E-01
DAV:   5    -0.703811387289E+03    0.41082E-03   -0.29513E-03   930   0.193E-01    0.930E-02
DAV:   6    -0.703811334012E+03    0.53278E-04   -0.84928E-04   690   0.841E-02
   1 F= -.70381133E+03 E0= -.70381133E+03  d E =-.749631E-44  mag=     1.0000

  free  energy   TOTEN  =      -703.81133401 eV
  energy  without entropy=     -703.81133401  energy(sigma->0) =     -703.81133401
```

It has 1 hole more than the nominal charges would give. It started from PET-MAD's structure, with the bonds round one or two ions bent to hold the extra charge, slightly shaken. In 24 steps F fell by 0.95 eV, E0 ended at −703.8113 eV, and the largest force ended at 0.084 eV/Å. The cell's moment is 1.00 μB. The relaxation and the second sampling of k took 10 min of wall time on 60 CPU cores.

Its atoms are H 1 to 54, Ca 55 to 64, Rb 65 to 81 and Sn 82 to 89. These are the relaxed atoms nearest to the defect, and any others that moved far or hold much spin, with the moments that VASP found in their spheres.

| Atom | From the defect (Å) | Offset x, y, z (Å) | Moved (Å) | Moment (μB) |
|---|---|---|---|---|
| Rb66 | 2.79 | −2.24 −0.48 1.60 | 0.95 | 0.00 |
| H11 | 2.93 | −1.47 −2.49 −0.45 | 0.05 | 0.00 |
| H36 | 2.96 | 0.17 −1.34 2.64 | 0.27 | 0.01 |
| H48 | 2.98 | −0.28 1.74 −2.40 | 0.16 | 0.00 |
| Rb75 | 3.08 | 2.53 −0.45 1.71 | 0.75 | 0.01 |
| H43 | 3.15 | 1.52 −2.69 −0.59 | 0.14 | 0.00 |
| H44 | 3.33 | 3.19 0.36 −0.92 | 0.23 | 0.00 |
| H17 | 3.40 | −3.23 0.34 −1.00 | 0.32 | 0.00 |
| H31 | 3.41 | −1.16 2.23 2.30 | 0.15 | 0.00 |
| Rb68 | 3.43 | 0.26 3.42 −0.17 | 0.29 | 0.00 |
| H39 | 3.53 | 1.41 2.23 2.34 | 0.29 | 0.00 |
| H15 | 3.61 | −1.05 −1.47 −3.13 | 0.63 | 0.00 |
| Ca56 | 3.91 | −0.08 −3.31 −2.08 | 0.05 | 0.00 |
| Ca62 | 3.94 | 3.00 −1.67 −1.94 | 0.04 | 0.00 |
| Sn86 | 6.09 | 2.88 −3.62 3.96 | 0.15 | 0.29 |
| H9 | 6.45 | −5.81 −0.20 2.81 | 1.02 | 0.04 |
| Sn83 | 6.90 | −5.82 1.62 3.32 | 0.44 | 0.04 |

VASP's levels round the last filled one were these, in eV.

```
 spin component 1
 k-point     1 :       0.2300    0.3530    0.4170
  band No.  band energies     occupation
    188      -1.5536      1.00000
    189      -1.3489      1.00000
    190      -0.9080      1.00000
    191      -0.8581      1.00000
    192      -0.7072      1.00000
    193      -0.4350      1.00000
    194       1.7783      0.00000
    195       1.8415      0.00000
    196       1.9485      0.00000
    197       2.0712      0.00000
    198       2.1590      0.00000
    199       2.1701      0.00000
 spin component 2
 k-point     1 :       0.2300    0.3530    0.4170
  band No.  band energies     occupation
    187      -1.6163      1.00000
    188      -1.5286      1.00000
    189      -1.3129      1.00000
    190      -0.8875      1.00000
    191      -0.8468      1.00000
    192      -0.6593      1.00000
    193       0.6037      0.00000
    194       1.8082      0.00000
    195       1.8583      0.00000
    196       1.9825      0.00000
    197       2.0873      0.00000
    198       2.1776      0.00000
```

The mean potential at the atoms differs from the perfect cell's so that +0.047 eV is added to each, and the perfect cell's highest filled level, −0.388 eV, is taken away. The shares are from VASP's projections on the atoms.

| Spin | Band | Level (eV) | Filling | Atoms spanned | Largest shares |
|---|---|---|---|---|---|
| up | 193 | 0.00 | 1.00 | 4.2 | Sn86 45%, Sn83 14%, H9 6% |
| up | 194 | 2.21 | 0.00 | 18.3 | Sn86 11%, Sn88 10%, Sn84 8% |
| down | 192 | −0.22 | 1.00 | 5.7 | Sn87 28%, Sn82 26%, H36 15% |
| down | 193 | 1.04 | 0.00 | 3.1 | Sn86 54%, Sn83 15%, H9 7% |

The extra carrier sits on Sn86, 6.1 Å away, so this state is a polaron at a distance from the defect, and a nearer ion might bind it more strongly.

E_defect − E_perfect = −703.8113 − (−718.9860) = 15.175 eV.

With the second sampling of k the same atoms gave this.

```
   1 F= -.70379157E+03 E0= -.70379157E+03  d E =-.213388E-22  mag=     1.0002
```

There the difference is −703.7916 − (−718.9841) = 15.193 eV. The error bar is √(0.018² + 0.002²), which is rounded to 0.02 eV.

Against the pure elements, with E_F = 0, E_f = 15.175 + (−13.635) = 1.54 ± 0.02 eV. It becomes 1.54 + (−0.49) = 1.05 eV when fixed by the rival phases.

##### Charge −1

VASP printed this energy after each step of the relaxation, in eV, and then these last iterations.

```
   1 F= -.70295744E+03 E0= -.70295744E+03  d E =-.113232E-59
   1 F= -.70283376E+03 E0= -.70283376E+03  d E =-.702834E+03
   2 F= -.70321050E+03 E0= -.70321050E+03  d E =-.703211E+03
   3 F= -.70344575E+03 E0= -.70344575E+03  d E =-.703446E+03
   4 F= -.70341842E+03 E0= -.70341842E+03  d E =-.703418E+03
   5 F= -.70350712E+03 E0= -.70350712E+03  d E =-.703507E+03
   6 F= -.70349967E+03 E0= -.70349967E+03  d E =-.703500E+03
   7 F= -.70353918E+03 E0= -.70353918E+03  d E =-.703539E+03
   8 F= -.70352253E+03 E0= -.70352253E+03  d E =-.703523E+03
   9 F= -.70355038E+03 E0= -.70355038E+03  d E =-.703550E+03
  10 F= -.70353564E+03 E0= -.70353564E+03  d E =-.703536E+03
  11 F= -.70355818E+03 E0= -.70355818E+03  d E =-.703558E+03
  12 F= -.70355232E+03 E0= -.70355232E+03  d E =-.703552E+03
  13 F= -.70356281E+03 E0= -.70356281E+03  d E =-.703563E+03
  14 F= -.70356062E+03 E0= -.70356062E+03  d E =-.703561E+03
  15 F= -.70356622E+03 E0= -.70356622E+03  d E =-.703566E+03
  16 F= -.70356670E+03 E0= -.70356670E+03  d E =-.703567E+03
  17 F= -.70357007E+03 E0= -.70357007E+03  d E =-.703570E+03
  18 F= -.70356869E+03 E0= -.70356869E+03  d E =-.703569E+03
  19 F= -.70357393E+03 E0= -.70357393E+03  d E =-.703574E+03
  20 F= -.70357284E+03 E0= -.70357284E+03  d E =-.703573E+03
  21 F= -.70357758E+03 E0= -.70357758E+03  d E =-.703578E+03
  22 F= -.70357527E+03 E0= -.70357527E+03  d E =-.703575E+03
  23 F= -.70357981E+03 E0= -.70357981E+03  d E =-.703580E+03
  24 F= -.70357827E+03 E0= -.70357827E+03  d E =-.703578E+03
  25 F= -.70358173E+03 E0= -.70358173E+03  d E =-.703582E+03
  26 F= -.70357961E+03 E0= -.70357961E+03  d E =-.703580E+03
  27 F= -.70358370E+03 E0= -.70358370E+03  d E =-.703584E+03
  28 F= -.70358112E+03 E0= -.70358112E+03  d E =-.703581E+03
  29 F= -.70358493E+03 E0= -.70358493E+03  d E =-.703585E+03
  30 F= -.70358307E+03 E0= -.70358307E+03  d E =-.703583E+03
   1 F= -.70358617E+03 E0= -.70358617E+03  d E =-.172693E-15

       N       E                     dE             d eps       ncg     rms          rms(c)
...
DAV:   2    -0.703630211589E+03    0.16354E+00   -0.66580E-01   440   0.255E+00    0.189E+00
DAV:   3    -0.703584774262E+03    0.45437E-01   -0.42431E-01   504   0.214E+00    0.718E-01
DAV:   4    -0.703586695501E+03   -0.19212E-02   -0.87048E-02   448   0.896E-01    0.396E-01
DAV:   5    -0.703586211958E+03    0.48354E-03   -0.59231E-03   488   0.277E-01    0.116E-01
DAV:   6    -0.703586186108E+03    0.25850E-04   -0.20153E-03   416   0.158E-01    0.667E-02
DAV:   7    -0.703586172890E+03    0.13218E-04   -0.29914E-04   288   0.481E-02
   1 F= -.70358617E+03 E0= -.70358617E+03  d E =-.172693E-15

  free  energy   TOTEN  =      -703.58617289 eV
  energy  without entropy=     -703.58617289  energy(sigma->0) =     -703.58617289
```

At this charge every ion could keep its nominal one. It started from the perfect crystal's positions, slightly shaken. In 32 steps F fell by 0.63 eV, E0 ended at −703.5862 eV, and the largest force ended at 0.040 eV/Å. Its electrons are even in number, and this run had no unpaired spins. The relaxation and the second sampling of k took 38 min of wall time on 16 CPU cores.

Its atoms are H 1 to 54, Ca 55 to 64, Rb 65 to 81 and Sn 82 to 89. These are the relaxed atoms nearest to the defect, and any others that moved far.

| Atom | From the defect (Å) | Offset x, y, z (Å) | Moved (Å) |
|---|---|---|---|
| H36 | 2.79 | 0.13 −1.07 2.57 | 0.10 |
| H11 | 2.87 | −1.44 −2.43 −0.47 | 0.10 |
| H48 | 2.96 | −0.30 1.73 −2.38 | 0.20 |
| Rb66 | 3.06 | −2.48 −0.43 1.74 | 0.70 |
| H43 | 3.24 | 1.53 −2.78 −0.63 | 0.25 |
| H44 | 3.32 | 3.19 0.35 −0.84 | 0.21 |
| Rb68 | 3.40 | 0.24 3.39 −0.07 | 0.33 |
| H17 | 3.42 | −3.25 0.36 −0.99 | 0.35 |
| Rb75 | 3.43 | 2.78 −0.38 1.97 | 0.40 |
| H39 | 3.50 | 1.37 2.19 2.37 | 0.24 |
| H31 | 3.56 | −1.22 2.23 2.49 | 0.21 |
| H15 | 3.73 | −1.08 −1.55 −3.22 | 0.78 |
| Ca62 | 3.91 | 3.00 −1.67 −1.88 | 0.06 |
| Ca57 | 3.93 | −2.94 −1.69 −1.99 | 0.10 |
| H10 | 5.17 | −2.28 −3.90 −2.51 | 0.31 |

VASP's levels round the last filled one were these, in eV.

```
 k-point     1 :       0.2300    0.3530    0.4170
  band No.  band energies     occupation
    188      -1.4731      2.00000
    189      -1.2180      2.00000
    190      -0.9395      2.00000
    191      -0.9126      2.00000
    192      -0.6359      2.00000
    193      -0.4085      2.00000
    194       1.7855      0.00000
    195       1.8073      0.00000
    196       2.0075      0.00000
    197       2.0462      0.00000
    198       2.0842      0.00000
    199       2.1519      0.00000
```

The mean potential at the atoms differs from the perfect cell's so that +0.056 eV is added to each, and the perfect cell's highest filled level, −0.388 eV, is taken away. The shares are from VASP's projections on the atoms.

| Band | Level (eV) | Filling | Atoms spanned | Largest shares |
|---|---|---|---|---|
| 193 | 0.04 | 1.00 | 8.8 | Sn86 19%, Sn83 16%, Sn82 12% |
| 194 | 2.23 | 0.00 | 23.3 | Ca56 7%, Ca64 6%, Ca62 6% |

VASP's potentials at the atoms were these, in eV.

```
       1 -40.7746       2 -38.4867       3 -36.0953       4 -38.3951       5 -38.3310
       6 -40.2942       7 -38.4700       8 -38.1974       9 -35.0704      10 -36.7214
      11 -35.8764      12 -38.3671      13 -36.3763      14 -40.7605      15 -36.6934
      16 -36.2323      17 -36.1150      18 -36.0378      19 -40.3282      20 -36.6348
      21 -36.6460      22 -38.1353      23 -36.0699      24 -36.5119      25 -36.3057
      26 -36.7772      27 -38.3361      28 -40.7148      29 -38.4959      30 -36.0865
      31 -38.4065      32 -38.3256      33 -40.2720      34 -38.4660      35 -38.2215
      36 -35.0035      37 -36.8645      38 -35.9857      39 -38.3788      40 -36.3199
      41 -40.7016      42 -36.7479      43 -36.1683      44 -35.9934      45 -35.9774
      46 -40.3004      47 -36.6965      48 -36.5697      49 -38.1216      50 -36.1323
      51 -36.4410      52 -36.3887      53 -36.7721      54 -38.3539      55 -53.1562
      56 -52.6499      57 -52.6067      58 -53.0359      59 -53.0573      60 -53.0897
      61 -52.6992      62 -52.5865      63 -53.0319      64 -53.0655      65 -18.2063
      66 -18.0681      67 -17.9351      68 -18.2247      69 -17.8980      70 -18.1225
      71 -18.7127      72 -18.4171      73 -18.2938      74 -18.2788      75 -18.0495
      76 -17.9841      77 -18.1921      78 -18.1814      79 -18.7025      80 -18.4219
      81 -18.2598      82-111.7485      83-111.8539      84-111.8477      85-111.7689
      86-111.7536      87-111.8390      88-111.8538      89-111.7900
```

The point-charge model gives +0.168 eV for the images. Beyond 4.64 Å the 67 far atoms' potentials differ from the model's by +0.013 V, with a scatter of 0.048 V. So E_corr = 0.168 − (−1)(0.013) = +0.181 eV.

E_defect − E_perfect = −703.5862 − (−718.9860) = 15.400 eV.

With the second sampling of k the same atoms gave this.

```
   1 F= -.70358294E+03 E0= -.70358294E+03  d E =-.163524E-24
```

There the difference is −703.5829 − (−718.9841) = 15.401 eV. The error bar is √(0.001² + 0.048² + 0.002²), which is rounded to 0.05 eV.

Against the pure elements, with E_F = 0, E_f = 15.400 + (0.181) + (−13.635) + (−1)(−0.553) = 2.50 ± 0.05 eV. It becomes 2.50 + (−0.49) = 2.01 eV when fixed by the rival phases.

##### Its transition levels

Its lowest states cross where E_F = (1.54 − (0.76))/1 = 0.78 eV, from +1 to 0 and E_F = (2.50 − (1.54))/1 = 0.96 eV, from 0 to −1.

#### The Rb interstitial, from void 5

##### Charge +1

VASP printed this energy after each step of the relaxation, in eV, and then these last iterations.

```
   1 F= -.73361379E+03 E0= -.73361379E+03  d E =-.491313E-16
   1 F= -.73342468E+03 E0= -.73342468E+03  d E =-.733425E+03
   2 F= -.73367687E+03 E0= -.73367687E+03  d E =-.733677E+03
   3 F= -.73368585E+03 E0= -.73368585E+03  d E =-.733686E+03
   4 F= -.73370847E+03 E0= -.73370847E+03  d E =-.733708E+03
   5 F= -.73370976E+03 E0= -.73370976E+03  d E =-.733710E+03
   6 F= -.73372747E+03 E0= -.73372747E+03  d E =-.733727E+03
   7 F= -.73372282E+03 E0= -.73372282E+03  d E =-.733723E+03
   8 F= -.73373505E+03 E0= -.73373505E+03  d E =-.733735E+03
   9 F= -.73373058E+03 E0= -.73373058E+03  d E =-.733731E+03
  10 F= -.73373798E+03 E0= -.73373798E+03  d E =-.733738E+03
  11 F= -.73373352E+03 E0= -.73373352E+03  d E =-.733734E+03
  12 F= -.73374022E+03 E0= -.73374022E+03  d E =-.733740E+03
  13 F= -.73373776E+03 E0= -.73373776E+03  d E =-.733738E+03
  14 F= -.73374233E+03 E0= -.73374233E+03  d E =-.733742E+03
  15 F= -.73374116E+03 E0= -.73374116E+03  d E =-.733741E+03
  16 F= -.73374432E+03 E0= -.73374432E+03  d E =-.733744E+03
  17 F= -.73374268E+03 E0= -.73374268E+03  d E =-.733743E+03
  18 F= -.73374697E+03 E0= -.73374697E+03  d E =-.733747E+03
  19 F= -.73374633E+03 E0= -.73374633E+03  d E =-.733746E+03
  20 F= -.73375041E+03 E0= -.73375041E+03  d E =-.733750E+03
  21 F= -.73375118E+03 E0= -.73375118E+03  d E =-.733751E+03
  22 F= -.73375614E+03 E0= -.73375614E+03  d E =-.733756E+03
  23 F= -.73376418E+03 E0= -.73376418E+03  d E =-.733764E+03
  24 F= -.73377987E+03 E0= -.73377987E+03  d E =-.733780E+03
  25 F= -.73381450E+03 E0= -.73381450E+03  d E =-.733814E+03
  26 F= -.73380565E+03 E0= -.73380565E+03  d E =-.733806E+03
  27 F= -.73369240E+03 E0= -.73369240E+03  d E =-.733692E+03
  28 F= -.73386322E+03 E0= -.73386322E+03  d E =-.733863E+03
  29 F= -.73386393E+03 E0= -.73386393E+03  d E =-.733864E+03
  30 F= -.73388512E+03 E0= -.73388512E+03  d E =-.733885E+03
  31 F= -.73388466E+03 E0= -.73388466E+03  d E =-.733885E+03
  32 F= -.73390159E+03 E0= -.73390159E+03  d E =-.733902E+03
  33 F= -.73390049E+03 E0= -.73390049E+03  d E =-.733900E+03
  34 F= -.73391310E+03 E0= -.73391310E+03  d E =-.733913E+03
  35 F= -.73391194E+03 E0= -.73391194E+03  d E =-.733912E+03
  36 F= -.73392006E+03 E0= -.73392006E+03  d E =-.733920E+03
  37 F= -.73392133E+03 E0= -.73392133E+03  d E =-.733921E+03
  38 F= -.73392634E+03 E0= -.73392634E+03  d E =-.733926E+03
  39 F= -.73392772E+03 E0= -.73392772E+03  d E =-.733928E+03
  40 F= -.73393128E+03 E0= -.73393128E+03  d E =-.733931E+03
  41 F= -.73393157E+03 E0= -.73393157E+03  d E =-.733932E+03
  42 F= -.73393472E+03 E0= -.73393472E+03  d E =-.733935E+03
  43 F= -.73393421E+03 E0= -.73393421E+03  d E =-.733934E+03
  44 F= -.73393688E+03 E0= -.73393688E+03  d E =-.733937E+03
  45 F= -.73393631E+03 E0= -.73393631E+03  d E =-.733936E+03
  46 F= -.73393857E+03 E0= -.73393857E+03  d E =-.733939E+03
   1 F= -.73393843E+03 E0= -.73393843E+03  d E =-.234493E-41

       N       E                     dE             d eps       ncg     rms          rms(c)
DAV:   1    -0.734092082866E+03   -0.73409E+03   -0.65117E+00   464   0.651E+00    0.234E+00
DAV:   2    -0.733966643942E+03    0.12544E+00   -0.39266E-01   440   0.201E+00    0.138E+00
DAV:   3    -0.733937292986E+03    0.29351E-01   -0.26850E-01   468   0.156E+00    0.496E-01
DAV:   4    -0.733938373512E+03   -0.10805E-02   -0.43314E-02   456   0.639E-01    0.290E-01
DAV:   5    -0.733938512023E+03   -0.13851E-03   -0.30842E-03   504   0.159E-01    0.745E-02
DAV:   6    -0.733938426553E+03    0.85469E-04   -0.91061E-04   344   0.968E-02
   1 F= -.73393843E+03 E0= -.73393843E+03  d E =-.234493E-41

  free  energy   TOTEN  =      -733.93842655 eV
  energy  without entropy=     -733.93842655  energy(sigma->0) =     -733.93842655
```

At this charge every ion could keep its nominal one. It started from PET-MAD's structure, slightly shaken. In 48 steps F fell by 0.32 eV, E0 ended at −733.9384 eV, and the largest force ended at 0.060 eV/Å. Its electrons are even in number, and this run had no unpaired spins. The relaxation and the second sampling of k took 36 min of wall time on 16 CPU cores.

Its atoms are H 1 to 54, Ca 55 to 64, Rb 65 to 83 and Sn 84 to 91. These are the relaxed atoms nearest to the defect, and any others that moved far.

| Atom | From the defect (Å) | Offset x, y, z (Å) | Moved (Å) |
|---|---|---|---|
| Rb83 (the defect's) | 0.00 | 0.00 0.00 0.00 |  |
| H6 | 2.73 | −1.24 0.17 2.42 | 1.24 |
| H32 | 2.74 | 1.53 −2.04 1.00 | 0.31 |
| H27 | 2.83 | −1.80 −2.03 0.82 | 0.25 |
| H19 | 2.95 | −1.70 0.76 2.29 | 1.56 |
| H14 | 3.07 | 2.73 0.48 1.31 | 0.86 |
| H1 | 3.40 | 2.69 1.06 1.79 | 0.50 |
| H7 | 3.45 | 1.48 3.12 −0.14 | 0.38 |
| Sn86 | 3.63 | −0.23 3.62 0.15 | 0.12 |
| Sn91 | 3.64 | 2.86 −2.24 −0.21 | 0.13 |
| Sn87 | 3.82 | −3.00 −2.31 −0.51 | 0.25 |
| H30 | 3.84 | −0.20 −1.38 3.58 | 0.17 |
| Rb80 | 3.84 | −3.17 1.28 −1.75 | 0.38 |
| Sn89 | 3.86 | 0.01 0.12 −3.86 | 0.19 |
| Rb71 | 3.97 | 3.36 1.24 −1.73 | 0.32 |
| Rb65 | 4.59 | 0.06 1.99 4.14 | 0.49 |
| Rb72 | 4.85 | 2.80 −1.49 3.67 | 0.45 |
| Rb81 | 4.86 | −3.18 −1.62 3.30 | 0.56 |
| H31 | 5.12 | −1.46 0.15 −4.91 | 0.36 |
| H33 | 5.51 | 5.45 −0.16 0.84 | 0.56 |
| H46 | 5.57 | 5.51 0.56 0.60 | 0.58 |
| Ca60 | 6.12 | −0.61 −2.08 5.72 | 0.34 |
| H13 | 6.45 | −1.48 −0.05 6.28 | 0.81 |
| H51 | 6.56 | 1.24 −3.49 5.42 | 0.31 |

VASP's levels round the last filled one were these, in eV.

```
 k-point     1 :       0.2300    0.3530    0.4170
  band No.  band energies     occupation
    194      -1.4524      2.00000
    195      -1.2668      2.00000
    196      -1.1395      2.00000
    197      -0.9764      2.00000
    198      -0.5492      2.00000
    199      -0.3677      2.00000
    200       1.8751      0.00000
    201       1.9653      0.00000
    202       2.0168      0.00000
    203       2.1136      0.00000
    204       2.1592      0.00000
    205       2.1875      0.00000
```

The mean potential at the atoms differs from the perfect cell's so that −0.077 eV is added to each, and the perfect cell's highest filled level, −0.388 eV, is taken away. The shares are from VASP's projections on the atoms.

| Band | Level (eV) | Filling | Atoms spanned | Largest shares |
|---|---|---|---|---|
| 199 | −0.06 | 1.00 | 8.8 | Sn84 20%, Sn89 16%, Sn88 13% |
| 200 | 2.19 | 0.00 | 19.8 | Sn90 9%, Sn86 8%, Sn84 8% |

VASP's potentials at the atoms were these, in eV.

```
       1 -40.6786       2 -38.4077       3 -35.7680       4 -38.3898       5 -38.4146
       6 -40.6742       7 -38.4378       8 -38.1673       9 -35.0116      10 -36.4489
      11 -35.8740      12 -38.3724      13 -36.1800      14 -40.7041      15 -36.4858
      16 -36.0699      17 -35.7035      18 -35.6010      19 -40.5824      20 -36.2836
      21 -36.4400      22 -38.1395      23 -35.9096      24 -36.0768      25 -36.1291
      26 -36.3544      27 -38.5258      28 -40.4880      29 -38.5486      30 -35.8519
      31 -38.3438      32 -38.5006      33 -40.1054      34 -38.4204      35 -38.2249
      36 -35.0695      37 -36.5297      38 -35.6861      39 -38.3514      40 -36.4091
      41 -40.4874      42 -36.3505      43 -35.9203      44 -36.1436      45 -35.7126
      46 -40.1589      47 -36.2220      48 -36.3952      49 -38.0543      50 -35.8552
      51 -36.4568      52 -36.0256      53 -36.4041      54 -38.3538      55 -52.7522
      56 -52.6063      57 -52.4459      58 -52.9107      59 -52.5666      60 -52.9021
      61 -52.4149      62 -52.4239      63 -52.8506      64 -52.9719      65 -18.0281
      66 -18.0421      67 -17.8880      68 -18.1496      69 -17.8629      70 -18.1303
      71 -18.6706      72 -18.0610      73 -17.9447      74 -17.8919      75 -18.1380
      76 -17.7635      77 -17.8567      78 -17.7597      79 -18.1024      80 -18.7452
      81 -18.1486      82 -18.1157      83 -18.8751      84-111.6578      85-111.8079
      86-111.9191      87-111.9423      88-111.6718      89-111.7889      90-111.7892
      91-111.8178
```

The point-charge model gives +0.168 eV for the images. Beyond 4.64 Å the 71 far atoms' potentials differ from the model's by −0.051 V, with a scatter of 0.132 V. So E_corr = 0.168 − (+1)(−0.051) = +0.219 eV.

E_defect − E_perfect = −733.9384 − (−718.9860) = −14.952 eV.

With the second sampling of k the same atoms gave this.

```
   1 F= -.73396998E+03 E0= -.73396998E+03  d E =-.647461E-48
```

There the difference is −733.9700 − (−718.9841) = −14.986 eV. The error bar is √(0.033² + 0.132² + 0.002²), which is rounded to 0.14 eV.

Against the pure elements, with E_F = 0, E_f = −14.952 + (0.219) − (−13.635) + (+1)(−0.553) = −1.65 ± 0.14 eV. It becomes −1.65 − (−0.49) = −1.16 eV when fixed by the rival phases.

##### Charge 0

VASP printed this energy after each step of the relaxation, in eV, and then these last iterations.

```
   1 F= -.73176959E+03 E0= -.73176902E+03  d E =-.115384E-02  mag=    -1.0058
   1 F= -.73166715E+03 E0= -.73166715E+03  d E =-.731667E+03  mag=    -1.0000
   2 F= -.73189187E+03 E0= -.73189180E+03  d E =-.731892E+03  mag=    -0.9999
   3 F= -.73191433E+03 E0= -.73191433E+03  d E =-.731914E+03  mag=    -1.0000
   4 F= -.73195928E+03 E0= -.73195928E+03  d E =-.731959E+03  mag=    -1.0000
   5 F= -.73194357E+03 E0= -.73194357E+03  d E =-.731944E+03  mag=    -1.0000
   6 F= -.73199100E+03 E0= -.73199100E+03  d E =-.731991E+03  mag=    -1.0000
   7 F= -.73197275E+03 E0= -.73197275E+03  d E =-.731973E+03  mag=    -1.0000
   8 F= -.73200980E+03 E0= -.73200980E+03  d E =-.732010E+03  mag=    -1.0000
   9 F= -.73198931E+03 E0= -.73198931E+03  d E =-.731989E+03  mag=    -1.0000
  10 F= -.73201910E+03 E0= -.73201910E+03  d E =-.732019E+03  mag=    -1.0000
  11 F= -.73202112E+03 E0= -.73202112E+03  d E =-.732021E+03  mag=    -1.0000
  12 F= -.73202516E+03 E0= -.73202516E+03  d E =-.732025E+03  mag=    -1.0000
  13 F= -.73202810E+03 E0= -.73202810E+03  d E =-.732028E+03  mag=    -1.0000
  14 F= -.73203092E+03 E0= -.73203092E+03  d E =-.732031E+03  mag=    -1.0000
  15 F= -.73203377E+03 E0= -.73203377E+03  d E =-.732034E+03  mag=    -1.0000
  16 F= -.73203555E+03 E0= -.73203555E+03  d E =-.732036E+03  mag=    -1.0000
  17 F= -.73203723E+03 E0= -.73203723E+03  d E =-.732037E+03  mag=    -1.0000
  18 F= -.73203806E+03 E0= -.73203806E+03  d E =-.732038E+03  mag=    -1.0000
  19 F= -.73204012E+03 E0= -.73204012E+03  d E =-.732040E+03  mag=    -1.0000
  20 F= -.73204030E+03 E0= -.73204030E+03  d E =-.732040E+03  mag=    -1.0000
  21 F= -.73204265E+03 E0= -.73204265E+03  d E =-.732043E+03  mag=    -1.0000
  22 F= -.73204336E+03 E0= -.73204336E+03  d E =-.732043E+03  mag=    -1.0000
  23 F= -.73204624E+03 E0= -.73204624E+03  d E =-.732046E+03  mag=    -1.0000
  24 F= -.73205007E+03 E0= -.73205007E+03  d E =-.732050E+03  mag=    -1.0000
  25 F= -.73206037E+03 E0= -.73206037E+03  d E =-.732060E+03  mag=    -1.0000
  26 F= -.73208205E+03 E0= -.73208205E+03  d E =-.732082E+03  mag=    -1.0000
  27 F= -.73208616E+03 E0= -.73208616E+03  d E =-.732086E+03  mag=    -1.0000
  28 F= -.73210361E+03 E0= -.73210361E+03  d E =-.732104E+03  mag=    -1.0000
  29 F= -.73209334E+03 E0= -.73209334E+03  d E =-.732093E+03  mag=    -1.0000
  30 F= -.73214259E+03 E0= -.73214259E+03  d E =-.732143E+03  mag=    -1.0000
  31 F= -.73213981E+03 E0= -.73213981E+03  d E =-.732140E+03  mag=    -1.0000
  32 F= -.73216968E+03 E0= -.73216968E+03  d E =-.732170E+03  mag=    -1.0000
  33 F= -.73216969E+03 E0= -.73216969E+03  d E =-.732170E+03  mag=    -1.0000
  34 F= -.73219187E+03 E0= -.73219187E+03  d E =-.732192E+03  mag=    -1.0000
  35 F= -.73219926E+03 E0= -.73219926E+03  d E =-.732199E+03  mag=    -1.0000
  36 F= -.73221769E+03 E0= -.73221769E+03  d E =-.732218E+03  mag=    -1.0000
  37 F= -.73222954E+03 E0= -.73222954E+03  d E =-.732230E+03  mag=    -1.0000
  38 F= -.73224093E+03 E0= -.73224093E+03  d E =-.732241E+03  mag=    -1.0000
  39 F= -.73224588E+03 E0= -.73224588E+03  d E =-.732246E+03  mag=    -1.0000
  40 F= -.73225643E+03 E0= -.73225643E+03  d E =-.732256E+03  mag=    -1.0000
  41 F= -.73226431E+03 E0= -.73226431E+03  d E =-.732264E+03  mag=    -1.0000
  42 F= -.73227432E+03 E0= -.73227432E+03  d E =-.732274E+03  mag=    -1.0000
  43 F= -.73228617E+03 E0= -.73228617E+03  d E =-.732286E+03  mag=    -1.0000
  44 F= -.73230156E+03 E0= -.73230156E+03  d E =-.732302E+03  mag=    -1.0000
  45 F= -.73232144E+03 E0= -.73232144E+03  d E =-.732321E+03  mag=    -1.0000
  46 F= -.73233352E+03 E0= -.73233352E+03  d E =-.732334E+03  mag=    -1.0000
  47 F= -.73233580E+03 E0= -.73233580E+03  d E =-.732336E+03  mag=    -1.0000
  48 F= -.73234821E+03 E0= -.73234821E+03  d E =-.732348E+03  mag=    -1.0000
  49 F= -.73235012E+03 E0= -.73235012E+03  d E =-.732350E+03  mag=    -1.0000
  50 F= -.73235454E+03 E0= -.73235454E+03  d E =-.732355E+03  mag=    -1.0000
  51 F= -.73235457E+03 E0= -.73235457E+03  d E =-.732355E+03  mag=    -1.0000
  52 F= -.73235718E+03 E0= -.73235718E+03  d E =-.732357E+03  mag=    -1.0000
   1 F= -.73235735E+03 E0= -.73235735E+03  d E =-.750651E-45  mag=    -1.0000

       N       E                     dE             d eps       ncg     rms          rms(c)
...
DAV:   2    -0.732387450339E+03    0.12392E+00   -0.42494E-01  1020   0.206E+00    0.127E+00
DAV:   3    -0.732355798660E+03    0.31652E-01   -0.23896E-01  1050   0.170E+00    0.487E-01
DAV:   4    -0.732357974900E+03   -0.21762E-02   -0.42844E-02  1110   0.630E-01    0.293E-01
DAV:   5    -0.732357530166E+03    0.44473E-03   -0.39437E-03  1065   0.234E-01    0.839E-02
DAV:   6    -0.732357424391E+03    0.10578E-03   -0.19023E-03   990   0.126E-01    0.445E-02
DAV:   7    -0.732357349146E+03    0.75245E-04   -0.28377E-04   675   0.530E-02
   1 F= -.73235735E+03 E0= -.73235735E+03  d E =-.750651E-45  mag=    -1.0000

  free  energy   TOTEN  =      -732.35734915 eV
  energy  without entropy=     -732.35734915  energy(sigma->0) =     -732.35734915
```

It has 1 electron more than the nominal charges would give. It started from PET-MAD's structure, with the bonds round one or two ions bent to hold the extra charge, slightly shaken. In 54 steps F fell by 0.59 eV, E0 ended at −732.3573 eV, and the largest force ended at 0.054 eV/Å. The cell's moment is −1.00 μB. The relaxation and the second sampling of k took 21 min of wall time on 60 CPU cores.

Its atoms are H 1 to 54, Ca 55 to 64, Rb 65 to 83 and Sn 84 to 91. These are the relaxed atoms nearest to the defect, and any others that moved far or hold much spin, with the moments that VASP found in their spheres.

| Atom | From the defect (Å) | Offset x, y, z (Å) | Moved (Å) | Moment (μB) |
|---|---|---|---|---|
| Rb83 (the defect's) | 0.00 | 0.00 0.00 0.00 |  | −0.01 |
| H6 | 2.77 | −0.89 0.27 2.61 | 1.03 | 0.00 |
| H32 | 2.80 | 1.55 −1.94 1.31 | 0.23 | 0.00 |
| H19 | 2.81 | −1.25 0.89 2.36 | 1.14 | 0.00 |
| H27 | 2.92 | −1.77 −1.94 1.26 | 0.15 | 0.00 |
| H14 | 3.09 | 2.44 0.52 1.82 | 0.59 | 0.00 |
| H7 | 3.60 | 1.62 3.21 0.18 | 0.29 | 0.00 |
| Sn91 | 3.61 | 2.84 −2.22 0.07 | 0.07 | 0.00 |
| H1 | 3.62 | 2.59 1.11 2.27 | 0.47 | 0.00 |
| Sn86 | 3.65 | −0.12 3.62 0.47 | 0.09 | 0.00 |
| Sn89 | 3.68 | 0.01 0.07 −3.68 | 0.16 | 0.00 |
| Sn87 | 3.73 | −2.96 −2.27 −0.08 | 0.16 | 0.00 |
| Rb80 | 3.76 | −3.19 1.37 −1.46 | 0.47 | −0.05 |
| Rb71 | 3.96 | 3.57 1.28 −1.13 | 0.42 | −0.03 |
| Rb79 | 3.99 | −0.02 −3.46 −1.98 | 0.31 | −0.01 |
| Rb65 | 4.93 | 0.25 2.00 4.50 | 0.52 | 0.00 |
| Rb72 | 5.11 | 2.87 −1.57 3.93 | 0.52 | 0.00 |
| H33 | 5.60 | 5.47 −0.13 1.17 | 0.55 | 0.00 |
| H46 | 5.75 | 5.64 0.58 0.97 | 0.59 | 0.00 |
| H45 | 5.78 | 3.16 2.33 4.24 | 0.36 | 0.00 |
| Ca60 | 6.43 | −0.58 −2.08 6.06 | 0.37 | 0.00 |
| H13 | 6.75 | −1.47 −0.04 6.59 | 0.80 | 0.00 |
| H51 | 6.80 | 1.28 −3.46 5.71 | 0.31 | 0.00 |
| Rb74 | 7.21 | 5.85 1.55 3.92 | 0.36 | 0.00 |

VASP's levels round the last filled one were these, in eV.

```
 spin component 1
 k-point     1 :       0.2300    0.3530    0.4170
  band No.  band energies     occupation
    194      -1.3629      1.00000
    195      -1.1765      1.00000
    196      -1.1265      1.00000
    197      -0.9576      1.00000
    198      -0.4677      1.00000
    199      -0.2454      1.00000
    200       1.7651      0.00000
    201       1.9159      0.00000
    202       1.9926      0.00000
    203       2.0573      0.00000
    204       2.1061      0.00000
    205       2.1649      0.00000
 spin component 2
 k-point     1 :       0.2300    0.3530    0.4170
  band No.  band energies     occupation
    195      -1.1965      1.00000
    196      -1.1442      1.00000
    197      -0.9784      1.00000
    198      -0.4815      1.00000
    199      -0.2734      1.00000
    200       1.3655      1.00000
    201       1.8440      0.00000
    202       1.9488      0.00000
    203       2.0224      0.00000
    204       2.0797      0.00000
    205       2.0958      0.00000
    206       2.1710      0.00000
```

The mean potential at the atoms differs from the perfect cell's so that −0.064 eV is added to each, and the perfect cell's highest filled level, −0.388 eV, is taken away. The shares are from VASP's projections on the atoms.

| Spin | Band | Level (eV) | Filling | Atoms spanned | Largest shares |
|---|---|---|---|---|---|
| up | 199 | 0.08 | 1.00 | 6.2 | Sn88 28%, Sn85 25%, H9 11% |
| up | 200 | 2.09 | 0.00 | 27.7 | Sn85 7%, Rb80 7%, Sn88 6% |
| down | 200 | 1.69 | 1.00 | 13.2 | Sn85 17%, Sn88 12%, Rb80 11% |
| down | 201 | 2.17 | 0.00 | 30.2 | Sn86 8%, Rb80 7%, Sn87 5% |

E_defect − E_perfect = −732.3573 − (−718.9860) = −13.371 eV.

With the second sampling of k the same atoms gave this.

```
   1 F= -.73238493E+03 E0= -.73238493E+03  d E =-.229205E-49  mag=    -1.0006
```

There the difference is −732.3849 − (−718.9841) = −13.401 eV. The error bar is √(0.029² + 0.002²), which is rounded to 0.03 eV.

Against the pure elements, with E_F = 0, E_f = −13.371 − (−13.635) = 0.26 ± 0.03 eV. It becomes 0.26 − (−0.49) = 0.75 eV when fixed by the rival phases.

##### Its transition levels

Its lowest states cross where E_F = (0.26 − (−1.65))/1 = 1.91 eV, from +1 to 0. This leaves out charge −1, for which no run reached a usable energy, and which could add a level or replace one.

#### The Rb-on-Ca antisite, on site Ca5

##### Charge +1, started with one Sn oxidised by two

VASP printed this energy after each step of the relaxation, in eV, and then these last iterations.

```
   1 F= -.72277653E+03 E0= -.72277653E+03  d E =-.271079E-14
   1 F= -.72296367E+03 E0= -.72296367E+03  d E =-.722964E+03
   2 F= -.72322910E+03 E0= -.72322910E+03  d E =-.723229E+03
   3 F= -.72336987E+03 E0= -.72336987E+03  d E =-.723370E+03
   4 F= -.72350165E+03 E0= -.72350165E+03  d E =-.723502E+03
   5 F= -.72352393E+03 E0= -.72352393E+03  d E =-.723524E+03
   6 F= -.72317807E+03 E0= -.72317807E+03  d E =-.723178E+03
   7 F= -.72360061E+03 E0= -.72360061E+03  d E =-.723601E+03
   8 F= -.72354753E+03 E0= -.72354753E+03  d E =-.723548E+03
   9 F= -.72364911E+03 E0= -.72364911E+03  d E =-.723649E+03
  10 F= -.72363704E+03 E0= -.72363704E+03  d E =-.723637E+03
  11 F= -.72366366E+03 E0= -.72366366E+03  d E =-.723664E+03
  12 F= -.72366200E+03 E0= -.72366200E+03  d E =-.723662E+03
  13 F= -.72367514E+03 E0= -.72367514E+03  d E =-.723675E+03
  14 F= -.72367546E+03 E0= -.72367546E+03  d E =-.723675E+03
  15 F= -.72368737E+03 E0= -.72368737E+03  d E =-.723687E+03
  16 F= -.72368323E+03 E0= -.72368323E+03  d E =-.723683E+03
  17 F= -.72369772E+03 E0= -.72369772E+03  d E =-.723698E+03
  18 F= -.72369563E+03 E0= -.72369563E+03  d E =-.723696E+03
  19 F= -.72370645E+03 E0= -.72370645E+03  d E =-.723706E+03
  20 F= -.72370590E+03 E0= -.72370590E+03  d E =-.723706E+03
  21 F= -.72371312E+03 E0= -.72371312E+03  d E =-.723713E+03
  22 F= -.72371265E+03 E0= -.72371265E+03  d E =-.723713E+03
  23 F= -.72371806E+03 E0= -.72371806E+03  d E =-.723718E+03
  24 F= -.72371601E+03 E0= -.72371601E+03  d E =-.723716E+03
  25 F= -.72372161E+03 E0= -.72372161E+03  d E =-.723722E+03
  26 F= -.72371743E+03 E0= -.72371743E+03  d E =-.723717E+03
  27 F= -.72372423E+03 E0= -.72372423E+03  d E =-.723724E+03
  28 F= -.72372221E+03 E0= -.72372221E+03  d E =-.723722E+03
  29 F= -.72372651E+03 E0= -.72372651E+03  d E =-.723727E+03
   1 F= -.72372617E+03 E0= -.72372617E+03  d E =-.144406E-33

       N       E                     dE             d eps       ncg     rms          rms(c)
...
DAV:   2    -0.723755775849E+03    0.10409E+00   -0.49658E-01   464   0.245E+00    0.214E+00
DAV:   3    -0.723724488206E+03    0.31288E-01   -0.32072E-01   488   0.205E+00    0.629E-01
DAV:   4    -0.723726514935E+03   -0.20267E-02   -0.71792E-02   464   0.889E-01    0.362E-01
DAV:   5    -0.723726137750E+03    0.37719E-03   -0.43026E-03   504   0.269E-01    0.104E-01
DAV:   6    -0.723726157369E+03   -0.19620E-04   -0.20326E-03   392   0.120E-01    0.527E-02
DAV:   7    -0.723726174595E+03   -0.17226E-04   -0.26499E-04   296   0.552E-02
   1 F= -.72372617E+03 E0= -.72372617E+03  d E =-.144406E-33

  free  energy   TOTEN  =      -723.72617459 eV
  energy  without entropy=     -723.72617459  energy(sigma->0) =     -723.72617459
```

It has 2 holes more than the nominal charges would give. It started from the atoms of charge 0, with that cation's neighbours drawn in. In 31 steps F fell by 0.95 eV, E0 ended at −723.7262 eV, and the largest force ended at 0.053 eV/Å. Its electrons are even in number, and this run had no unpaired spins. The relaxation and the second sampling of k took 10 min of wall time on 16 CPU cores.

Its atoms are H 1 to 54, Ca 55 to 63, Rb 64 to 82 and Sn 83 to 90. These are the relaxed atoms nearest to the defect, and any others that moved far.

| Atom | From the defect (Å) | Offset x, y, z (Å) | Moved (Å) |
|---|---|---|---|
| Rb73 (the defect's) | 0.00 | 0.00 0.00 0.00 | 0.43 |
| H15 | 2.64 | −1.60 −1.36 1.61 | 0.16 |
| H40 | 2.67 | 1.05 −2.29 0.88 | 0.30 |
| H51 | 2.72 | 1.18 2.45 −0.01 | 0.61 |
| H25 | 2.78 | −2.01 1.83 −0.59 | 0.55 |
| H45 | 2.87 | −0.30 −1.15 −2.61 | 0.93 |
| H48 | 3.06 | −1.18 2.02 1.96 | 0.54 |
| H47 | 3.07 | 3.00 −0.12 0.66 | 1.07 |
| Rb74 | 3.51 | 2.57 −1.55 −1.83 | 0.29 |
| Rb82 | 3.61 | −0.32 1.82 −3.10 | 0.23 |
| Ca60 | 3.68 | −0.75 3.59 0.33 | 0.30 |
| Ca63 | 3.78 | 2.82 2.00 1.53 | 0.38 |
| Ca62 | 3.89 | 2.62 −1.63 2.36 | 0.31 |
| Rb78 | 3.98 | −0.70 −0.01 3.92 | 0.47 |
| H44 | 3.99 | 2.21 0.45 3.29 | 0.39 |
| Rb64 | 4.00 | −3.48 −1.14 −1.63 | 0.31 |
| Rb71 | 4.53 | −0.56 −4.22 −1.54 | 0.33 |
| H20 | 4.53 | −4.40 −0.43 0.99 | 0.46 |
| H1 | 4.63 | −1.75 −2.38 −3.56 | 0.76 |
| H52 | 4.67 | 4.22 1.95 −0.42 | 0.53 |
| H43 | 4.68 | 0.97 −2.39 3.90 | 0.42 |
| H53 | 4.93 | 0.48 −4.79 1.05 | 0.56 |
| H10 | 4.99 | −2.49 −3.98 1.69 | 0.31 |
| H22 | 5.01 | −3.34 1.35 −3.48 | 0.68 |

VASP's levels round the last filled one were these, in eV.

```
 k-point     1 :       0.2300    0.3530    0.4170
  band No.  band energies     occupation
    189      -1.4964      2.00000
    190      -1.3826      2.00000
    191      -1.3264      2.00000
    192      -1.1058      2.00000
    193      -0.9660      2.00000
    194      -0.6813      2.00000
    195       1.0394      0.00000
    196       1.5344      0.00000
    197       1.6252      0.00000
    198       1.7826      0.00000
    199       1.9751      0.00000
    200       2.1314      0.00000
```

The mean potential at the atoms differs from the perfect cell's so that +0.032 eV is added to each, and the perfect cell's highest filled level, −0.388 eV, is taken away. The shares are from VASP's projections on the atoms.

| Band | Level (eV) | Filling | Atoms spanned | Largest shares |
|---|---|---|---|---|
| 194 | −0.26 | 1.00 | 4.8 | Sn84 33%, Sn87 29%, H9 12% |
| 195 | 1.46 | 0.00 | 5.3 | Sn83 34%, Sn88 25%, Rb79 5% |
| 196 | 1.95 | 0.00 | 11 | Sn83 24%, Sn85 9%, Rb76 5% |
| 197 | 2.05 | 0.00 | 10.9 | Sn88 23%, Sn83 9%, Rb80 9% |

VASP's potentials at the atoms were these, in eV.

```
       1 -40.1352       2 -39.2347       3 -35.7057       4 -38.3422       5 -38.5419
       6 -40.2574       7 -38.5953       8 -39.0730       9 -35.3049      10 -36.2565
      11 -35.9234      12 -38.2379      13 -36.1831      14 -39.9906      15 -36.0379
      16 -36.0197      17 -35.7638      18 -35.6195      19 -40.2848      20 -36.2063
      21 -36.3256      22 -38.2861      23 -35.8895      24 -35.8683      25 -35.6572
      26 -36.1158      27 -38.4696      28 -40.6466      29 -38.6620      30 -35.5919
      31 -39.7173      32 -38.3535      33 -40.4413      34 -38.5779      35 -38.3873
      36 -40.0212      37 -36.2895      38 -35.7429      39 -39.7146      40 -35.7848
      41 -40.5961      42 -36.2853      43 -36.0583      44 -36.0571      45 -35.3156
      46 -40.5123      47 -36.0887      48 -36.0598      49 -38.2127      50 -35.7908
      51 -35.8624      52 -35.7985      53 -36.1923      54 -38.3645      55 -52.4486
      56 -52.4120      57 -52.3859      58 -52.8680      59 -52.4809      60 -52.6002
      61 -52.2505      62 -52.3949      63 -52.6873      64 -17.9995      65 -18.5558
      66 -18.7291      67 -18.2893      68 -18.0302      69 -18.1442      70 -18.4692
      71 -17.8877      72 -17.9139      73 -17.4351      74 -17.8578      75 -18.4079
      76 -18.1365      77 -17.9496      78 -18.1257      79 -18.7114      80 -18.8635
      81 -18.0714      82 -18.2349      83-112.9952      84-111.8309      85-111.9833
      86-111.9695      87-111.9017      88-113.5404      89-111.8612      90-111.8017
```

H36, 8.0 Å away, lies 4.9 V from the far atoms' median. So the alignment leaves out H36 and Sn88. Sn88, 7.6 Å away, lies 1.7 V from the far atoms' median. So the alignment leaves out H31 and H39.

The point-charge model gives +0.168 eV for the images. Beyond 4.64 Å the 64 remaining far atoms' potentials differ from the model's by +0.049 V, with a scatter of 0.444 V. So E_corr = 0.168 − (+1)(0.049) = +0.119 eV.

E_defect − E_perfect = −723.7262 − (−718.9860) = −4.740 eV.

With the second sampling of k the same atoms gave this.

```
   1 F= -.72381010E+03 E0= -.72381010E+03  d E =-.936597E-29
```

There the difference is −723.8101 − (−718.9841) = −4.826 eV. The error bar is √(0.086² + 0.444² + 0.002²), which is rounded to 0.45 eV.

Against the pure elements, with E_F = 0, E_f = −4.740 + (0.119) − (−13.635) + (−6.751) + (+1)(−0.553) = 1.71 ± 0.45 eV. It becomes 1.71 − (−0.49) + (−2.03) = 0.17 eV when fixed by the rival phases.

##### Charge +1, another start

VASP printed this energy after each step of the relaxation, in eV, and then these last iterations.

```
   1 F= -.71965977E+03 E0= -.71965534E+03  d E =-.886641E-02  mag=     2.0000
   1 F= -.72106285E+03 E0= -.72105948E+03  d E =-.721063E+03  mag=     2.0000
   2 F= -.72149401E+03 E0= -.72149125E+03  d E =-.721494E+03  mag=     2.0000
   3 F= -.72179310E+03 E0= -.72179310E+03  d E =-.721793E+03  mag=     2.0000
   4 F= -.72226535E+03 E0= -.72226535E+03  d E =-.722265E+03  mag=     2.0000
   5 F= -.72263868E+03 E0= -.72263868E+03  d E =-.722639E+03  mag=     2.0000
   6 F= -.72283012E+03 E0= -.72283012E+03  d E =-.722830E+03  mag=     2.0000
   7 F= -.72262347E+03 E0= -.72262347E+03  d E =-.722623E+03  mag=     2.0000
   8 F= -.72302263E+03 E0= -.72302263E+03  d E =-.723023E+03  mag=     2.0000
   9 F= -.72291803E+03 E0= -.72291803E+03  d E =-.722918E+03  mag=     2.0000
  10 F= -.72312008E+03 E0= -.72312008E+03  d E =-.723120E+03  mag=     2.0000
  11 F= -.72308969E+03 E0= -.72308969E+03  d E =-.723090E+03  mag=     2.0000
  12 F= -.72316790E+03 E0= -.72316790E+03  d E =-.723168E+03  mag=     2.0000
  13 F= -.72323150E+03 E0= -.72323150E+03  d E =-.723231E+03  mag=     2.0000
  14 F= -.72325067E+03 E0= -.72325067E+03  d E =-.723251E+03  mag=     2.0000
  15 F= -.72331719E+03 E0= -.72331719E+03  d E =-.723317E+03  mag=     2.0000
  16 F= -.72323207E+03 E0= -.72323207E+03  d E =-.723232E+03  mag=     2.0000
  17 F= -.72335896E+03 E0= -.72335896E+03  d E =-.723359E+03  mag=     2.0000
  18 F= -.72340065E+03 E0= -.72340065E+03  d E =-.723401E+03  mag=     2.0000
  19 F= -.72341360E+03 E0= -.72341360E+03  d E =-.723414E+03  mag=     2.0000
  20 F= -.72342284E+03 E0= -.72342284E+03  d E =-.723423E+03  mag=     2.0000
  21 F= -.72343437E+03 E0= -.72343437E+03  d E =-.723434E+03  mag=     2.0000
  22 F= -.72343651E+03 E0= -.72343651E+03  d E =-.723437E+03  mag=     2.0000
  23 F= -.72344949E+03 E0= -.72344949E+03  d E =-.723449E+03  mag=     2.0000
  24 F= -.72345047E+03 E0= -.72345047E+03  d E =-.723450E+03  mag=     2.0000
  25 F= -.72345818E+03 E0= -.72345818E+03  d E =-.723458E+03  mag=     2.0000
  26 F= -.72346241E+03 E0= -.72346241E+03  d E =-.723462E+03  mag=     2.0000
  27 F= -.72347366E+03 E0= -.72347366E+03  d E =-.723474E+03  mag=     2.0000
  28 F= -.72347511E+03 E0= -.72347511E+03  d E =-.723475E+03  mag=     2.0000
  29 F= -.72348761E+03 E0= -.72348761E+03  d E =-.723488E+03  mag=     2.0000
  30 F= -.72346157E+03 E0= -.72346157E+03  d E =-.723462E+03  mag=     2.0000
  31 F= -.72350116E+03 E0= -.72350116E+03  d E =-.723501E+03  mag=     2.0000
  32 F= -.72348551E+03 E0= -.72348551E+03  d E =-.723486E+03  mag=     2.0000
  33 F= -.72351535E+03 E0= -.72351535E+03  d E =-.723515E+03  mag=     2.0000
  34 F= -.72343835E+03 E0= -.72343835E+03  d E =-.723438E+03  mag=     2.0000
  35 F= -.72352873E+03 E0= -.72352873E+03  d E =-.723529E+03  mag=     2.0000
  36 F= -.72352054E+03 E0= -.72352054E+03  d E =-.723521E+03  mag=     2.0000
  37 F= -.72354222E+03 E0= -.72354222E+03  d E =-.723542E+03  mag=     2.0000
  38 F= -.72352890E+03 E0= -.72352890E+03  d E =-.723529E+03  mag=     2.0000
  39 F= -.72354279E+03 E0= -.72354279E+03  d E =-.723543E+03  mag=     2.0000
  40 F= -.72351345E+03 E0= -.72351345E+03  d E =-.723513E+03  mag=     2.0000
  41 F= -.72355291E+03 E0= -.72355291E+03  d E =-.723553E+03  mag=     2.0000
  42 F= -.72354002E+03 E0= -.72354002E+03  d E =-.723540E+03  mag=     2.0000
  43 F= -.72355902E+03 E0= -.72355902E+03  d E =-.723559E+03  mag=     2.0000
  44 F= -.72350921E+03 E0= -.72350921E+03  d E =-.723509E+03  mag=     2.0000
  45 F= -.72355939E+03 E0= -.72355939E+03  d E =-.723559E+03  mag=     2.0000
  46 F= -.72355817E+03 E0= -.72355817E+03  d E =-.723558E+03  mag=     2.0000
  47 F= -.72355808E+03 E0= -.72355808E+03  d E =-.723558E+03  mag=     2.0000
  48 F= -.72354287E+03 E0= -.72354287E+03  d E =-.723543E+03  mag=     2.0000
  49 F= -.72355848E+03 E0= -.72355848E+03  d E =-.723558E+03  mag=     2.0000
  50 F= -.72353119E+03 E0= -.72353119E+03  d E =-.723531E+03  mag=     2.0000
   1 F= -.72355902E+03 E0= -.72355902E+03  d E =-.389633E-15  mag=     2.0000

       N       E                     dE             d eps       ncg     rms          rms(c)
DAV:   1    -0.723559014123E+03   -0.72356E+03   -0.19390E-04   464   0.366E-02    0.467E-03
DAV:   2    -0.723559020945E+03   -0.68217E-05   -0.67893E-05   464   0.198E-02    0.493E-03
DAV:   3    -0.723559024462E+03   -0.35168E-05   -0.34814E-05   416   0.142E-02
   1 F= -.72355902E+03 E0= -.72355902E+03  d E =-.389633E-15  mag=     2.0000

  free  energy   TOTEN  =      -723.55902446 eV
  energy  without entropy=     -723.55902446  energy(sigma->0) =     -723.55902446
```

It has 2 holes more than the nominal charges would give. It started from the perfect crystal's positions, with the bonds round one or two ions bent to hold the extra charge, slightly shaken. In 52 steps F fell by 3.90 eV, E0 ended at −723.5590 eV, and the largest force ended at 0.137 eV/Å. The cell's moment is 2.00 μB. The relaxation and the second sampling of k took 106 min of wall time on 16 CPU cores.

Its atoms are H 1 to 54, Ca 55 to 63, Rb 64 to 82 and Sn 83 to 90. These are the relaxed atoms nearest to the defect, and any others that moved far or hold much spin, with the moments that VASP found in their spheres.

| Atom | From the defect (Å) | Offset x, y, z (Å) | Moved (Å) | Moment (μB) |
|---|---|---|---|---|
| Rb73 (the defect's) | 0.00 | 0.00 0.00 0.00 | 0.47 | 0.00 |
| H40 | 2.65 | 1.06 −2.22 0.97 | 0.34 | 0.00 |
| H15 | 2.66 | −1.65 −1.34 1.60 | 0.23 | 0.00 |
| H51 | 2.72 | 1.21 2.43 0.05 | 0.60 | 0.00 |
| H25 | 2.78 | −2.01 1.85 −0.51 | 0.56 | 0.00 |
| H45 | 2.85 | −0.30 −1.17 −2.58 | 0.96 | 0.00 |
| H47 | 3.09 | 3.01 −0.10 0.72 | 1.07 | 0.00 |
| H48 | 3.16 | −1.21 2.07 2.06 | 0.59 | 0.00 |
| Rb74 | 3.53 | 2.57 −1.54 −1.85 | 0.35 | 0.00 |
| Ca60 | 3.65 | −0.70 3.56 0.39 | 0.26 | 0.00 |
| Rb82 | 3.66 | −0.36 1.88 −3.12 | 0.27 | 0.00 |
| Ca63 | 3.84 | 2.85 2.02 1.60 | 0.41 | 0.00 |
| Ca62 | 3.93 | 2.64 −1.60 2.42 | 0.33 | 0.00 |
| Rb64 | 3.93 | −3.42 −1.21 −1.52 | 0.23 | 0.00 |
| Ca56 | 4.01 | −0.45 −3.23 2.34 | 0.32 | 0.00 |
| Rb78 | 4.03 | −0.69 0.02 3.97 | 0.48 | 0.00 |
| H44 | 4.07 | 2.25 0.47 3.36 | 0.39 | 0.00 |
| H49 | 4.46 | 2.80 1.01 −3.32 | 0.35 | 0.00 |
| H20 | 4.60 | −4.45 −0.45 1.07 | 0.52 | 0.00 |
| H1 | 4.64 | −1.75 −2.43 −3.54 | 0.78 | 0.00 |
| H52 | 4.68 | 4.23 1.95 −0.38 | 0.54 | 0.00 |
| H43 | 4.71 | 0.98 −2.37 3.96 | 0.45 | 0.00 |
| H22 | 4.83 | −3.26 1.07 −3.40 | 0.40 | 0.00 |
| H53 | 4.90 | 0.49 −4.76 1.07 | 0.56 | 0.00 |
| Sn87 | 9.02 | 2.37 −0.05 −8.71 | 0.18 | 0.26 |
| Sn83 | 9.47 | −3.55 −0.12 −8.77 | 0.17 | 0.27 |

VASP's levels round the last filled one were these, in eV.

```
 spin component 1
 k-point     1 :       0.2300    0.3530    0.4170
  band No.  band energies     occupation
    190      -1.3611      1.00000
    191      -1.3028      1.00000
    192      -1.0420      1.00000
    193      -0.9181      1.00000
    194      -0.6595      1.00000
    195      -0.4648      1.00000
    196       1.5615      0.00000
    197       1.7747      0.00000
    198       1.9132      0.00000
    199       1.9375      0.00000
    200       2.0462      0.00000
    201       2.1367      0.00000
 spin component 2
 k-point     1 :       0.2300    0.3530    0.4170
  band No.  band energies     occupation
    188      -1.5896      1.00000
    189      -1.4943      1.00000
    190      -1.3593      1.00000
    191      -1.2997      1.00000
    192      -0.9994      1.00000
    193      -0.8858      1.00000
    194       0.3371      0.00000
    195       0.5107      0.00000
    196       1.6290      0.00000
    197       1.8519      0.00000
    198       1.9836      0.00000
    199       2.0647      0.00000
```

The mean potential at the atoms differs from the perfect cell's so that +0.030 eV is added to each, and the perfect cell's highest filled level, −0.388 eV, is taken away. The shares are from VASP's projections on the atoms.

| Spin | Band | Level (eV) | Filling | Atoms spanned | Largest shares |
|---|---|---|---|---|---|
| up | 195 | −0.05 | 1.00 | 6.7 | Sn87 30%, Sn84 15%, Sn83 15% |
| up | 196 | 1.98 | 0.00 | 16.2 | Sn87 12%, Sn83 11%, Rb76 7% |
| down | 193 | −0.47 | 1.00 | 3.2 | Sn89 40%, Sn90 39%, Rb70 5% |
| down | 194 | 0.75 | 0.00 | 6.2 | Sn83 32%, Sn87 17%, Sn88 13% |
| down | 195 | 0.93 | 0.00 | 6.6 | Sn87 30%, Sn83 17%, Sn84 13% |
| down | 196 | 2.05 | 0.00 | 16.5 | Sn87 11%, Sn83 11%, Sn85 8% |

An extra carrier sits on Sn83, 9.5 Å away, so this state is a polaron at a distance from the defect, and a nearer ion might bind it more strongly.

VASP's potentials at the atoms were these, in eV.

```
       1 -40.0651       2 -38.9161       3 -35.6827       4 -38.6392       5 -38.4413
       6 -40.2057       7 -38.5818       8 -38.6829       9 -38.3156      10 -36.2516
      11 -35.9188      12 -38.6561      13 -36.2293      14 -39.9232      15 -36.0202
      16 -36.1487      17 -35.8180      18 -35.6171      19 -40.2601      20 -36.2012
      21 -36.4099      22 -38.2327      23 -35.9294      24 -35.8718      25 -35.6391
      26 -36.1290      27 -38.3984      28 -40.5019      29 -38.9293      30 -35.5613
      31 -38.7182      32 -38.3208      33 -40.2648      34 -38.5230      35 -38.5916
      36 -38.3342      37 -36.3240      38 -35.8885      39 -38.7480      40 -35.7947
      41 -40.4672      42 -36.3368      43 -36.1215      44 -36.1426      45 -35.2409
      46 -40.3383      47 -36.0980      48 -36.0578      49 -38.2076      50 -35.8562
      51 -35.8862      52 -35.7969      53 -36.2117      54 -38.2724      55 -52.4552
      56 -52.4406      57 -52.4025      58 -52.8771      59 -52.5042      60 -52.5820
      61 -52.3601      62 -52.4685      63 -52.7300      64 -17.9506      65 -18.7015
      66 -18.7541      67 -18.1903      68 -18.1800      69 -18.6561      70 -18.3796
      71 -17.8882      72 -17.9324      73 -17.4262      74 -17.8872      75 -18.6401
      76 -18.6158      77 -18.0482      78 -18.0553      79 -18.6736      80 -18.7132
      81 -17.9774      82 -18.2043      83-112.3913      84-112.4665      85-111.8707
      86-111.8199      87-112.3735      88-112.4990      89-111.8485      90-111.7997
```

H36, 7.1 Å away, lies 3.2 V from the far atoms' median. So the alignment leaves out H36 and Sn88. H9, 9.0 Å away, lies 3.2 V from the far atoms' median. So the alignment leaves out H9 and Sn84.

The point-charge model gives +0.168 eV for the images. Beyond 4.64 Å the 65 remaining far atoms' potentials differ from the model's by +0.062 V, with a scatter of 0.434 V. So E_corr = 0.168 − (+1)(0.062) = +0.107 eV.

E_defect − E_perfect = −723.5590 − (−718.9860) = −4.573 eV.

With the second sampling of k the same atoms gave this.

```
   1 F= -.72355811E+03 E0= -.72355811E+03  d E =-.937394E-13  mag=     2.0000
```

There the difference is −723.5581 − (−718.9841) = −4.574 eV. The error bar is √(0.001² + 0.434² + 0.006²), which is rounded to 0.44 eV.

Against the pure elements, with E_F = 0, E_f = −4.573 + (0.107) − (−13.635) + (−6.751) + (+1)(−0.553) = 1.86 ± 0.44 eV. It becomes 1.86 − (−0.49) + (−2.03) = 0.33 eV when fixed by the rival phases. The first start shown for this charge has a formation energy lower by 0.155 eV, and that one counts.

##### Charge 0

VASP printed this energy after each step of the relaxation, in eV, and then these last iterations.

```
   1 F= -.72253342E+03 E0= -.72253342E+03  d E =-.627711E-09  mag=     1.0000
   1 F= -.72211093E+03 E0= -.72211093E+03  d E =-.722111E+03  mag=     1.0002
   2 F= -.72286379E+03 E0= -.72286379E+03  d E =-.722864E+03  mag=     1.0000
   3 F= -.72278633E+03 E0= -.72278633E+03  d E =-.722786E+03  mag=     1.0000
   4 F= -.72301441E+03 E0= -.72301441E+03  d E =-.723014E+03  mag=     1.0000
   5 F= -.72311555E+03 E0= -.72311555E+03  d E =-.723116E+03  mag=     1.0000
   6 F= -.72318121E+03 E0= -.72318121E+03  d E =-.723181E+03  mag=     1.0000
   7 F= -.72327824E+03 E0= -.72327824E+03  d E =-.723278E+03  mag=     1.0000
   8 F= -.72345249E+03 E0= -.72345249E+03  d E =-.723452E+03  mag=     1.0000
   9 F= -.72348559E+03 E0= -.72348559E+03  d E =-.723486E+03  mag=     1.0000
  10 F= -.72353336E+03 E0= -.72353336E+03  d E =-.723533E+03  mag=     1.0000
  11 F= -.72354329E+03 E0= -.72354329E+03  d E =-.723543E+03  mag=     1.0000
  12 F= -.72356936E+03 E0= -.72356936E+03  d E =-.723569E+03  mag=     1.0000
  13 F= -.72355465E+03 E0= -.72355465E+03  d E =-.723555E+03  mag=     1.0000
  14 F= -.72355115E+03 E0= -.72355115E+03  d E =-.723551E+03  mag=     1.0000
  15 F= -.72353958E+03 E0= -.72353958E+03  d E =-.723540E+03  mag=     1.0000
  16 F= -.72359032E+03 E0= -.72359032E+03  d E =-.723590E+03  mag=     1.0000
  17 F= -.72358293E+03 E0= -.72358293E+03  d E =-.723583E+03  mag=     1.0000
  18 F= -.72360594E+03 E0= -.72360594E+03  d E =-.723606E+03  mag=     1.0000
  19 F= -.72359691E+03 E0= -.72359691E+03  d E =-.723597E+03  mag=     1.0000
  20 F= -.72361432E+03 E0= -.72361432E+03  d E =-.723614E+03  mag=     1.0000
  21 F= -.72360679E+03 E0= -.72360679E+03  d E =-.723607E+03  mag=     1.0000
  22 F= -.72362007E+03 E0= -.72362007E+03  d E =-.723620E+03  mag=     1.0000
  23 F= -.72361904E+03 E0= -.72361904E+03  d E =-.723619E+03  mag=     1.0000
  24 F= -.72362530E+03 E0= -.72362530E+03  d E =-.723625E+03  mag=     1.0000
  25 F= -.72362345E+03 E0= -.72362345E+03  d E =-.723623E+03  mag=     1.0000
  26 F= -.72363255E+03 E0= -.72363255E+03  d E =-.723633E+03  mag=     1.0000
  27 F= -.72363120E+03 E0= -.72363120E+03  d E =-.723631E+03  mag=     1.0000
  28 F= -.72364187E+03 E0= -.72364187E+03  d E =-.723642E+03  mag=     1.0000
  29 F= -.72364293E+03 E0= -.72364293E+03  d E =-.723643E+03  mag=     1.0000
  30 F= -.72365025E+03 E0= -.72365025E+03  d E =-.723650E+03  mag=     1.0000
  31 F= -.72365119E+03 E0= -.72365119E+03  d E =-.723651E+03  mag=     1.0000
  32 F= -.72365957E+03 E0= -.72365957E+03  d E =-.723660E+03  mag=     1.0000
  33 F= -.72366034E+03 E0= -.72366034E+03  d E =-.723660E+03  mag=     1.0000
  34 F= -.72366833E+03 E0= -.72366833E+03  d E =-.723668E+03  mag=     1.0000
  35 F= -.72365559E+03 E0= -.72365559E+03  d E =-.723656E+03  mag=     1.0000
  36 F= -.72367193E+03 E0= -.72367193E+03  d E =-.723672E+03  mag=     1.0000
  37 F= -.72366673E+03 E0= -.72366673E+03  d E =-.723667E+03  mag=     1.0000
  38 F= -.72367382E+03 E0= -.72367382E+03  d E =-.723674E+03  mag=     1.0000
   1 F= -.72367260E+03 E0= -.72367260E+03  d E =-.532782E-44  mag=     1.0000

       N       E                     dE             d eps       ncg     rms          rms(c)
...
DAV:   2    -0.723719279814E+03    0.18548E+00   -0.65896E-01   900   0.265E+00    0.182E+00
DAV:   3    -0.723669828350E+03    0.49451E-01   -0.40431E-01   900   0.198E+00    0.681E-01
DAV:   4    -0.723673250263E+03   -0.34219E-02   -0.79800E-02   900   0.783E-01    0.404E-01
DAV:   5    -0.723672787003E+03    0.46326E-03   -0.55011E-03  1125   0.265E-01    0.106E-01
DAV:   6    -0.723672598246E+03    0.18876E-03   -0.22362E-03  1005   0.137E-01    0.470E-02
DAV:   7    -0.723672602998E+03   -0.47518E-05   -0.37314E-04   720   0.563E-02
   1 F= -.72367260E+03 E0= -.72367260E+03  d E =-.532782E-44  mag=     1.0000

  free  energy   TOTEN  =      -723.67260300 eV
  energy  without entropy=     -723.67260300  energy(sigma->0) =     -723.67260300
```

It has 1 hole more than the nominal charges would give. It started from PET-MAD's structure, with the bonds round one or two ions bent to hold the extra charge, slightly shaken. In 40 steps F fell by 1.14 eV, E0 ended at −723.6726 eV, and the largest force ended at 0.070 eV/Å. The cell's moment is 1.00 μB. The relaxation and the second sampling of k took 18 min of wall time on 60 CPU cores.

Its atoms are H 1 to 54, Ca 55 to 63, Rb 64 to 82 and Sn 83 to 90. These are the relaxed atoms nearest to the defect, and any others that moved far or hold much spin, with the moments that VASP found in their spheres.

| Atom | From the defect (Å) | Offset x, y, z (Å) | Moved (Å) | Moment (μB) |
|---|---|---|---|---|
| Rb73 (the defect's) | 0.00 | 0.00 0.00 0.00 | 0.39 | 0.00 |
| H15 | 2.64 | −1.68 −1.39 1.48 | 0.19 | 0.00 |
| H40 | 2.66 | 1.01 −2.34 0.78 | 0.31 | 0.00 |
| H51 | 2.70 | 1.16 2.44 −0.05 | 0.69 | 0.00 |
| H45 | 2.77 | −0.40 −1.21 −2.46 | 0.66 | 0.00 |
| H25 | 2.79 | −2.04 1.78 −0.65 | 0.54 | 0.00 |
| H47 | 3.03 | 2.97 −0.18 0.56 | 1.08 | 0.00 |
| H48 | 3.06 | −1.25 2.02 1.93 | 0.61 | 0.00 |
| Rb74 | 3.57 | 2.48 −1.64 −1.97 | 0.33 | 0.00 |
| Ca60 | 3.63 | −0.78 3.54 0.25 | 0.31 | 0.00 |
| Rb82 | 3.68 | −0.44 1.69 −3.24 | 0.14 | 0.00 |
| Ca63 | 3.72 | 2.82 1.95 1.45 | 0.41 | 0.00 |
| Ca62 | 3.82 | 2.58 −1.68 2.25 | 0.32 | 0.00 |
| H44 | 3.85 | 2.15 0.40 3.17 | 0.43 | 0.00 |
| Rb78 | 3.98 | −0.77 −0.05 3.90 | 0.41 | 0.00 |
| Ca56 | 3.99 | −0.51 −3.31 2.18 | 0.31 | 0.00 |
| H43 | 4.56 | 0.92 −2.42 3.76 | 0.45 | 0.00 |
| H20 | 4.57 | −4.46 −0.48 0.91 | 0.47 | 0.00 |
| Rb71 | 4.60 | −0.61 −4.25 −1.67 | 0.32 | 0.00 |
| H52 | 4.62 | 4.18 1.88 −0.53 | 0.53 | 0.00 |
| H1 | 4.78 | −1.60 −2.31 −3.86 | 0.49 | 0.00 |
| H53 | 4.95 | 0.45 −4.84 0.93 | 0.57 | 0.00 |
| H22 | 4.98 | −3.33 0.91 −3.59 | 0.32 | 0.00 |
| H37 | 5.20 | 3.05 −3.80 1.82 | 0.35 | 0.00 |
| Sn83 | 9.47 | −0.56 4.57 8.27 | 0.15 | 0.28 |

VASP's levels round the last filled one were these, in eV.

```
 spin component 1
 k-point     1 :       0.2300    0.3530    0.4170
  band No.  band energies     occupation
    190      -1.4402      1.00000
    191      -1.3316      1.00000
    192      -1.0911      1.00000
    193      -0.9584      1.00000
    194      -0.8146      1.00000
    195      -0.6000      1.00000
    196       1.5974      0.00000
    197       1.7239      0.00000
    198       1.9481      0.00000
    199       2.0146      0.00000
    200       2.0412      0.00000
    201       2.1098      0.00000
 spin component 2
 k-point     1 :       0.2300    0.3530    0.4170
  band No.  band energies     occupation
    189      -1.5604      1.00000
    190      -1.4386      1.00000
    191      -1.3297      1.00000
    192      -1.0639      1.00000
    193      -0.9494      1.00000
    194      -0.7621      1.00000
    195       0.3755      0.00000
    196       1.6287      0.00000
    197       1.7731      0.00000
    198       1.9973      0.00000
    199       2.0439      0.00000
    200       2.0622      0.00000
```

The mean potential at the atoms differs from the perfect cell's so that +0.023 eV is added to each, and the perfect cell's highest filled level, −0.388 eV, is taken away. The shares are from VASP's projections on the atoms.

| Spin | Band | Level (eV) | Filling | Atoms spanned | Largest shares |
|---|---|---|---|---|---|
| up | 195 | −0.19 | 1.00 | 5.6 | Sn83 37%, Sn88 14%, Sn84 7% |
| up | 196 | 2.01 | 0.00 | 16.6 | Sn83 13%, Sn85 9%, Sn87 7% |
| down | 194 | −0.35 | 1.00 | 5.4 | Sn84 29%, Sn87 28%, H9 11% |
| down | 195 | 0.79 | 0.00 | 3.4 | Sn83 50%, Sn88 18%, H36 8% |
| down | 196 | 2.04 | 0.00 | 16.7 | Sn83 12%, Sn85 9%, Sn87 8% |

The extra carrier sits on Sn83, 9.5 Å away, so this state is a polaron at a distance from the defect, and a nearer ion might bind it more strongly.

E_defect − E_perfect = −723.6726 − (−718.9860) = −4.687 eV.

With the second sampling of k the same atoms gave this.

```
   1 F= -.72366797E+03 E0= -.72366797E+03  d E =-.469215E-37  mag=     1.0002
```

There the difference is −723.6680 − (−718.9841) = −4.684 eV. The error bar is √(0.003² + 0.003²), which is rounded to 0.01 eV.

Against the pure elements, with E_F = 0, E_f = −4.687 − (−13.635) + (−6.751) = 2.20 ± 0.01 eV. It becomes 2.20 − (−0.49) + (−2.03) = 0.66 eV when fixed by the rival phases.

##### Charge −1

VASP printed this energy after each step of the relaxation, in eV, and then these last iterations.

```
   1 F= -.72161221E+03 E0= -.72161221E+03  d E =-.902600E-40
   1 F= -.72281658E+03 E0= -.72281658E+03  d E =-.722817E+03
   2 F= -.72301673E+03 E0= -.72301673E+03  d E =-.723017E+03
   3 F= -.72309037E+03 E0= -.72309037E+03  d E =-.723090E+03
   4 F= -.72322966E+03 E0= -.72322966E+03  d E =-.723230E+03
   5 F= -.72324866E+03 E0= -.72324866E+03  d E =-.723249E+03
   6 F= -.72331685E+03 E0= -.72331685E+03  d E =-.723317E+03
   7 F= -.72333136E+03 E0= -.72333136E+03  d E =-.723331E+03
   8 F= -.72337237E+03 E0= -.72337237E+03  d E =-.723372E+03
   9 F= -.72338141E+03 E0= -.72338141E+03  d E =-.723381E+03
  10 F= -.72342609E+03 E0= -.72342609E+03  d E =-.723426E+03
  11 F= -.72347567E+03 E0= -.72347567E+03  d E =-.723476E+03
  12 F= -.72349708E+03 E0= -.72349708E+03  d E =-.723497E+03
  13 F= -.72356825E+03 E0= -.72356825E+03  d E =-.723568E+03
  14 F= -.72357993E+03 E0= -.72357993E+03  d E =-.723580E+03
  15 F= -.72361260E+03 E0= -.72361260E+03  d E =-.723613E+03
  16 F= -.72361289E+03 E0= -.72361289E+03  d E =-.723613E+03
  17 F= -.72363366E+03 E0= -.72363366E+03  d E =-.723634E+03
  18 F= -.72363612E+03 E0= -.72363612E+03  d E =-.723636E+03
  19 F= -.72364706E+03 E0= -.72364706E+03  d E =-.723647E+03
  20 F= -.72364741E+03 E0= -.72364741E+03  d E =-.723647E+03
  21 F= -.72365381E+03 E0= -.72365381E+03  d E =-.723654E+03
  22 F= -.72365307E+03 E0= -.72365307E+03  d E =-.723653E+03
  23 F= -.72366047E+03 E0= -.72366047E+03  d E =-.723660E+03
  24 F= -.72366126E+03 E0= -.72366126E+03  d E =-.723661E+03
  25 F= -.72366575E+03 E0= -.72366575E+03  d E =-.723666E+03
  26 F= -.72366744E+03 E0= -.72366744E+03  d E =-.723667E+03
  27 F= -.72367020E+03 E0= -.72367020E+03  d E =-.723670E+03
  28 F= -.72367062E+03 E0= -.72367062E+03  d E =-.723671E+03
  29 F= -.72367282E+03 E0= -.72367282E+03  d E =-.723673E+03
  30 F= -.72367358E+03 E0= -.72367358E+03  d E =-.723674E+03
  31 F= -.72367674E+03 E0= -.72367674E+03  d E =-.723677E+03
  32 F= -.72367802E+03 E0= -.72367802E+03  d E =-.723678E+03
  33 F= -.72368252E+03 E0= -.72368252E+03  d E =-.723683E+03
  34 F= -.72368382E+03 E0= -.72368382E+03  d E =-.723684E+03
  35 F= -.72368662E+03 E0= -.72368662E+03  d E =-.723687E+03
  36 F= -.72369547E+03 E0= -.72369547E+03  d E =-.723695E+03
  37 F= -.72369962E+03 E0= -.72369962E+03  d E =-.723700E+03
  38 F= -.72370318E+03 E0= -.72370318E+03  d E =-.723703E+03
  39 F= -.72370571E+03 E0= -.72370571E+03  d E =-.723706E+03
  40 F= -.72371193E+03 E0= -.72371193E+03  d E =-.723712E+03
  41 F= -.72371255E+03 E0= -.72371255E+03  d E =-.723713E+03
  42 F= -.72371671E+03 E0= -.72371671E+03  d E =-.723717E+03
  43 F= -.72371729E+03 E0= -.72371729E+03  d E =-.723717E+03
  44 F= -.72371950E+03 E0= -.72371950E+03  d E =-.723719E+03
  45 F= -.72371919E+03 E0= -.72371919E+03  d E =-.723719E+03
  46 F= -.72372129E+03 E0= -.72372129E+03  d E =-.723721E+03
   1 F= -.72372106E+03 E0= -.72372106E+03  d E =-.361547E-16

       N       E                     dE             d eps       ncg     rms          rms(c)
...
DAV:   2    -0.723763084511E+03    0.16077E+00   -0.56599E-01   456   0.233E+00    0.152E+00
DAV:   3    -0.723718660194E+03    0.44424E-01   -0.33388E-01   496   0.196E+00    0.561E-01
DAV:   4    -0.723721278951E+03   -0.26188E-02   -0.63849E-02   448   0.696E-01    0.327E-01
DAV:   5    -0.723721026833E+03    0.25212E-03   -0.43672E-03   472   0.252E-01    0.764E-02
DAV:   6    -0.723721047956E+03   -0.21123E-04   -0.18008E-03   456   0.122E-01    0.518E-02
DAV:   7    -0.723721061692E+03   -0.13736E-04   -0.13501E-04   256   0.340E-02
   1 F= -.72372106E+03 E0= -.72372106E+03  d E =-.361547E-16

  free  energy   TOTEN  =      -723.72106169 eV
  energy  without entropy=     -723.72106169  energy(sigma->0) =     -723.72106169
```

At this charge every ion could keep its nominal one. It started from the perfect crystal's positions, slightly shaken. In 48 steps F fell by 2.11 eV, E0 ended at −723.7211 eV, and the largest force ended at 0.040 eV/Å. Its electrons are even in number, and this run had no unpaired spins. The relaxation and the second sampling of k took 42 min of wall time on 16 CPU cores.

Its atoms are H 1 to 54, Ca 55 to 63, Rb 64 to 82 and Sn 83 to 90. These are the relaxed atoms nearest to the defect, and any others that moved far.

| Atom | From the defect (Å) | Offset x, y, z (Å) | Moved (Å) |
|---|---|---|---|
| Rb73 (the defect's) | 0.00 | 0.00 0.00 0.00 | 0.33 |
| H15 | 2.61 | −1.72 −1.40 1.37 | 0.23 |
| H40 | 2.65 | 1.01 −2.37 0.65 | 0.30 |
| H51 | 2.69 | 1.16 2.42 −0.17 | 0.66 |
| H45 | 2.76 | −0.43 −1.20 −2.45 | 0.57 |
| H25 | 2.79 | −2.04 1.75 −0.73 | 0.50 |
| H47 | 3.01 | 2.96 −0.21 0.46 | 1.08 |
| H48 | 3.03 | −1.27 2.03 1.87 | 0.62 |
| Rb74 | 3.59 | 2.42 −1.64 −2.08 | 0.37 |
| Ca60 | 3.60 | −0.80 3.51 0.16 | 0.29 |
| Ca63 | 3.64 | 2.80 1.92 1.33 | 0.37 |
| H44 | 3.68 | 2.06 0.38 3.02 | 0.49 |
| Ca62 | 3.77 | 2.57 −1.72 2.16 | 0.29 |
| Rb82 | 3.79 | −0.49 1.68 −3.36 | 0.13 |
| H43 | 4.45 | 0.91 −2.47 3.59 | 0.38 |
| H20 | 4.58 | −4.48 −0.52 0.83 | 0.50 |
| H52 | 4.61 | 4.19 1.82 −0.63 | 0.47 |
| H1 | 4.82 | −1.51 −2.24 −4.00 | 0.37 |
| H53 | 4.96 | 0.42 −4.88 0.79 | 0.52 |
| H37 | 5.18 | 3.02 −3.85 1.71 | 0.32 |
| H26 | 5.19 | −3.78 3.53 0.49 | 1.00 |
| H24 | 5.31 | −5.07 1.52 −0.51 | 0.36 |
| Ca59 | 5.32 | 5.32 −0.08 0.11 | 0.45 |
| H42 | 5.34 | 4.82 −1.56 1.71 | 0.49 |

VASP's levels round the last filled one were these, in eV.

```
 k-point     1 :       0.2300    0.3530    0.4170
  band No.  band energies     occupation
    190      -1.5265      2.00000
    191      -1.4478      2.00000
    192      -1.0800      2.00000
    193      -0.9797      2.00000
    194      -0.7741      2.00000
    195      -0.5638      2.00000
    196       1.6639      0.00000
    197       1.8304      0.00000
    198       1.9626      0.00000
    199       2.0480      0.00000
    200       2.0620      0.00000
    201       2.1581      0.00000
```

The mean potential at the atoms differs from the perfect cell's so that +0.025 eV is added to each, and the perfect cell's highest filled level, −0.388 eV, is taken away. The shares are from VASP's projections on the atoms.

| Band | Level (eV) | Filling | Atoms spanned | Largest shares |
|---|---|---|---|---|
| 195 | −0.15 | 1.00 | 8.6 | Sn83 21%, Sn88 18%, Sn87 11% |
| 196 | 2.08 | 0.00 | 17.9 | Sn89 10%, Sn87 9%, Sn83 8% |

VASP's potentials at the atoms were these, in eV.

```
       1 -40.1983       2 -38.6704       3 -35.9461       4 -38.5209       5 -38.4536
       6 -40.3732       7 -38.5627       8 -38.4077       9 -35.3224      10 -36.4815
      11 -35.9062      12 -38.4964      13 -36.4047      14 -40.1101      15 -36.2377
      16 -36.2457      17 -35.9744      18 -35.9270      19 -40.4084      20 -36.4644
      21 -36.6164      22 -38.1999      23 -36.0581      24 -36.1370      25 -35.9085
      26 -36.4067      27 -38.4526      28 -40.7570      29 -38.7208      30 -35.8339
      31 -38.5394      32 -38.4019      33 -40.3186      34 -38.5330      35 -38.4140
      36 -35.3695      37 -36.5451      38 -35.9330      39 -38.5442      40 -35.9921
      41 -40.7381      42 -36.5578      43 -36.1838      44 -36.3334      45 -35.4089
      46 -40.3887      47 -36.4093      48 -36.2964      49 -38.2191      50 -35.9889
      51 -36.1584      52 -36.0857      53 -36.4422      54 -38.3977      55 -52.6961
      56 -52.5652      57 -52.5103      58 -53.1112      59 -52.7458      60 -52.8448
      61 -52.4918      62 -52.6236      63 -52.9148      64 -18.1972      65 -18.4330
      66 -18.1708      67 -18.2388      68 -18.1829      69 -18.2989      70 -18.7774
      71 -18.1115      72 -18.1994      73 -17.5746      74 -18.1531      75 -18.4216
      76 -18.1243      77 -18.1080      78 -18.0758      79 -18.3663      80 -18.8510
      81 -18.2383      82 -18.3397      83-111.9099      84-112.0014      85-111.9421
      86-111.8863      87-111.9528      88-112.0028      89-111.9065      90-111.8316
```

The point-charge model gives +0.168 eV for the images. Beyond 4.64 Å the 68 far atoms' potentials differ from the model's by +0.017 V, with a scatter of 0.140 V. So E_corr = 0.168 − (−1)(0.017) = +0.185 eV.

E_defect − E_perfect = −723.7211 − (−718.9860) = −4.735 eV.

With the second sampling of k the same atoms gave this.

```
   1 F= -.72371598E+03 E0= -.72371598E+03  d E =-.255557E-44
```

There the difference is −723.7160 − (−718.9841) = −4.732 eV. The error bar is √(0.003² + 0.140² + 0.002²), which is rounded to 0.14 eV.

Against the pure elements, with E_F = 0, E_f = −4.735 + (0.185) − (−13.635) + (−6.751) + (−1)(−0.553) = 2.89 ± 0.14 eV. It becomes 2.89 − (−0.49) + (−2.03) = 1.35 eV when fixed by the rival phases.

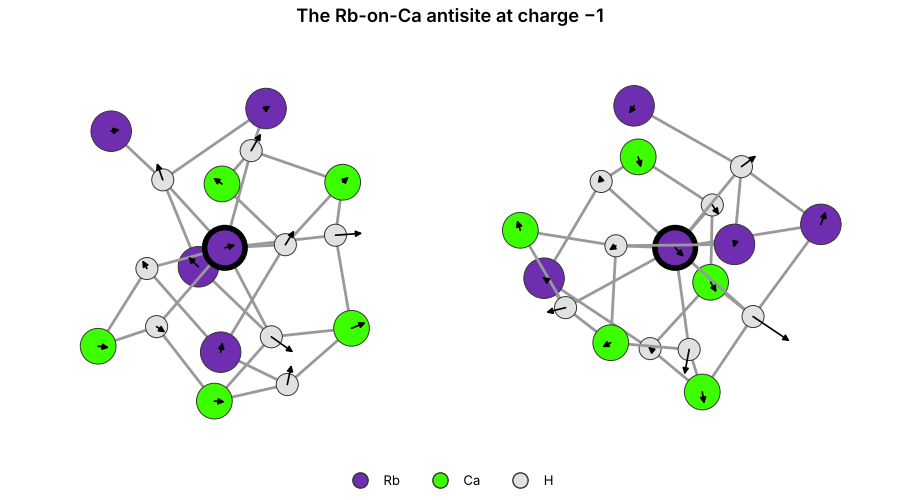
The relaxed atoms within 4.1 Å of the Rb-on-Ca antisite at charge −1, in two views. The defect's own atom has a thick black ring. An arrow starts at an atom's new place and shows the move that brought it there, at true scale, where that is over 0.1 Å.

##### Its transition levels

Its lowest states cross where E_F = (2.20 − (1.71))/1 = 0.49 eV, from +1 to 0 and E_F = (2.89 − (2.20))/1 = 0.69 eV, from 0 to −1.

#### The Rb-on-Sn antisite, on site Sn1

##### Charge +1, started with one Sn oxidised by two

VASP printed this energy after each step of the relaxation, in eV, and then these last iterations.

```
   1 F= -.70537338E+03 E0= -.70537338E+03  d E =-.191968E-14
   1 F= -.70571945E+03 E0= -.70571945E+03  d E =-.705719E+03
   2 F= -.70618480E+03 E0= -.70618480E+03  d E =-.706185E+03
   3 F= -.70677081E+03 E0= -.70677081E+03  d E =-.706771E+03
   4 F= -.70742740E+03 E0= -.70742740E+03  d E =-.707427E+03
   5 F= -.70748040E+03 E0= -.70748040E+03  d E =-.707480E+03
   6 F= -.70772272E+03 E0= -.70772272E+03  d E =-.707723E+03
   7 F= -.70782101E+03 E0= -.70782101E+03  d E =-.707821E+03
   8 F= -.70804936E+03 E0= -.70804936E+03  d E =-.708049E+03
   9 F= -.70806073E+03 E0= -.70806073E+03  d E =-.708061E+03
  10 F= -.70822138E+03 E0= -.70822138E+03  d E =-.708221E+03
  11 F= -.70826839E+03 E0= -.70826839E+03  d E =-.708268E+03
  12 F= -.70835161E+03 E0= -.70835161E+03  d E =-.708352E+03
  13 F= -.70841203E+03 E0= -.70841203E+03  d E =-.708412E+03
  14 F= -.70844292E+03 E0= -.70844292E+03  d E =-.708443E+03
  15 F= -.70846499E+03 E0= -.70846499E+03  d E =-.708465E+03
  16 F= -.70842988E+03 E0= -.70842988E+03  d E =-.708430E+03
  17 F= -.70852461E+03 E0= -.70852461E+03  d E =-.708525E+03
  18 F= -.70852700E+03 E0= -.70852700E+03  d E =-.708527E+03
  19 F= -.70855250E+03 E0= -.70855250E+03  d E =-.708552E+03
  20 F= -.70854864E+03 E0= -.70854864E+03  d E =-.708549E+03
  21 F= -.70856780E+03 E0= -.70856780E+03  d E =-.708568E+03
  22 F= -.70856695E+03 E0= -.70856695E+03  d E =-.708567E+03
  23 F= -.70858240E+03 E0= -.70858240E+03  d E =-.708582E+03
  24 F= -.70858519E+03 E0= -.70858519E+03  d E =-.708585E+03
  25 F= -.70859752E+03 E0= -.70859752E+03  d E =-.708598E+03
  26 F= -.70860251E+03 E0= -.70860251E+03  d E =-.708603E+03
  27 F= -.70861457E+03 E0= -.70861457E+03  d E =-.708615E+03
  28 F= -.70862095E+03 E0= -.70862095E+03  d E =-.708621E+03
  29 F= -.70862822E+03 E0= -.70862822E+03  d E =-.708628E+03
  30 F= -.70863528E+03 E0= -.70863528E+03  d E =-.708635E+03
  31 F= -.70863776E+03 E0= -.70863776E+03  d E =-.708638E+03
  32 F= -.70864267E+03 E0= -.70864267E+03  d E =-.708643E+03
  33 F= -.70864405E+03 E0= -.70864405E+03  d E =-.708644E+03
  34 F= -.70864785E+03 E0= -.70864785E+03  d E =-.708648E+03
  35 F= -.70864830E+03 E0= -.70864830E+03  d E =-.708648E+03
  36 F= -.70865286E+03 E0= -.70865286E+03  d E =-.708653E+03
  37 F= -.70865464E+03 E0= -.70865464E+03  d E =-.708655E+03
  38 F= -.70865847E+03 E0= -.70865847E+03  d E =-.708658E+03
  39 F= -.70866198E+03 E0= -.70866198E+03  d E =-.708662E+03
  40 F= -.70866501E+03 E0= -.70866501E+03  d E =-.708665E+03
  41 F= -.70866701E+03 E0= -.70866701E+03  d E =-.708667E+03
  42 F= -.70867117E+03 E0= -.70867117E+03  d E =-.708671E+03
  43 F= -.70867288E+03 E0= -.70867288E+03  d E =-.708673E+03
  44 F= -.70867575E+03 E0= -.70867575E+03  d E =-.708676E+03
  45 F= -.70867721E+03 E0= -.70867721E+03  d E =-.708677E+03
  46 F= -.70867983E+03 E0= -.70867983E+03  d E =-.708680E+03
  47 F= -.70868088E+03 E0= -.70868088E+03  d E =-.708681E+03
   1 F= -.70868262E+03 E0= -.70868262E+03  d E =-.118088E-20

       N       E                     dE             d eps       ncg     rms          rms(c)
DAV:   1    -0.708784080048E+03   -0.70878E+03   -0.63002E+00   480   0.626E+00    0.243E+00
DAV:   2    -0.708704729415E+03    0.79351E-01   -0.32927E-01   428   0.199E+00    0.154E+00
DAV:   3    -0.708680959053E+03    0.23770E-01   -0.22072E-01   480   0.182E+00    0.550E-01
DAV:   4    -0.708682885647E+03   -0.19266E-02   -0.47385E-02   432   0.666E-01    0.288E-01
DAV:   5    -0.708682671224E+03    0.21442E-03   -0.26699E-03   456   0.259E-01    0.871E-02
DAV:   6    -0.708682617401E+03    0.53823E-04   -0.10514E-03   376   0.111E-01
   1 F= -.70868262E+03 E0= -.70868262E+03  d E =-.118088E-20

  free  energy   TOTEN  =      -708.68261740 eV
  energy  without entropy=     -708.68261740  energy(sigma->0) =     -708.68261740
```

It has 2 holes more than the nominal charges would give. It started from the atoms of charge 0, with that cation's neighbours drawn in. In 49 steps F fell by 3.31 eV, E0 ended at −708.6826 eV, and the largest force ended at 0.044 eV/Å. Its electrons are even in number, and this run had no unpaired spins. The relaxation and the second sampling of k took 38 min of wall time on 16 CPU cores.

Its atoms are H 1 to 54, Ca 55 to 64, Rb 65 to 83 and Sn 84 to 90. These are the relaxed atoms nearest to the defect, and any others that moved far.

| Atom | From the defect (Å) | Offset x, y, z (Å) | Moved (Å) |
|---|---|---|---|
| Rb83 (the defect's) | 0.00 | 0.00 0.00 0.00 | 1.15 |
| H29 | 2.59 | 2.55 0.23 −0.43 | 0.98 |
| H35 | 2.63 | −0.12 0.40 −2.60 | 0.68 |
| H34 | 3.25 | 1.50 0.82 2.77 | 0.45 |
| Sn89 | 3.40 | −0.22 1.16 3.19 | 0.56 |
| Sn85 | 3.57 | −0.45 −3.04 −1.82 | 0.87 |
| Sn90 | 3.85 | −0.08 3.54 1.52 | 0.82 |
| H46 | 4.01 | −0.98 −1.85 3.42 | 0.32 |
| H12 | 4.04 | 1.02 −2.72 −2.81 | 0.38 |
| Rb71 | 4.06 | −3.44 −1.64 1.38 | 0.78 |
| H2 | 4.11 | −4.03 0.27 −0.73 | 0.38 |
| Rb80 | 4.19 | 3.69 −1.48 1.31 | 0.69 |
| Rb70 | 4.20 | 3.23 2.63 0.55 | 0.45 |
| Rb76 | 4.25 | 2.88 0.07 −3.13 | 0.51 |
| Rb75 | 4.32 | −0.13 3.24 −2.85 | 0.68 |
| Rb79 | 4.39 | −3.28 2.91 0.27 | 0.36 |
| H33 | 4.45 | −1.05 −2.60 3.45 | 0.51 |
| H28 | 4.62 | 1.95 −1.48 3.92 | 0.38 |
| H4 | 4.64 | −1.49 −2.92 −3.29 | 0.89 |
| H49 | 5.14 | 0.19 1.85 4.79 | 0.73 |
| H54 | 5.19 | 1.16 4.43 2.44 | 1.16 |
| H32 | 5.20 | −1.42 4.45 2.29 | 1.05 |
| H9 | 5.30 | −0.24 −4.84 −2.15 | 0.79 |
| H1 | 6.06 | −3.69 −1.54 4.55 | 0.43 |

VASP's levels round the last filled one were these, in eV.

```
 k-point     1 :       0.2300    0.3530    0.4170
  band No.  band energies     occupation
    187      -1.6654      2.00000
    188      -1.4997      2.00000
    189      -1.3157      2.00000
    190      -1.1356      2.00000
    191      -1.0540      2.00000
    192      -0.6828      2.00000
    193       1.6116      0.00000
    194       1.6829      0.00000
    195       1.7999      0.00000
    196       1.9317      0.00000
    197       1.9822      0.00000
    198       2.0563      0.00000
```

The mean potential at the atoms differs from the perfect cell's so that +0.057 eV is added to each, and the perfect cell's highest filled level, −0.388 eV, is taken away. The shares are from VASP's projections on the atoms.

| Band | Level (eV) | Filling | Atoms spanned | Largest shares |
|---|---|---|---|---|
| 192 | −0.24 | 1.00 | 4.6 | Sn88 32%, Sn84 31%, H36 13% |
| 193 | 2.06 | 0.00 | 16 | Rb83 12%, Sn84 11%, Sn85 10% |

VASP's potentials at the atoms were these, in eV.

```
       1 -40.8919       2 -38.4242       3 -35.8882       4 -38.8035       5 -38.4958
       6 -40.4658       7 -38.6175       8 -38.3406       9 -38.7539      10 -36.5408
      11 -35.9727      12 -38.7533      13 -36.4468      14 -40.8774      15 -36.6351
      16 -36.3030      17 -35.9760      18 -35.8834      19 -40.4933      20 -36.4761
      21 -36.6143      22 -38.2487      23 -36.0479      24 -36.2009      25 -36.1872
      26 -36.4541      27 -38.5068      28 -40.7092      29 -35.4480      30 -35.8939
      31 -38.5162      32 -38.5993      33 -40.4371      34 -38.6149      35 -35.4473
      36 -35.3206      37 -36.6743      38 -35.9730      39 -38.4431      40 -36.3631
      41 -40.7227      42 -36.5735      43 -36.1121      44 -36.4272      45 -35.6388
      46 -40.5131      47 -36.4002      48 -36.4548      49 -38.6586      50 -36.0968
      51 -36.5864      52 -36.1685      53 -36.4753      54 -38.6086      55 -52.9061
      56 -52.7407      57 -52.6547      58 -53.0134      59 -52.6621      60 -52.9931
      61 -52.7101      62 -52.6993      63 -52.9336      64 -52.9250      65 -18.1089
      66 -18.5839      67 -17.8689      68 -18.2175      69 -18.2401      70 -18.3840
      71 -19.0770      72 -18.4155      73 -18.1166      74 -18.0305      75 -18.2758
      76 -18.1683      77 -17.9034      78 -17.9378      79 -18.3063      80 -18.2938
      81 -18.1630      82 -18.0600      83 -18.2889      84-111.8203      85-112.4914
      86-111.9210      87-111.8987      88-111.9477      89-112.0804      90-112.0453
```

H9, 5.3 Å away, lies 3.4 V from the far atoms' median. So the alignment leaves out H9. H35, 2.6 Å away, lies 3.1 V from the far atoms' median. So the alignment leaves out Rb77.

The point-charge model gives +0.168 eV for the images. Beyond 4.64 Å the 67 remaining far atoms' potentials differ from the model's by +0.142 V, with a scatter of 0.163 V. So E_corr = 0.168 − (+1)(0.142) = +0.026 eV.

E_defect − E_perfect = −708.6826 − (−718.9860) = 10.303 eV.

With the second sampling of k the same atoms gave this.

```
   1 F= -.70869591E+03 E0= -.70869591E+03  d E =-.137634E-32
```

There the difference is −708.6959 − (−718.9841) = 10.288 eV. The error bar is √(0.015² + 0.163² + 0.003²), which is rounded to 0.17 eV.

Against the pure elements, with E_F = 0, E_f = 10.303 + (0.026) − (−13.635) + (−24.336) + (+1)(−0.553) = −0.92 ± 0.17 eV. It becomes −0.92 − (−0.49) + (−0.21) = −0.65 eV when fixed by the rival phases.

Another start ended at nearly the same energy, in 64 min of wall time on 16 CPU cores.

```
1 F= -.70868817E+03 E0= -.70868817E+03  d E =-.271135E-22  mag=     0.0000
```

##### Charge 0

VASP printed this energy after each step of the relaxation, in eV, and then these last iterations.

```
   1 F= -.70625058E+03 E0= -.70624845E+03  d E =-.424855E-02  mag=     1.0007
   1 F= -.70638034E+03 E0= -.70638034E+03  d E =-.706380E+03  mag=     1.0000
   2 F= -.70653720E+03 E0= -.70653720E+03  d E =-.706537E+03  mag=     1.0000
   3 F= -.70672528E+03 E0= -.70672528E+03  d E =-.706725E+03  mag=     1.0000
   4 F= -.70661424E+03 E0= -.70661424E+03  d E =-.706614E+03  mag=     1.0000
   5 F= -.70682574E+03 E0= -.70682574E+03  d E =-.706826E+03  mag=     1.0000
   6 F= -.70678428E+03 E0= -.70678428E+03  d E =-.706784E+03  mag=     1.0000
   7 F= -.70685981E+03 E0= -.70685981E+03  d E =-.706860E+03  mag=     1.0000
   8 F= -.70688583E+03 E0= -.70688583E+03  d E =-.706886E+03  mag=     1.0000
   9 F= -.70688489E+03 E0= -.70688489E+03  d E =-.706885E+03  mag=     1.0000
  10 F= -.70690882E+03 E0= -.70690882E+03  d E =-.706909E+03  mag=     1.0000
  11 F= -.70691181E+03 E0= -.70691181E+03  d E =-.706912E+03  mag=     1.0000
  12 F= -.70692599E+03 E0= -.70692599E+03  d E =-.706926E+03  mag=     1.0000
  13 F= -.70692957E+03 E0= -.70692957E+03  d E =-.706930E+03  mag=     1.0000
  14 F= -.70694062E+03 E0= -.70694062E+03  d E =-.706941E+03  mag=     1.0000
  15 F= -.70694120E+03 E0= -.70694120E+03  d E =-.706941E+03  mag=     1.0000
  16 F= -.70695263E+03 E0= -.70695263E+03  d E =-.706953E+03  mag=     1.0000
  17 F= -.70695390E+03 E0= -.70695390E+03  d E =-.706954E+03  mag=     1.0000
  18 F= -.70696491E+03 E0= -.70696491E+03  d E =-.706965E+03  mag=     1.0000
  19 F= -.70696826E+03 E0= -.70696826E+03  d E =-.706968E+03  mag=     1.0000
  20 F= -.70697906E+03 E0= -.70697906E+03  d E =-.706979E+03  mag=     1.0000
  21 F= -.70698218E+03 E0= -.70698218E+03  d E =-.706982E+03  mag=     1.0000
  22 F= -.70699163E+03 E0= -.70699163E+03  d E =-.706992E+03  mag=     1.0000
  23 F= -.70699538E+03 E0= -.70699538E+03  d E =-.706995E+03  mag=     1.0000
  24 F= -.70700279E+03 E0= -.70700279E+03  d E =-.707003E+03  mag=     1.0000
  25 F= -.70700521E+03 E0= -.70700521E+03  d E =-.707005E+03  mag=     1.0000
  26 F= -.70701292E+03 E0= -.70701292E+03  d E =-.707013E+03  mag=     1.0000
  27 F= -.70701878E+03 E0= -.70701878E+03  d E =-.707019E+03  mag=     1.0000
  28 F= -.70703013E+03 E0= -.70703013E+03  d E =-.707030E+03  mag=     1.0000
  29 F= -.70704845E+03 E0= -.70704845E+03  d E =-.707048E+03  mag=     1.0000
  30 F= -.70706206E+03 E0= -.70706206E+03  d E =-.707062E+03  mag=     1.0000
  31 F= -.70707883E+03 E0= -.70707883E+03  d E =-.707079E+03  mag=     1.0000
  32 F= -.70707794E+03 E0= -.70707794E+03  d E =-.707078E+03  mag=     1.0000
  33 F= -.70703436E+03 E0= -.70703436E+03  d E =-.707034E+03  mag=     1.0000
  34 F= -.70711189E+03 E0= -.70711189E+03  d E =-.707112E+03  mag=     1.0000
  35 F= -.70711293E+03 E0= -.70711293E+03  d E =-.707113E+03  mag=     1.0000
  36 F= -.70713095E+03 E0= -.70713095E+03  d E =-.707131E+03  mag=     1.0000
  37 F= -.70713599E+03 E0= -.70713599E+03  d E =-.707136E+03  mag=     1.0000
  38 F= -.70714833E+03 E0= -.70714833E+03  d E =-.707148E+03  mag=     1.0000
  39 F= -.70715664E+03 E0= -.70715664E+03  d E =-.707157E+03  mag=     1.0000
  40 F= -.70716732E+03 E0= -.70716732E+03  d E =-.707167E+03  mag=     1.0000
  41 F= -.70717431E+03 E0= -.70717431E+03  d E =-.707174E+03  mag=     1.0000
  42 F= -.70718349E+03 E0= -.70718349E+03  d E =-.707183E+03  mag=     1.0000
  43 F= -.70718732E+03 E0= -.70718732E+03  d E =-.707187E+03  mag=     1.0000
  44 F= -.70718489E+03 E0= -.70718489E+03  d E =-.707185E+03  mag=     1.0000
  45 F= -.70719356E+03 E0= -.70719356E+03  d E =-.707194E+03  mag=     1.0000
  46 F= -.70720112E+03 E0= -.70720112E+03  d E =-.707201E+03  mag=     1.0000
  47 F= -.70721001E+03 E0= -.70721001E+03  d E =-.707210E+03  mag=     1.0000
  48 F= -.70722116E+03 E0= -.70722116E+03  d E =-.707221E+03  mag=     1.0000
  49 F= -.70723954E+03 E0= -.70723954E+03  d E =-.707240E+03  mag=     1.0000
  50 F= -.70724566E+03 E0= -.70724566E+03  d E =-.707246E+03  mag=     1.0000
  51 F= -.70724954E+03 E0= -.70724954E+03  d E =-.707250E+03  mag=     1.0000
  52 F= -.70725545E+03 E0= -.70725545E+03  d E =-.707255E+03  mag=     1.0000
  53 F= -.70725318E+03 E0= -.70725318E+03  d E =-.707253E+03  mag=     1.0000
  54 F= -.70725923E+03 E0= -.70725923E+03  d E =-.707259E+03  mag=     1.0000
  55 F= -.70726027E+03 E0= -.70726027E+03  d E =-.707260E+03  mag=     1.0000
  56 F= -.70726577E+03 E0= -.70726577E+03  d E =-.707266E+03  mag=     1.0000
  57 F= -.70726688E+03 E0= -.70726688E+03  d E =-.707267E+03  mag=     1.0000
  58 F= -.70727255E+03 E0= -.70727255E+03  d E =-.707273E+03  mag=     1.0000
  59 F= -.70728395E+03 E0= -.70728395E+03  d E =-.707284E+03  mag=     1.0000
   1 F= -.70728398E+03 E0= -.70728398E+03  d E =-.435072E-24  mag=     1.0000

       N       E                     dE             d eps       ncg     rms          rms(c)
DAV:   1    -0.707284004404E+03   -0.70728E+03   -0.36684E-04   660   0.106E-01    0.144E-02
DAV:   2    -0.707284013094E+03   -0.86904E-05   -0.19801E-04   585   0.313E-02    0.139E-02
DAV:   3    -0.707284008957E+03    0.41375E-05   -0.13176E-05   510   0.106E-02    0.120E-02
DAV:   4    -0.707283984440E+03    0.24517E-04   -0.24106E-05   540   0.272E-02
   1 F= -.70728398E+03 E0= -.70728398E+03  d E =-.435072E-24  mag=     1.0000

  free  energy   TOTEN  =      -707.28398444 eV
  energy  without entropy=     -707.28398444  energy(sigma->0) =     -707.28398444
```

It has 1 hole more than the nominal charges would give. It started from PET-MAD's structure, with the bonds round one or two ions bent to hold the extra charge, slightly shaken. In 61 steps F fell by 1.03 eV, E0 ended at −707.2840 eV, and the largest force ended at 0.071 eV/Å. The relaxation hadn't ended, with about 0.06 eV still to gain, so the energy is an upper bound. The cell's moment is 1.00 μB. The relaxation and the second sampling of k took 34 min of wall time on 60 CPU cores.

Its atoms are H 1 to 54, Ca 55 to 64, Rb 65 to 83 and Sn 84 to 90. These are the relaxed atoms nearest to the defect, and any others that moved far or hold much spin, with the moments that VASP found in their spheres.

| Atom | From the defect (Å) | Offset x, y, z (Å) | Moved (Å) | Moment (μB) |
|---|---|---|---|---|
| Rb83 (the defect's) | 0.00 | 0.00 0.00 0.00 | 0.80 | 0.01 |
| H35 | 2.59 | 0.25 0.11 −2.57 | 0.50 | 0.00 |
| H29 | 2.63 | 2.56 0.52 −0.29 | 0.71 | 0.00 |
| H34 | 3.29 | 1.56 0.12 2.90 | 0.58 | 0.00 |
| Sn89 | 3.41 | −0.14 0.42 3.38 | 0.60 | 0.00 |
| Sn85 | 3.59 | 0.17 −3.18 −1.65 | 0.59 | 0.07 |
| Sn90 | 3.82 | 0.22 3.09 2.24 | 0.47 | 0.00 |
| H2 | 3.84 | −3.81 −0.02 −0.45 | 0.19 | 0.00 |
| Rb67 | 3.95 | −2.47 −0.09 −3.07 | 0.19 | 0.01 |
| Rb75 | 3.95 | 0.45 2.98 −2.56 | 0.45 | 0.01 |
| Rb79 | 3.99 | −2.94 2.62 0.60 | 0.37 | 0.00 |
| Rb80 | 4.07 | 3.51 −1.65 1.23 | 0.12 | 0.03 |
| H36 | 4.09 | −2.40 2.56 −2.11 | 0.25 | 0.00 |
| Rb71 | 4.17 | −3.26 −2.07 1.57 | 0.86 | 0.02 |
| Rb76 | 4.23 | 3.07 −0.33 −2.88 | 0.51 | 0.01 |
| H12 | 4.42 | 1.41 −2.92 −3.00 | 0.46 | 0.02 |
| Rb70 | 4.57 | 3.58 2.74 0.76 | 0.37 | 0.01 |
| H4 | 4.65 | −1.02 −3.20 −3.21 | 0.92 | 0.03 |
| H46 | 4.65 | −0.34 −2.70 3.77 | 0.39 | 0.00 |
| H54 | 5.10 | 1.57 3.52 3.34 | 0.52 | 0.00 |
| H49 | 5.14 | 0.33 0.90 5.05 | 0.43 | 0.00 |
| H32 | 5.21 | −1.00 3.93 3.26 | 0.34 | 0.00 |
| H33 | 5.29 | −0.22 −3.39 4.05 | 0.42 | 0.00 |
| H9 | 5.38 | 0.26 −5.01 −1.93 | 1.04 | 0.00 |

VASP's levels round the last filled one were these, in eV.

```
 spin component 1
 k-point     1 :       0.2300    0.3530    0.4170
  band No.  band energies     occupation
    188      -1.3979      1.00000
    189      -1.2754      1.00000
    190      -1.2197      1.00000
    191      -1.0261      1.00000
    192      -0.8071      1.00000
    193       1.1424      1.00000
    194       1.6072      0.00000
    195       1.7135      0.00000
    196       1.8386      0.00000
    197       1.9233      0.00000
    198       1.9986      0.00000
    199       2.0328      0.00000
 spin component 2
 k-point     1 :       0.2300    0.3530    0.4170
  band No.  band energies     occupation
    187      -1.7108      1.00000
    188      -1.3846      1.00000
    189      -1.2660      1.00000
    190      -1.2053      1.00000
    191      -1.0194      1.00000
    192      -0.8024      1.00000
    193       1.6414      0.00000
    194       1.7072      0.00000
    195       1.8053      0.00000
    196       1.8899      0.00000
    197       1.9494      0.00000
    198       2.0580      0.00000
```

The mean potential at the atoms differs from the perfect cell's so that +0.065 eV is added to each, and the perfect cell's highest filled level, −0.388 eV, is taken away. The shares are from VASP's projections on the atoms.

| Spin | Band | Level (eV) | Filling | Atoms spanned | Largest shares |
|---|---|---|---|---|---|
| up | 193 | 1.60 | 1.00 | 8.5 | Sn85 29%, H4 9%, Rb80 8% |
| up | 194 | 2.06 | 0.00 | 17.8 | Rb83 12%, Sn84 11%, Rb71 10% |
| down | 192 | −0.35 | 1.00 | 4.5 | Sn84 33%, Sn88 30%, H36 12% |
| down | 193 | 2.09 | 0.00 | 16 | Sn84 15%, Rb83 11%, Rb71 10% |

E_defect − E_perfect = −707.2840 − (−718.9860) = 11.702 eV.

With the second sampling of k the same atoms gave this.

```
   1 F= -.70728618E+03 E0= -.70728618E+03  d E =-.435587E-12  mag=     1.0000
```

There the difference is −707.2862 − (−718.9841) = 11.698 eV. The error bar is √(0.004² + 0.059²), which is rounded to 0.06 eV.

Against the pure elements, with E_F = 0, E_f = 11.702 − (−13.635) + (−24.336) = 1.00 ± 0.06 eV. It becomes 1.00 − (−0.49) + (−0.21) = 1.28 eV when fixed by the rival phases.

##### Charge −1

VASP printed this energy after each step of the relaxation, in eV, and then these last iterations.

```
   1 F= -.70200172E+03 E0= -.70200172E+03  d E =-.669863E-15
   1 F= -.70436364E+03 E0= -.70436364E+03  d E =-.704364E+03
   2 F= -.70523944E+03 E0= -.70523944E+03  d E =-.705239E+03
   3 F= -.70567178E+03 E0= -.70567178E+03  d E =-.705672E+03
   4 F= -.70576888E+03 E0= -.70576888E+03  d E =-.705769E+03
   5 F= -.70586052E+03 E0= -.70586052E+03  d E =-.705861E+03
   6 F= -.70581112E+03 E0= -.70581112E+03  d E =-.705811E+03
   7 F= -.70596032E+03 E0= -.70596032E+03  d E =-.705960E+03
   8 F= -.70596514E+03 E0= -.70596514E+03  d E =-.705965E+03
   9 F= -.70600437E+03 E0= -.70600437E+03  d E =-.706004E+03
  10 F= -.70599948E+03 E0= -.70599948E+03  d E =-.705999E+03
  11 F= -.70602958E+03 E0= -.70602958E+03  d E =-.706030E+03
  12 F= -.70602847E+03 E0= -.70602847E+03  d E =-.706028E+03
  13 F= -.70605420E+03 E0= -.70605420E+03  d E =-.706054E+03
  14 F= -.70604610E+03 E0= -.70604610E+03  d E =-.706046E+03
  15 F= -.70606957E+03 E0= -.70606957E+03  d E =-.706070E+03
  16 F= -.70606555E+03 E0= -.70606555E+03  d E =-.706066E+03
  17 F= -.70608452E+03 E0= -.70608452E+03  d E =-.706085E+03
  18 F= -.70607694E+03 E0= -.70607694E+03  d E =-.706077E+03
  19 F= -.70609836E+03 E0= -.70609836E+03  d E =-.706098E+03
  20 F= -.70609502E+03 E0= -.70609502E+03  d E =-.706095E+03
  21 F= -.70611327E+03 E0= -.70611327E+03  d E =-.706113E+03
  22 F= -.70611082E+03 E0= -.70611082E+03  d E =-.706111E+03
  23 F= -.70613463E+03 E0= -.70613463E+03  d E =-.706135E+03
  24 F= -.70613535E+03 E0= -.70613535E+03  d E =-.706135E+03
  25 F= -.70615923E+03 E0= -.70615923E+03  d E =-.706159E+03
  26 F= -.70615728E+03 E0= -.70615728E+03  d E =-.706157E+03
  27 F= -.70617372E+03 E0= -.70617372E+03  d E =-.706174E+03
  28 F= -.70618581E+03 E0= -.70618581E+03  d E =-.706186E+03
  29 F= -.70621759E+03 E0= -.70621759E+03  d E =-.706218E+03
  30 F= -.70623687E+03 E0= -.70623687E+03  d E =-.706237E+03
  31 F= -.70627845E+03 E0= -.70627845E+03  d E =-.706278E+03
  32 F= -.70628990E+03 E0= -.70628990E+03  d E =-.706290E+03
  33 F= -.70628493E+03 E0= -.70628493E+03  d E =-.706285E+03
  34 F= -.70634929E+03 E0= -.70634929E+03  d E =-.706349E+03
  35 F= -.70635589E+03 E0= -.70635589E+03  d E =-.706356E+03
  36 F= -.70641230E+03 E0= -.70641230E+03  d E =-.706412E+03
  37 F= -.70642497E+03 E0= -.70642497E+03  d E =-.706425E+03
  38 F= -.70645944E+03 E0= -.70645944E+03  d E =-.706459E+03
  39 F= -.70646043E+03 E0= -.70646043E+03  d E =-.706460E+03
  40 F= -.70649563E+03 E0= -.70649563E+03  d E =-.706496E+03
  41 F= -.70648615E+03 E0= -.70648615E+03  d E =-.706486E+03
  42 F= -.70651996E+03 E0= -.70651996E+03  d E =-.706520E+03
  43 F= -.70651594E+03 E0= -.70651594E+03  d E =-.706516E+03
  44 F= -.70655481E+03 E0= -.70655481E+03  d E =-.706555E+03
  45 F= -.70655462E+03 E0= -.70655462E+03  d E =-.706555E+03
  46 F= -.70660893E+03 E0= -.70660893E+03  d E =-.706609E+03
  47 F= -.70662432E+03 E0= -.70662432E+03  d E =-.706624E+03
  48 F= -.70669612E+03 E0= -.70669612E+03  d E =-.706696E+03
  49 F= -.70671445E+03 E0= -.70671445E+03  d E =-.706714E+03
  50 F= -.70678077E+03 E0= -.70678077E+03  d E =-.706781E+03
  51 F= -.70678519E+03 E0= -.70678519E+03  d E =-.706785E+03
  52 F= -.70683070E+03 E0= -.70683070E+03  d E =-.706831E+03
  53 F= -.70685244E+03 E0= -.70685244E+03  d E =-.706852E+03
  54 F= -.70697174E+03 E0= -.70697174E+03  d E =-.706972E+03
  55 F= -.70698358E+03 E0= -.70698358E+03  d E =-.706984E+03
  56 F= -.70706022E+03 E0= -.70706022E+03  d E =-.707060E+03
  57 F= -.70707149E+03 E0= -.70707149E+03  d E =-.707071E+03
  58 F= -.70713472E+03 E0= -.70713472E+03  d E =-.707135E+03
  59 F= -.70715469E+03 E0= -.70715469E+03  d E =-.707155E+03
   1 F= -.70715468E+03 E0= -.70715468E+03  d E =-.763420E-15

       N       E                     dE             d eps       ncg     rms          rms(c)
DAV:   1    -0.707154678199E+03   -0.70715E+03   -0.10500E-04   256   0.611E-02    0.623E-03
DAV:   2    -0.707154682382E+03   -0.41834E-05   -0.10281E-04   232   0.255E-02    0.930E-03
DAV:   3    -0.707154682961E+03   -0.57905E-06   -0.13441E-05   232   0.961E-03    0.918E-03
DAV:   4    -0.707154683870E+03   -0.90848E-06   -0.46216E-06   232   0.579E-03
   1 F= -.70715468E+03 E0= -.70715468E+03  d E =-.763420E-15

  free  energy   TOTEN  =      -707.15468387 eV
  energy  without entropy=     -707.15468387  energy(sigma->0) =     -707.15468387
```

At this charge every ion could keep its nominal one. It started from the perfect crystal's positions, slightly shaken. In 61 steps F fell by 5.15 eV, E0 ended at −707.1547 eV, and the largest force ended at 0.155 eV/Å. The relaxation hadn't ended, with about 0.15 eV still to gain, so the energy is an upper bound. Its electrons are even in number, and this run had no unpaired spins. The relaxation and the second sampling of k took 41 min of wall time on 16 CPU cores.

Its atoms are H 1 to 54, Ca 55 to 64, Rb 65 to 83 and Sn 84 to 90. These are the relaxed atoms nearest to the defect, and any others that moved far.

| Atom | From the defect (Å) | Offset x, y, z (Å) | Moved (Å) |
|---|---|---|---|
| Rb83 (the defect's) | 0.00 | 0.00 0.00 0.00 | 1.16 |
| H12 | 2.62 | 0.74 −1.98 −1.55 | 2.24 |
| H29 | 2.62 | 2.51 −0.51 0.54 | 0.61 |
| H36 | 2.98 | −2.15 1.65 −1.22 | 0.31 |
| Rb75 | 3.48 | 0.86 2.88 −1.75 | 0.62 |
| H2 | 3.49 | −3.36 −0.90 0.24 | 0.34 |
| H35 | 3.51 | −0.22 0.65 −3.44 | 2.35 |
| Rb67 | 3.54 | −2.08 −1.24 −2.58 | 0.39 |
| Rb79 | 3.65 | −2.76 1.84 1.52 | 0.70 |
| Sn90 | 3.73 | 0.57 2.12 3.01 | 0.30 |
| Sn85 | 3.77 | 0.63 −3.63 −0.79 | 0.48 |
| Sn89 | 3.78 | 0.30 −0.72 3.70 | 0.26 |
| Rb76 | 4.17 | 3.55 −0.83 −2.01 | 0.38 |
| H9 | 4.33 | 3.62 1.86 −1.49 | 0.27 |
| H34 | 4.34 | 2.05 −0.98 3.69 | 0.50 |
| Rb70 | 4.39 | 3.82 1.78 1.23 | 0.44 |
| H4 | 4.66 | −0.28 −4.04 −2.32 | 0.82 |
| Rb80 | 4.75 | 3.46 −2.69 1.84 | 0.35 |
| H8 | 5.17 | −4.81 −0.41 −1.85 | 0.38 |
| Rb77 | 5.17 | 1.34 −2.62 −4.25 | 0.72 |
| Sn84 | 5.20 | −5.15 −0.74 −0.08 | 0.42 |
| H54 | 5.22 | 1.85 2.52 4.19 | 0.37 |
| Rb78 | 5.23 | −2.00 2.80 −3.94 | 0.34 |
| H49 | 5.52 | 0.38 −0.49 5.48 | 0.44 |

VASP's levels round the last filled one were these, in eV.

```
 k-point     1 :       0.2300    0.3530    0.4170
  band No.  band energies     occupation
    188      -1.4336      2.00000
    189      -1.2690      2.00000
    190      -1.2131      2.00000
    191      -1.0119      2.00000
    192      -0.8375      2.00000
    193       0.0287      2.00000
    194       1.6990      0.00000
    195       1.7625      0.00000
    196       1.8665      0.00000
    197       1.9241      0.00000
    198       1.9977      0.00000
    199       2.0611      0.00000
```

The mean potential at the atoms differs from the perfect cell's so that +0.056 eV is added to each, and the perfect cell's highest filled level, −0.388 eV, is taken away. The shares are from VASP's projections on the atoms.

| Band | Level (eV) | Filling | Atoms spanned | Largest shares |
|---|---|---|---|---|
| 193 | 0.47 | 1.00 | 2.6 | Sn85 61%, Rb66 6%, Rb71 6% |
| 194 | 2.14 | 0.00 | 17.6 | Sn88 16%, Sn84 8%, Rb79 7% |

VASP's potentials at the atoms were these, in eV.

```
       1 -40.9655       2 -38.5644       3 -35.8516       4 -38.0593       5 -38.5807
       6 -40.4044       7 -38.5179       8 -38.3134       9 -35.4057      10 -36.6758
      11 -36.2145      12 -38.0074      13 -36.8419      14 -40.9372      15 -36.7273
      16 -36.2913      17 -36.6534      18 -36.0153      19 -40.4444      20 -36.6015
      21 -36.5788      22 -38.1375      23 -36.4538      24 -36.7670      25 -36.2679
      26 -36.6840      27 -38.5137      28 -40.4623      29 -35.2468      30 -35.7739
      31 -38.7034      32 -38.6859      33 -40.4095      34 -38.6153      35 -35.6438
      36 -35.4333      37 -36.6492      38 -36.1352      39 -38.7760      40 -36.2077
      41 -40.4208      42 -36.5897      43 -36.5251      44 -35.9328      45 -35.9564
      46 -40.4133      47 -36.4561      48 -36.5439      49 -38.5188      50 -36.2761
      51 -36.3393      52 -36.2933      53 -36.5237      54 -38.7584      55 -52.9027
      56 -52.5780      57 -52.8581      58 -53.0320      59 -53.1961      60 -52.8567
      61 -52.8335      62 -52.9033      63 -52.9717      64 -52.8023      65 -18.1686
      66 -18.7013      67 -18.3258      68 -18.2050      69 -17.8722      70 -18.0691
      71 -18.7509      72 -18.2506      73 -18.3825      74 -18.2814      75 -18.4827
      76 -18.0785      77 -17.9620      78 -18.3755      79 -18.7439      80 -18.3646
      81 -18.3754      82 -18.1166      83 -18.5050      84-111.9755      85-111.2314
      86-111.9395      87-111.9289      88-112.1853      89-112.0724      90-112.0907
```

H29, 2.6 Å away, lies 2.9 V from the far atoms' median. So the alignment leaves out Rb80. H35, 3.5 Å away, lies 2.4 V from the far atoms' median. So the alignment leaves out H38, Ca62 and Rb78.

The point-charge model gives +0.168 eV for the images. Beyond 4.64 Å the 69 remaining far atoms' potentials differ from the model's by +0.021 V, with a scatter of 0.258 V. So E_corr = 0.168 − (−1)(0.021) = +0.189 eV.

E_defect − E_perfect = −707.1547 − (−718.9860) = 11.831 eV.

With the second sampling of k the same atoms gave this.

```
   1 F= -.70715340E+03 E0= -.70715340E+03  d E =-.249665E-12
```

There the difference is −707.1534 − (−718.9841) = 11.831 eV. The error bar is √(0.001² + 0.258² + 0.148²), which is rounded to 0.30 eV.

Against the pure elements, with E_F = 0, E_f = 11.831 + (0.189) − (−13.635) + (−24.336) + (−1)(−0.553) = 1.87 ± 0.30 eV. It becomes 1.87 − (−0.49) + (−0.21) = 2.15 eV when fixed by the rival phases.

##### Its transition levels

Its lowest states cross where E_F = (1.87 − (−0.92))/2 = 1.40 eV, from +1 to −1.

#### The Ca vacancy, on site Ca1

##### Charge 0, started with one Sn oxidised by two

VASP printed this energy after each step of the relaxation, in eV, and then these last iterations.

```
   1 F= -.70707833E+03 E0= -.70707833E+03  d E =-.208065E-06
   1 F= -.70720757E+03 E0= -.70720757E+03  d E =-.707208E+03
   2 F= -.70746753E+03 E0= -.70746753E+03  d E =-.707468E+03
   3 F= -.70755142E+03 E0= -.70755142E+03  d E =-.707551E+03
   4 F= -.70771653E+03 E0= -.70771653E+03  d E =-.707717E+03
   5 F= -.70773462E+03 E0= -.70773462E+03  d E =-.707735E+03
   6 F= -.70772443E+03 E0= -.70772443E+03  d E =-.707724E+03
   7 F= -.70745878E+03 E0= -.70745878E+03  d E =-.707459E+03
   8 F= -.70776737E+03 E0= -.70776737E+03  d E =-.707767E+03
   9 F= -.70776158E+03 E0= -.70776158E+03  d E =-.707762E+03
  10 F= -.70784053E+03 E0= -.70784053E+03  d E =-.707841E+03
  11 F= -.70778621E+03 E0= -.70778621E+03  d E =-.707786E+03
  12 F= -.70787386E+03 E0= -.70787386E+03  d E =-.707874E+03
  13 F= -.70788281E+03 E0= -.70788281E+03  d E =-.707883E+03
  14 F= -.70786640E+03 E0= -.70786640E+03  d E =-.707866E+03
  15 F= -.70789270E+03 E0= -.70789270E+03  d E =-.707893E+03
  16 F= -.70771150E+03 E0= -.70771150E+03  d E =-.707712E+03
  17 F= -.70790215E+03 E0= -.70790215E+03  d E =-.707902E+03
  18 F= -.70790868E+03 E0= -.70790868E+03  d E =-.707909E+03
  19 F= -.70790912E+03 E0= -.70790912E+03  d E =-.707909E+03
  20 F= -.70792964E+03 E0= -.70792964E+03  d E =-.707930E+03
  21 F= -.70793219E+03 E0= -.70793219E+03  d E =-.707932E+03
  22 F= -.70794781E+03 E0= -.70794781E+03  d E =-.707948E+03
  23 F= -.70794524E+03 E0= -.70794524E+03  d E =-.707945E+03
  24 F= -.70796109E+03 E0= -.70796109E+03  d E =-.707961E+03
  25 F= -.70792707E+03 E0= -.70792707E+03  d E =-.707927E+03
  26 F= -.70797466E+03 E0= -.70797466E+03  d E =-.707975E+03
  27 F= -.70798014E+03 E0= -.70798014E+03  d E =-.707980E+03
  28 F= -.70797758E+03 E0= -.70797758E+03  d E =-.707978E+03
  29 F= -.70796006E+03 E0= -.70796006E+03  d E =-.707960E+03
  30 F= -.70799161E+03 E0= -.70799161E+03  d E =-.707992E+03
  31 F= -.70798335E+03 E0= -.70798335E+03  d E =-.707983E+03
  32 F= -.70799675E+03 E0= -.70799675E+03  d E =-.707997E+03
  33 F= -.70798831E+03 E0= -.70798831E+03  d E =-.707988E+03
  34 F= -.70800281E+03 E0= -.70800281E+03  d E =-.708003E+03
  35 F= -.70797091E+03 E0= -.70797091E+03  d E =-.707971E+03
  36 F= -.70801382E+03 E0= -.70801382E+03  d E =-.708014E+03
  37 F= -.70800981E+03 E0= -.70800981E+03  d E =-.708010E+03
  38 F= -.70801738E+03 E0= -.70801738E+03  d E =-.708017E+03
  39 F= -.70800255E+03 E0= -.70800255E+03  d E =-.708003E+03
  40 F= -.70802497E+03 E0= -.70802497E+03  d E =-.708025E+03
  41 F= -.70798369E+03 E0= -.70798369E+03  d E =-.707984E+03
  42 F= -.70802779E+03 E0= -.70802779E+03  d E =-.708028E+03
  43 F= -.70802890E+03 E0= -.70802890E+03  d E =-.708029E+03
  44 F= -.70803003E+03 E0= -.70803003E+03  d E =-.708030E+03
  45 F= -.70803878E+03 E0= -.70803878E+03  d E =-.708039E+03
  46 F= -.70802057E+03 E0= -.70802057E+03  d E =-.708021E+03
  47 F= -.70803976E+03 E0= -.70803976E+03  d E =-.708040E+03
  48 F= -.70794500E+03 E0= -.70794500E+03  d E =-.707945E+03
  49 F= -.70804623E+03 E0= -.70804623E+03  d E =-.708046E+03
  50 F= -.70804562E+03 E0= -.70804562E+03  d E =-.708046E+03
  51 F= -.70803623E+03 E0= -.70803623E+03  d E =-.708036E+03
  52 F= -.70805372E+03 E0= -.70805372E+03  d E =-.708054E+03
  53 F= -.70800205E+03 E0= -.70800205E+03  d E =-.708002E+03
  54 F= -.70805495E+03 E0= -.70805495E+03  d E =-.708055E+03
  55 F= -.70805928E+03 E0= -.70805928E+03  d E =-.708059E+03
  56 F= -.70805634E+03 E0= -.70805634E+03  d E =-.708056E+03
  57 F= -.70806402E+03 E0= -.70806402E+03  d E =-.708064E+03
  58 F= -.70807041E+03 E0= -.70807041E+03  d E =-.708070E+03
  59 F= -.70802667E+03 E0= -.70802667E+03  d E =-.708027E+03
   1 F= -.70807149E+03 E0= -.70807149E+03  d E =-.779067E-47

       N       E                     dE             d eps       ncg     rms          rms(c)
DAV:   1    -0.708071475543E+03   -0.70807E+03   -0.28764E-04   232   0.454E-02    0.728E-03
DAV:   2    -0.708071484246E+03   -0.87028E-05   -0.90890E-05   232   0.247E-02    0.100E-02
DAV:   3    -0.708071488489E+03   -0.42430E-05   -0.43454E-05   216   0.172E-02
   1 F= -.70807149E+03 E0= -.70807149E+03  d E =-.779067E-47

  free  energy   TOTEN  =      -708.07148849 eV
  energy  without entropy=     -708.07148849  energy(sigma->0) =     -708.07148849
```

It has 2 holes more than the nominal charges would give. It started from the atoms of charge −1, with that cation's neighbours drawn in. In 61 steps F fell by 0.99 eV, E0 ended at −708.0715 eV, and the largest force ended at 0.159 eV/Å. Its electrons are even in number, and this run had no unpaired spins. The relaxation and the second sampling of k took 61 min of wall time on 16 CPU cores.

Its atoms are H 1 to 54, Ca 55 to 63, Rb 64 to 81 and Sn 82 to 89. These are the relaxed atoms nearest to the defect, and any others that moved far.

| Atom | From the defect (Å) | Offset x, y, z (Å) | Moved (Å) |
|---|---|---|---|
| H51 | 2.20 | 1.69 −1.39 −0.23 | 0.21 |
| H10 | 2.27 | 1.17 1.56 1.16 | 0.24 |
| H25 | 2.49 | −1.38 −1.94 −0.72 | 0.24 |
| H48 | 2.81 | −0.56 −2.04 1.85 | 0.53 |
| Rb80 | 2.95 | −2.13 1.09 −1.73 | 0.79 |
| Rb81 | 3.21 | 0.62 −1.28 −2.88 | 0.86 |
| H30 | 3.23 | 0.39 1.71 −2.71 | 1.05 |
| Rb67 | 3.29 | 0.20 0.06 3.28 | 0.62 |
| Ca63 | 3.30 | 0.29 −3.28 0.16 | 0.29 |
| H13 | 3.38 | −1.64 2.89 0.65 | 0.29 |
| H26 | 3.43 | −3.38 0.27 0.53 | 1.25 |
| Ca58 | 3.50 | −2.76 −1.78 1.20 | 0.19 |
| Rb71 | 3.57 | 2.88 1.53 −1.44 | 0.91 |
| Ca57 | 3.94 | 0.20 3.42 1.94 | 0.17 |
| H53 | 4.27 | 4.18 0.34 0.81 | 0.50 |
| H22 | 4.70 | −2.06 −0.73 −4.16 | 2.07 |
| H24 | 4.79 | −4.37 −1.82 −0.73 | 0.45 |
| H6 | 5.12 | −0.06 2.56 −4.43 | 0.49 |
| Rb64 | 5.20 | 0.48 4.63 −2.30 | 0.76 |
| H54 | 5.29 | 3.63 0.27 −3.84 | 1.08 |
| H32 | 5.45 | 1.47 0.26 −5.24 | 0.46 |
| H14 | 5.54 | 2.27 2.90 −4.14 | 0.37 |
| Ca55 | 5.62 | −5.62 −0.09 0.06 | 0.33 |
| H37 | 5.73 | −5.28 1.56 1.58 | 0.45 |

VASP's levels round the last filled one were these, in eV.

```
 k-point     1 :       0.2300    0.3530    0.4170
  band No.  band energies     occupation
    186      -1.2920      2.00000
    187      -1.1673      2.00000
    188      -1.0852      2.00000
    189      -1.0767      2.00000
    190      -0.9526      2.00000
    191      -0.8477      2.00000
    192       0.8706      0.00000
    193       1.3642      0.00000
    194       1.4636      0.00000
    195       1.6629      0.00000
    196       1.8354      0.00000
    197       1.9265      0.00000
```

The mean potential at the atoms differs from the perfect cell's so that +0.058 eV is added to each, and the perfect cell's highest filled level, −0.388 eV, is taken away. The shares are from VASP's projections on the atoms.

| Band | Level (eV) | Filling | Atoms spanned | Largest shares |
|---|---|---|---|---|
| 191 | −0.40 | 1.00 | 3.3 | H30 53%, Rb80 8%, Rb71 7% |
| 192 | 1.32 | 0.00 | 5.1 | Sn82 36%, Sn87 21%, Sn85 10% |
| 193 | 1.81 | 0.00 | 18.7 | Sn82 13%, Rb70 8%, Sn86 7% |
| 194 | 1.91 | 0.00 | 13 | Sn82 21%, Sn87 11%, Rb70 7% |
| 195 | 2.11 | 0.00 | 15.2 | Sn87 18%, Sn82 10%, Rb65 6% |

E_defect − E_perfect = −708.0715 − (−718.9860) = 10.915 eV.

With the second sampling of k the same atoms gave this.

```
   1 F= -.70808855E+03 E0= -.70808855E+03  d E =-.253626E-25
```

There the difference is −708.0886 − (−718.9841) = 10.896 eV. The error bar is √(0.019² + 0.034²), which is rounded to 0.04 eV.

Against the pure elements, with E_F = 0, E_f = 10.915 + (−6.751) = 4.16 ± 0.04 eV. It becomes 4.16 + (−2.03) = 2.14 eV when fixed by the rival phases.

##### Charge 0, another start

VASP printed this energy after each step of the relaxation, in eV, and then these last iterations.

```
   1 F= -.70581124E+03 E0= -.70580963E+03  d E =-.322401E-02  mag=     2.0039
   1 F= -.70508709E+03 E0= -.70508139E+03  d E =-.705087E+03  mag=    -0.0112
   2 F= -.70624128E+03 E0= -.70623620E+03  d E =-.706241E+03  mag=    -0.6429
   1 F= -.70607658E+03 E0= -.70607658E+03  d E =-.873552E-05  mag=    -0.0001
   1 F= -.70644778E+03 E0= -.70644538E+03  d E =-.480978E-02  mag=    -0.2043
   1 F= -.70666772E+03 E0= -.70666772E+03  d E =-.166422E-08  mag=    -0.0000
   1 F= -.70687439E+03 E0= -.70687439E+03  d E =-.197369E-11  mag=     0.0000
   1 F= -.70705141E+03 E0= -.70705141E+03  d E =-.139335E-13  mag=     0.0000
   1 F= -.70709784E+03 E0= -.70709784E+03  d E =-.128799E-60  mag=     0.0000
   1 F= -.70728520E+03 E0= -.70728520E+03  d E =-.565226E-28  mag=     0.0000
   1 F= -.70733815E+03 E0= -.70733815E+03  d E =-.418520E-48  mag=     0.0000
   1 F= -.70745395E+03 E0= -.70745395E+03  d E =-.442035E-36  mag=     0.0001
   1 F= -.70752570E+03 E0= -.70752570E+03  d E =-.336326E-13  mag=    -0.0000
   1 F= -.70753598E+03 E0= -.70753598E+03  d E =-.301607E-45  mag=    -0.0000
   1 F= -.70756551E+03 E0= -.70756551E+03  d E =-.103460E-48  mag=    -0.0000
   1 F= -.70757808E+03 E0= -.70757808E+03  d E =-.357006E-40  mag=    -0.0000
   1 F= -.70759208E+03 E0= -.70759208E+03  d E =-.108238E-49  mag=    -0.0000
   1 F= -.70760470E+03 E0= -.70760470E+03  d E =-.126764E-11  mag=    -0.0000
   1 F= -.70761639E+03 E0= -.70761639E+03  d E =-.275550E-42  mag=     0.0000
   1 F= -.70762689E+03 E0= -.70762689E+03  d E =-.741850E-46  mag=    -0.0000
   1 F= -.70763644E+03 E0= -.70763644E+03  d E =-.249076E-14  mag=     0.0000
   1 F= -.70764372E+03 E0= -.70764372E+03  d E =-.237658E-50  mag=     0.0000
   1 F= -.70765508E+03 E0= -.70765508E+03  d E =-.287227E-47  mag=     0.0000
   1 F= -.70766713E+03 E0= -.70766713E+03  d E =-.506507E-16  mag=    -0.0000
   1 F= -.70768747E+03 E0= -.70768747E+03  d E =-.544734E-11  mag=    -0.0000
   1 F= -.70769569E+03 E0= -.70769569E+03  d E =-.884157E-14  mag=     0.0000
   1 F= -.70772006E+03 E0= -.70772006E+03  d E =-.898833E-60  mag=     0.0000
   1 F= -.70774403E+03 E0= -.70774403E+03  d E =-.465555E-13  mag=    -0.0000
   1 F= -.70776336E+03 E0= -.70776336E+03  d E =-.611731E-19  mag=    -0.0000
   1 F= -.70776250E+03 E0= -.70776250E+03  d E =-.238363E-21  mag=    -0.0000
   1 F= -.70776409E+03 E0= -.70776409E+03  d E =-.300424E-11  mag=     0.0000
   1 F= -.70779238E+03 E0= -.70779238E+03  d E =-.523056E-14  mag=     0.0000
   1 F= -.70780046E+03 E0= -.70780046E+03  d E =-.100852E-23  mag=     0.0000
   1 F= -.70780889E+03 E0= -.70780889E+03  d E =-.737444E-17  mag=     0.0000
   1 F= -.70781517E+03 E0= -.70781517E+03  d E =-.156443E-16  mag=     0.0000
   1 F= -.70781910E+03 E0= -.70781910E+03  d E =-.177716E-16  mag=     0.0000
   1 F= -.70782259E+03 E0= -.70782259E+03  d E =-.285154E-24  mag=     0.0000
   1 F= -.70782629E+03 E0= -.70782629E+03  d E =-.367710E-15  mag=     0.0000

       N       E                     dE             d eps       ncg     rms          rms(c)
...
DAV:   2    -0.707924189500E+03    0.45082E+00   -0.13494E+00   900   0.321E+00    0.184E+00
DAV:   3    -0.707821437843E+03    0.10275E+00   -0.77872E-01   915   0.245E+00    0.676E-01
DAV:   4    -0.707827858736E+03   -0.64209E-02   -0.11396E-01   900   0.833E-01    0.417E-01
DAV:   5    -0.707826591824E+03    0.12669E-02   -0.10109E-02   990   0.301E-01    0.942E-02
DAV:   6    -0.707826417472E+03    0.17435E-03   -0.34537E-03   930   0.155E-01    0.518E-02
DAV:   7    -0.707826286314E+03    0.13116E-03   -0.35946E-04   720   0.643E-02
   1 F= -.70782629E+03 E0= -.70782629E+03  d E =-.367710E-15  mag=     0.0000

  free  energy   TOTEN  =      -707.82628631 eV
  energy  without entropy=     -707.82628631  energy(sigma->0) =     -707.82628631
```

It has 2 holes more than the nominal charges would give. It started from PET-MAD's structure, with the bonds round one or two ions bent to hold the extra charge, slightly shaken. In 38 steps F fell by 2.02 eV, E0 ended at −707.8263 eV, and the largest force ended at 0.041 eV/Å. The cell's moment is 0.00 μB. The relaxation and the second sampling of k took 44 min of wall time on 60 CPU cores.

Its atoms are H 1 to 54, Ca 55 to 63, Rb 64 to 81 and Sn 82 to 89. These are the relaxed atoms nearest to the defect, and any others that moved far or hold much spin, with the moments that VASP found in their spheres.

| Atom | From the defect (Å) | Offset x, y, z (Å) | Moved (Å) | Moment (μB) |
|---|---|---|---|---|
| H10 | 2.38 | 1.27 1.63 1.18 | 0.36 | 0.00 |
| H51 | 2.42 | 1.81 −1.53 −0.49 | 0.21 | 0.00 |
| H48 | 2.52 | −0.44 −1.80 1.71 | 0.27 | 0.00 |
| H25 | 2.70 | −1.51 −2.08 −0.82 | 0.42 | 0.00 |
| H30 | 2.99 | 0.35 1.23 −2.70 | 0.79 | 0.00 |
| H13 | 3.04 | −1.44 2.63 0.51 | 0.33 | 0.00 |
| Ca63 | 3.13 | 0.29 −3.11 0.02 | 0.42 | 0.00 |
| Rb80 | 3.18 | −2.29 1.10 −1.91 | 0.54 | 0.00 |
| H26 | 3.38 | −3.34 0.20 0.50 | 1.21 | 0.00 |
| Rb67 | 3.39 | 0.36 0.12 3.36 | 0.57 | 0.00 |
| Ca58 | 3.49 | −2.70 −1.87 1.20 | 0.20 | 0.00 |
| Rb81 | 3.60 | 0.22 −1.55 −3.24 | 0.29 | 0.00 |
| Rb71 | 3.65 | 2.96 0.96 −1.91 | 0.43 | 0.00 |
| Ca62 | 3.84 | 3.41 −1.34 1.13 | 0.44 | 0.00 |
| H53 | 4.33 | 4.23 0.73 0.57 | 0.60 | 0.00 |
| Ca56 | 4.39 | 3.25 2.24 1.92 | 0.38 | 0.00 |
| H23 | 4.42 | 3.25 0.17 2.99 | 0.33 | 0.00 |
| H15 | 4.67 | −1.27 −4.36 1.10 | 0.59 | 0.00 |
| H6 | 4.69 | −0.37 2.44 −3.99 | 0.43 | 0.00 |
| H24 | 4.84 | −4.41 −1.87 −0.65 | 0.45 | 0.00 |
| H40 | 5.05 | 1.27 −4.74 1.21 | 1.24 | 0.00 |
| H47 | 5.08 | 3.64 −3.51 0.48 | 1.08 | 0.00 |
| H52 | 5.10 | 4.82 −1.49 −0.77 | 0.47 | 0.00 |
| H44 | 5.17 | 2.95 −2.80 3.19 | 0.39 | 0.00 |
| Sn82 | 8.09 | −0.06 1.22 8.00 | 0.19 | 0.26 |
| Sn86 | 10.04 | 5.88 1.30 8.02 | 0.15 | −0.26 |

VASP's levels round the last filled one were these, in eV.

```
 spin component 1
 k-point     1 :       0.2300    0.3530    0.4170
  band No.  band energies     occupation
    186      -1.4678      1.00000
    187      -1.2156      1.00000
    188      -1.1184      1.00000
    189      -1.0309      1.00000
    190      -0.7796      1.00000
    191      -0.7082      1.00000
    192       0.1937      0.00000
    193       1.4013      0.00000
    194       1.5727      0.00000
    195       1.7822      0.00000
    196       1.8856      0.00000
    197       1.9188      0.00000
 spin component 2
 k-point     1 :       0.2300    0.3530    0.4170
  band No.  band energies     occupation
    186      -1.4667      1.00000
    187      -1.2156      1.00000
    188      -1.1072      1.00000
    189      -1.0436      1.00000
    190      -0.8291      1.00000
    191      -0.6813      1.00000
    192       0.1985      0.00000
    193       1.3946      0.00000
    194       1.5712      0.00000
    195       1.8044      0.00000
    196       1.8674      0.00000
    197       1.9188      0.00000
```

The mean potential at the atoms differs from the perfect cell's so that +0.058 eV is added to each, and the perfect cell's highest filled level, −0.388 eV, is taken away. The shares are from VASP's projections on the atoms.

| Spin | Band | Level (eV) | Filling | Atoms spanned | Largest shares |
|---|---|---|---|---|---|
| up | 191 | −0.26 | 1.00 | 7.2 | H30 31%, Sn84 11%, Sn85 11% |
| up | 192 | 0.64 | 0.00 | 3.6 | Sn86 47%, Sn83 20%, H9 8% |
| up | 193 | 1.85 | 0.00 | 15.5 | Sn82 13%, Sn86 12%, Rb66 7% |
| up | 194 | 2.02 | 0.00 | 13.8 | Sn87 19%, Sn83 12%, Rb74 6% |
| down | 191 | −0.23 | 1.00 | 7.8 | H30 28%, Sn86 12%, Sn84 10% |
| down | 192 | 0.64 | 0.00 | 3.6 | Sn82 47%, Sn87 20%, H36 8% |
| down | 193 | 1.84 | 0.00 | 15.6 | Sn86 14%, Sn82 10%, Rb66 8% |
| down | 194 | 2.02 | 0.00 | 15 | Sn83 17%, Sn87 11%, Rb74 7% |

An extra carrier sits on Sn86, 10.0 Å away, so this state is a polaron at a distance from the defect, and a nearer ion might bind it more strongly.

E_defect − E_perfect = −707.8263 − (−718.9860) = 11.160 eV.

With the second sampling of k the same atoms gave this.

```
   1 F= -.70781473E+03 E0= -.70781473E+03  d E =-.920254E-15  mag=     0.0000
```

There the difference is −707.8147 − (−718.9841) = 11.169 eV. The error bar is √(0.010² + 0.003²), which is rounded to 0.01 eV.

Against the pure elements, with E_F = 0, E_f = 11.160 + (−6.751) = 4.41 ± 0.01 eV. It becomes 4.41 + (−2.03) = 2.38 eV when fixed by the rival phases. The first start shown for this charge has a formation energy lower by 0.245 eV, and that one counts.

##### Charge −1

VASP printed this energy after each step of the relaxation, in eV, and then these last iterations.

```
   1 F= -.70563857E+03 E0= -.70563749E+03  d E =-.215620E-02  mag=     1.0000
   1 F= -.70631399E+03 E0= -.70631376E+03  d E =-.706314E+03  mag=     1.0000
   2 F= -.70672297E+03 E0= -.70672297E+03  d E =-.706723E+03  mag=     1.0000
   3 F= -.70685860E+03 E0= -.70685860E+03  d E =-.706859E+03  mag=     1.0000
   4 F= -.70701822E+03 E0= -.70701822E+03  d E =-.707018E+03  mag=     1.0000
   5 F= -.70712613E+03 E0= -.70712613E+03  d E =-.707126E+03  mag=     1.0000
   6 F= -.70723418E+03 E0= -.70723418E+03  d E =-.707234E+03  mag=     1.0000
   7 F= -.70735338E+03 E0= -.70735338E+03  d E =-.707353E+03  mag=     1.0000
   8 F= -.70751646E+03 E0= -.70751646E+03  d E =-.707516E+03  mag=     1.0000
   9 F= -.70769691E+03 E0= -.70769691E+03  d E =-.707697E+03  mag=     1.0000
  10 F= -.70765461E+03 E0= -.70765461E+03  d E =-.707655E+03  mag=     1.0000
  11 F= -.70778888E+03 E0= -.70778888E+03  d E =-.707789E+03  mag=     1.0000
  12 F= -.70786051E+03 E0= -.70786051E+03  d E =-.707861E+03  mag=     1.0000
  13 F= -.70788470E+03 E0= -.70788470E+03  d E =-.707885E+03  mag=     1.0000
  14 F= -.70790476E+03 E0= -.70790476E+03  d E =-.707905E+03  mag=     1.0000
  15 F= -.70792257E+03 E0= -.70792257E+03  d E =-.707923E+03  mag=     1.0000
  16 F= -.70793353E+03 E0= -.70793353E+03  d E =-.707934E+03  mag=     1.0000
  17 F= -.70794184E+03 E0= -.70794184E+03  d E =-.707942E+03  mag=     1.0000
  18 F= -.70794766E+03 E0= -.70794766E+03  d E =-.707948E+03  mag=     1.0000
  19 F= -.70795968E+03 E0= -.70795968E+03  d E =-.707960E+03  mag=     1.0000
  20 F= -.70795966E+03 E0= -.70795966E+03  d E =-.707960E+03  mag=     1.0000
  21 F= -.70797242E+03 E0= -.70797242E+03  d E =-.707972E+03  mag=     1.0000
  22 F= -.70797472E+03 E0= -.70797472E+03  d E =-.707975E+03  mag=     1.0000
  23 F= -.70798040E+03 E0= -.70798040E+03  d E =-.707980E+03  mag=     1.0000
  24 F= -.70798360E+03 E0= -.70798360E+03  d E =-.707984E+03  mag=     1.0000
  25 F= -.70799080E+03 E0= -.70799080E+03  d E =-.707991E+03  mag=     1.0000
  26 F= -.70799403E+03 E0= -.70799403E+03  d E =-.707994E+03  mag=     1.0000
  27 F= -.70799958E+03 E0= -.70799958E+03  d E =-.708000E+03  mag=     1.0000
  28 F= -.70800147E+03 E0= -.70800147E+03  d E =-.708001E+03  mag=     1.0000
  29 F= -.70800487E+03 E0= -.70800487E+03  d E =-.708005E+03  mag=     1.0000
  30 F= -.70800684E+03 E0= -.70800684E+03  d E =-.708007E+03  mag=     1.0000
  31 F= -.70800963E+03 E0= -.70800963E+03  d E =-.708010E+03  mag=     1.0000
  32 F= -.70801214E+03 E0= -.70801214E+03  d E =-.708012E+03  mag=     1.0000
  33 F= -.70801447E+03 E0= -.70801447E+03  d E =-.708014E+03  mag=     1.0000
  34 F= -.70801725E+03 E0= -.70801725E+03  d E =-.708017E+03  mag=     1.0000
  35 F= -.70801885E+03 E0= -.70801885E+03  d E =-.708019E+03  mag=     1.0000
  36 F= -.70802144E+03 E0= -.70802144E+03  d E =-.708021E+03  mag=     1.0000
  37 F= -.70802116E+03 E0= -.70802116E+03  d E =-.708021E+03  mag=     1.0000
  38 F= -.70802513E+03 E0= -.70802513E+03  d E =-.708025E+03  mag=     1.0000
  39 F= -.70802376E+03 E0= -.70802376E+03  d E =-.708024E+03  mag=     1.0000
  40 F= -.70802771E+03 E0= -.70802771E+03  d E =-.708028E+03  mag=     1.0000
  41 F= -.70802667E+03 E0= -.70802667E+03  d E =-.708027E+03  mag=     1.0000
  42 F= -.70803036E+03 E0= -.70803036E+03  d E =-.708030E+03  mag=     1.0000
  43 F= -.70802940E+03 E0= -.70802940E+03  d E =-.708029E+03  mag=     1.0000
  44 F= -.70803213E+03 E0= -.70803213E+03  d E =-.708032E+03  mag=     1.0000
  45 F= -.70802970E+03 E0= -.70802970E+03  d E =-.708030E+03  mag=     1.0000
  46 F= -.70803349E+03 E0= -.70803349E+03  d E =-.708033E+03  mag=     1.0000
  47 F= -.70803097E+03 E0= -.70803097E+03  d E =-.708031E+03  mag=     1.0000
   1 F= -.70803105E+03 E0= -.70803105E+03  d E =-.107270E-14  mag=     1.0000

       N       E                     dE             d eps       ncg     rms          rms(c)
DAV:   1    -0.708031052862E+03   -0.70803E+03   -0.64185E-06   510   0.708E-03    0.128E-03
DAV:   2    -0.708031052911E+03   -0.48811E-07   -0.16442E-06   510   0.376E-03    0.155E-03
DAV:   3    -0.708031053015E+03   -0.10392E-06   -0.50875E-07   495   0.165E-03    0.178E-03
DAV:   4    -0.708031052948E+03    0.66459E-07   -0.26666E-07   420   0.136E-03
   1 F= -.70803105E+03 E0= -.70803105E+03  d E =-.107270E-14  mag=     1.0000

  free  energy   TOTEN  =      -708.03105295 eV
  energy  without entropy=     -708.03105295  energy(sigma->0) =     -708.03105295
```

It has 1 hole more than the nominal charges would give. It started from the perfect crystal's positions, with the bonds round one or two ions bent to hold the extra charge, slightly shaken. In 49 steps F fell by 2.39 eV, E0 ended at −708.0311 eV, and the largest force ended at 0.080 eV/Å. The cell's moment is 1.00 μB. The relaxation and the second sampling of k took 34 min of wall time on 60 CPU cores.

Its atoms are H 1 to 54, Ca 55 to 63, Rb 64 to 81 and Sn 82 to 89. These are the relaxed atoms nearest to the defect, and any others that moved far or hold much spin, with the moments that VASP found in their spheres.

| Atom | From the defect (Å) | Offset x, y, z (Å) | Moved (Å) | Moment (μB) |
|---|---|---|---|---|
| H51 | 2.31 | 1.81 −1.37 −0.41 | 0.23 | 0.00 |
| H10 | 2.33 | 1.18 1.62 1.17 | 0.30 | 0.00 |
| H25 | 2.60 | −1.31 −2.14 −0.69 | 0.24 | 0.00 |
| H48 | 2.66 | −0.28 −1.91 1.82 | 0.26 | 0.00 |
| H30 | 2.97 | 0.37 1.37 −2.61 | 0.77 | 0.00 |
| Rb80 | 3.28 | −2.30 1.13 −2.04 | 0.49 | 0.00 |
| Ca63 | 3.28 | 0.52 −3.24 0.11 | 0.27 | 0.00 |
| H26 | 3.29 | −3.25 0.23 0.42 | 1.10 | 0.00 |
| Ca58 | 3.31 | −2.52 −1.77 1.21 | 0.15 | 0.00 |
| H13 | 3.32 | −1.52 2.91 0.44 | 0.12 | 0.00 |
| Rb81 | 3.43 | 0.42 −1.48 −3.06 | 0.53 | 0.00 |
| Rb67 | 3.49 | 0.31 0.14 3.47 | 0.45 | 0.00 |
| Rb71 | 3.57 | 2.93 1.24 −1.63 | 0.62 | 0.00 |
| Ca62 | 3.94 | 3.43 −1.49 1.23 | 0.28 | 0.00 |
| H53 | 4.36 | 4.27 0.54 0.71 | 0.56 | 0.00 |
| H47 | 4.52 | 2.83 −3.49 0.56 | 0.31 | 0.00 |
| Rb64 | 4.68 | 0.48 4.27 −1.85 | 0.32 | 0.00 |
| H6 | 4.72 | −0.30 2.46 −4.02 | 0.42 | 0.00 |
| H24 | 4.76 | −4.33 −1.82 −0.79 | 0.51 | 0.00 |
| H22 | 5.00 | −2.48 −2.20 −3.74 | 0.52 | 0.00 |
| H20 | 5.18 | −3.65 −3.59 0.84 | 0.34 | 0.00 |
| H32 | 5.53 | 1.43 0.15 −5.34 | 0.59 | 0.00 |
| Ca55 | 5.54 | −5.54 −0.04 −0.03 | 0.42 | 0.00 |
| H40 | 5.56 | 1.32 −5.36 0.74 | 0.46 | 0.00 |
| Sn82 | 8.18 | 0.00 1.29 8.08 | 0.15 | 0.28 |

VASP's levels round the last filled one were these, in eV.

```
 spin component 1
 k-point     1 :       0.2300    0.3530    0.4170
  band No.  band energies     occupation
    187      -1.3284      1.00000
    188      -1.1915      1.00000
    189      -1.0896      1.00000
    190      -1.0134      1.00000
    191      -0.8410      1.00000
    192      -0.6931      1.00000
    193       1.4010      0.00000
    194       1.5843      0.00000
    195       1.7928      0.00000
    196       1.8476      0.00000
    197       1.9521      0.00000
    198       2.0128      0.00000
 spin component 2
 k-point     1 :       0.2300    0.3530    0.4170
  band No.  band energies     occupation
    186      -1.3640      1.00000
    187      -1.3275      1.00000
    188      -1.1745      1.00000
    189      -1.0700      1.00000
    190      -0.9771      1.00000
    191      -0.8126      1.00000
    192       0.2459      0.00000
    193       1.4319      0.00000
    194       1.6303      0.00000
    195       1.8506      0.00000
    196       1.8839      0.00000
    197       1.9772      0.00000
```

The mean potential at the atoms differs from the perfect cell's so that +0.059 eV is added to each, and the perfect cell's highest filled level, −0.388 eV, is taken away. The shares are from VASP's projections on the atoms.

| Spin | Band | Level (eV) | Filling | Atoms spanned | Largest shares |
|---|---|---|---|---|---|
| up | 192 | −0.25 | 1.00 | 6.1 | Sn82 35%, Sn87 14%, Sn85 9% |
| up | 193 | 1.85 | 0.00 | 20 | Sn82 9%, Rb70 9%, Sn83 7% |
| up | 194 | 2.03 | 0.00 | 18.2 | Sn87 15%, Sn82 7%, Rb78 6% |
| down | 191 | −0.37 | 1.00 | 6 | H30 34%, Sn84 15%, Sn85 12% |
| down | 192 | 0.69 | 0.00 | 3.5 | Sn82 49%, Sn87 18%, H36 8% |
| down | 193 | 1.88 | 0.00 | 19.8 | Rb70 9%, Sn82 8%, Sn83 7% |
| down | 194 | 2.08 | 0.00 | 20 | Sn87 12%, Sn82 7%, Sn83 6% |

The extra carrier sits on Sn82, 8.2 Å away, so this state is a polaron at a distance from the defect, and a nearer ion might bind it more strongly.

VASP's potentials at the atoms were these, in eV.

```
       1 -40.4547       2 -39.1088       3 -35.7263       4 -38.6738       5 -38.5232
       6 -39.7419       7 -38.6627       8 -38.8236       9 -35.6138      10 -35.7680
      11 -36.0683      12 -38.6676      13 -35.9567      14 -40.4255      15 -36.2530
      16 -36.2315      17 -35.8305      18 -35.6923      19 -39.5912      20 -36.4951
      21 -36.4371      22 -38.3712      23 -36.1030      24 -35.8388      25 -35.5217
      26 -36.2916      27 -38.4543      28 -40.5618      29 -38.8686      30 -34.9331
      31 -39.0402      32 -38.4621      33 -40.3342      34 -38.6156      35 -38.6042
      36 -38.5607      37 -36.5203      38 -36.0440      39 -38.9800      40 -36.2210
      41 -40.4990      42 -36.6020      43 -36.4093      44 -36.1618      45 -35.5655
      46 -40.3892      47 -36.2695      48 -35.9161      49 -38.2980      50 -36.0694
      51 -35.4495      52 -35.9875      53 -36.3511      54 -38.4982      55 -52.5850
      56 -52.5756      57 -52.4242      58 -52.8465      59 -52.6677      60 -52.5985
      61 -52.4662      62 -52.8505      63 -52.4661      64 -17.8547      65 -18.7367
      66 -18.7676      67 -18.1739      68 -18.1739      69 -18.4196      70 -18.9803
      71 -17.8408      72 -18.1012      73 -17.9114      74 -18.6563      75 -18.3380
      76 -18.3545      77 -18.1366      78 -18.7545      79 -18.9235      80 -17.9104
      81 -17.9725      82-112.6078      83-112.1949      84-112.0214      85-111.9560
      86-112.1814      87-112.7434      88-111.9869      89-111.8959
```

H36, 7.9 Å away, lies 3.1 V from the far atoms' median. So the alignment leaves out H36 and Sn87.

The point-charge model gives +0.168 eV for the images. Beyond 4.64 Å the 65 remaining far atoms' potentials differ from the model's by +0.091 V, with a scatter of 0.283 V. So E_corr = 0.168 − (−1)(0.091) = +0.259 eV.

E_defect − E_perfect = −708.0311 − (−718.9860) = 10.955 eV.

With the second sampling of k the same atoms gave this.

```
   1 F= -.70807406E+03 E0= -.70807406E+03  d E =-.256845E-21  mag=     1.0000
```

There the difference is −708.0741 − (−718.9841) = 10.910 eV. The error bar is √(0.045² + 0.283² + 0.008²), which is rounded to 0.29 eV.

Against the pure elements, with E_F = 0, E_f = 10.955 + (0.259) + (−6.751) + (−1)(−0.553) = 5.02 ± 0.29 eV. It becomes 5.02 + (−2.03) = 2.99 eV when fixed by the rival phases.

##### Charge −2

VASP printed this energy after each step of the relaxation, in eV, and then these last iterations.

```
   1 F= -.70599524E+03 E0= -.70599524E+03  d E =-.136067E-40
   1 F= -.70733795E+03 E0= -.70733795E+03  d E =-.707338E+03
   2 F= -.70758169E+03 E0= -.70758169E+03  d E =-.707582E+03
   3 F= -.70764880E+03 E0= -.70764880E+03  d E =-.707649E+03
   4 F= -.70777988E+03 E0= -.70777988E+03  d E =-.707780E+03
   5 F= -.70783652E+03 E0= -.70783652E+03  d E =-.707837E+03
   6 F= -.70792100E+03 E0= -.70792100E+03  d E =-.707921E+03
   7 F= -.70798507E+03 E0= -.70798507E+03  d E =-.707985E+03
   8 F= -.70808114E+03 E0= -.70808114E+03  d E =-.708081E+03
   9 F= -.70805202E+03 E0= -.70805202E+03  d E =-.708052E+03
  10 F= -.70812981E+03 E0= -.70812981E+03  d E =-.708130E+03
  11 F= -.70814056E+03 E0= -.70814056E+03  d E =-.708141E+03
  12 F= -.70816523E+03 E0= -.70816523E+03  d E =-.708165E+03
  13 F= -.70816894E+03 E0= -.70816894E+03  d E =-.708169E+03
  14 F= -.70818536E+03 E0= -.70818536E+03  d E =-.708185E+03
  15 F= -.70818928E+03 E0= -.70818928E+03  d E =-.708189E+03
  16 F= -.70820352E+03 E0= -.70820352E+03  d E =-.708204E+03
  17 F= -.70820350E+03 E0= -.70820350E+03  d E =-.708204E+03
  18 F= -.70822207E+03 E0= -.70822207E+03  d E =-.708222E+03
  19 F= -.70822448E+03 E0= -.70822448E+03  d E =-.708224E+03
  20 F= -.70823592E+03 E0= -.70823592E+03  d E =-.708236E+03
  21 F= -.70824040E+03 E0= -.70824040E+03  d E =-.708240E+03
  22 F= -.70824783E+03 E0= -.70824783E+03  d E =-.708248E+03
  23 F= -.70825021E+03 E0= -.70825021E+03  d E =-.708250E+03
  24 F= -.70825273E+03 E0= -.70825273E+03  d E =-.708253E+03
  25 F= -.70825507E+03 E0= -.70825507E+03  d E =-.708255E+03
  26 F= -.70825699E+03 E0= -.70825699E+03  d E =-.708257E+03
  27 F= -.70825872E+03 E0= -.70825872E+03  d E =-.708259E+03
  28 F= -.70826133E+03 E0= -.70826133E+03  d E =-.708261E+03
  29 F= -.70826079E+03 E0= -.70826079E+03  d E =-.708261E+03
  30 F= -.70826319E+03 E0= -.70826319E+03  d E =-.708263E+03
  31 F= -.70826234E+03 E0= -.70826234E+03  d E =-.708262E+03
  32 F= -.70826543E+03 E0= -.70826543E+03  d E =-.708265E+03
  33 F= -.70826424E+03 E0= -.70826424E+03  d E =-.708264E+03
  34 F= -.70826726E+03 E0= -.70826726E+03  d E =-.708267E+03
  35 F= -.70826660E+03 E0= -.70826660E+03  d E =-.708267E+03
   1 F= -.70826875E+03 E0= -.70826875E+03  d E =-.688654E-14

       N       E                     dE             d eps       ncg     rms          rms(c)
DAV:   1    -0.708410640642E+03   -0.70841E+03   -0.40433E+00   424   0.494E+00    0.184E+00
DAV:   2    -0.708293637337E+03    0.11700E+00   -0.35084E-01   424   0.167E+00    0.999E-01
DAV:   3    -0.708267511371E+03    0.26126E-01   -0.21431E-01   436   0.126E+00    0.355E-01
DAV:   4    -0.708268958064E+03   -0.14467E-02   -0.31895E-02   432   0.478E-01    0.208E-01
DAV:   5    -0.708268761629E+03    0.19643E-03   -0.29478E-03   400   0.189E-01    0.554E-02
DAV:   6    -0.708268747580E+03    0.14049E-04   -0.93659E-04   360   0.986E-02
   1 F= -.70826875E+03 E0= -.70826875E+03  d E =-.688654E-14

  free  energy   TOTEN  =      -708.26874758 eV
  energy  without entropy=     -708.26874758  energy(sigma->0) =     -708.26874758
```

At this charge every ion could keep its nominal one. It started from the perfect crystal's positions, slightly shaken. In 37 steps F fell by 2.27 eV, E0 ended at −708.2687 eV, and the largest force ended at 0.052 eV/Å. Its electrons are even in number, and this run had no unpaired spins. The relaxation and the second sampling of k took 38 min of wall time on 16 CPU cores.

Its atoms are H 1 to 54, Ca 55 to 63, Rb 64 to 81 and Sn 82 to 89. These are the relaxed atoms nearest to the defect, and any others that moved far.

| Atom | From the defect (Å) | Offset x, y, z (Å) | Moved (Å) |
|---|---|---|---|
| H10 | 2.29 | 1.17 1.63 1.10 | 0.33 |
| H51 | 2.33 | 1.82 −1.38 −0.47 | 0.25 |
| H25 | 2.58 | −1.32 −2.11 −0.68 | 0.22 |
| H48 | 2.65 | −0.22 −1.89 1.84 | 0.24 |
| H30 | 2.94 | 0.35 1.36 −2.59 | 0.74 |
| Rb80 | 3.21 | −2.29 1.20 −1.89 | 0.57 |
| Ca63 | 3.26 | 0.52 −3.22 0.10 | 0.30 |
| H26 | 3.31 | −3.27 0.19 0.50 | 1.12 |
| H13 | 3.32 | −1.55 2.90 0.47 | 0.14 |
| Ca58 | 3.33 | −2.49 −1.81 1.27 | 0.15 |
| Rb81 | 3.50 | 0.28 −1.46 −3.17 | 0.41 |
| Rb67 | 3.58 | 0.34 0.16 3.56 | 0.38 |
| Rb71 | 3.58 | 2.92 1.19 −1.68 | 0.57 |
| Ca62 | 3.93 | 3.42 −1.48 1.23 | 0.28 |
| H53 | 4.33 | 4.25 0.53 0.67 | 0.53 |
| H47 | 4.52 | 2.84 −3.48 0.55 | 0.33 |
| H24 | 4.79 | −4.36 −1.82 −0.79 | 0.50 |
| H6 | 4.83 | −0.36 2.46 −4.14 | 0.32 |
| H27 | 5.17 | −2.20 0.58 −4.64 | 0.63 |
| H20 | 5.18 | −3.64 −3.59 0.81 | 0.32 |
| Ca55 | 5.54 | −5.54 −0.05 −0.01 | 0.42 |
| H40 | 5.55 | 1.33 −5.34 0.69 | 0.45 |
| H54 | 5.61 | 3.72 0.26 −4.19 | 0.74 |
| H32 | 5.62 | 1.45 0.18 −5.42 | 0.64 |

VASP's levels round the last filled one were these, in eV.

```
 k-point     1 :       0.2300    0.3530    0.4170
  band No.  band energies     occupation
    187      -1.4600      2.00000
    188      -1.2119      2.00000
    189      -1.0837      2.00000
    190      -0.9891      2.00000
    191      -0.9342      2.00000
    192      -0.7396      2.00000
    193       1.4969      0.00000
    194       1.7539      0.00000
    195       1.8292      0.00000
    196       1.9255      0.00000
    197       1.9628      0.00000
    198       2.0395      0.00000
```

The mean potential at the atoms differs from the perfect cell's so that +0.063 eV is added to each, and the perfect cell's highest filled level, −0.388 eV, is taken away. The shares are from VASP's projections on the atoms.

| Band | Level (eV) | Filling | Atoms spanned | Largest shares |
|---|---|---|---|---|
| 192 | −0.29 | 1.00 | 12.2 | Sn82 15%, Sn87 13%, Sn86 11% |
| 193 | 1.95 | 0.00 | 19.8 | Rb70 10%, Sn88 8%, Sn86 7% |

VASP's potentials at the atoms were these, in eV.

```
       1 -40.5648       2 -38.8651       3 -35.8844       4 -38.7042       5 -38.4881
       6 -39.8375       7 -38.6561       8 -38.5586       9 -35.5396      10 -35.8822
      11 -36.0560      12 -38.7203      13 -36.1761      14 -40.5319      15 -36.3855
      16 -36.3582      17 -35.9791      18 -35.8746      19 -39.7609      20 -36.6559
      21 -36.5948      22 -38.3228      23 -36.1629      24 -35.9777      25 -35.6745
      26 -36.4726      27 -38.4363      28 -40.6034      29 -38.8569      30 -35.0221
      31 -38.7319      32 -38.4541      33 -40.3915      34 -38.6347      35 -38.5872
      36 -35.5107      37 -36.6639      38 -36.1323      39 -38.7258      40 -36.3522
      41 -40.5575      42 -36.7380      43 -36.4083      44 -36.2382      45 -35.7194
      46 -40.4430      47 -36.4283      48 -36.0288      49 -38.3228      50 -36.1861
      51 -35.5893      52 -36.1462      53 -36.5050      54 -38.4799      55 -52.7229
      56 -52.6641      57 -52.5325      58 -53.0342      59 -52.8147      60 -52.7393
      61 -52.5610      62 -52.9875      63 -52.6316      64 -18.0065      65 -18.6146
      66 -18.3169      67 -18.2224      68 -18.2139      69 -18.4349      70 -19.0179
      71 -17.9971      72 -18.2522      73 -18.0862      74 -18.5894      75 -18.3040
      76 -18.4913      77 -18.0537      78 -18.4050      79 -19.0109      80 -17.9726
      81 -18.1505      82-112.1265      83-112.2139      84-112.0074      85-111.9297
      86-112.1406      87-112.2090      88-112.0120      89-111.9296
```

The point-charge model gives +0.673 eV for the images. Beyond 4.64 Å the 66 far atoms' potentials differ from the model's by +0.061 V, with a scatter of 0.137 V. So E_corr = 0.673 − (−2)(0.061) = +0.794 eV.

E_defect − E_perfect = −708.2687 − (−718.9860) = 10.717 eV.

With the second sampling of k the same atoms gave this.

```
   1 F= -.70830138E+03 E0= -.70830138E+03  d E =-.540424E-17
```

There the difference is −708.3014 − (−718.9841) = 10.683 eV. The error bar is √(0.034² + 0.275² + 0.002²), which is rounded to 0.28 eV.

Against the pure elements, with E_F = 0, E_f = 10.717 + (0.794) + (−6.751) + (−2)(−0.553) = 5.87 ± 0.28 eV. It becomes 5.87 + (−2.03) = 3.84 eV when fixed by the rival phases.

##### Its transition levels

Its lowest states cross where E_F = (5.87 − (4.16))/2 = 0.85 eV, from 0 to −2.

#### The Ca interstitial, from void 8

##### Charge +2

VASP printed this energy after each step of the relaxation, in eV, and then these last iterations.

```
   1 F= -.72723916E+03 E0= -.72723916E+03  d E =-.622552E-60
   1 F= -.72715178E+03 E0= -.72715178E+03  d E =-.727152E+03
   2 F= -.72745491E+03 E0= -.72745491E+03  d E =-.727455E+03
   3 F= -.72751653E+03 E0= -.72751653E+03  d E =-.727517E+03
   4 F= -.72759129E+03 E0= -.72759129E+03  d E =-.727591E+03
   5 F= -.72761022E+03 E0= -.72761022E+03  d E =-.727610E+03
   6 F= -.72765668E+03 E0= -.72765668E+03  d E =-.727657E+03
   7 F= -.72766360E+03 E0= -.72766360E+03  d E =-.727664E+03
   8 F= -.72770242E+03 E0= -.72770242E+03  d E =-.727702E+03
   9 F= -.72770890E+03 E0= -.72770890E+03  d E =-.727709E+03
  10 F= -.72774534E+03 E0= -.72774534E+03  d E =-.727745E+03
  11 F= -.72776260E+03 E0= -.72776260E+03  d E =-.727763E+03
  12 F= -.72780136E+03 E0= -.72780136E+03  d E =-.727801E+03
  13 F= -.72782209E+03 E0= -.72782209E+03  d E =-.727822E+03
  14 F= -.72786092E+03 E0= -.72786092E+03  d E =-.727861E+03
  15 F= -.72788773E+03 E0= -.72788773E+03  d E =-.727888E+03
  16 F= -.72792059E+03 E0= -.72792059E+03  d E =-.727921E+03
  17 F= -.72794235E+03 E0= -.72794235E+03  d E =-.727942E+03
  18 F= -.72796086E+03 E0= -.72796086E+03  d E =-.727961E+03
  19 F= -.72798347E+03 E0= -.72798347E+03  d E =-.727983E+03
  20 F= -.72799819E+03 E0= -.72799819E+03  d E =-.727998E+03
  21 F= -.72799333E+03 E0= -.72799333E+03  d E =-.727993E+03
  22 F= -.72802130E+03 E0= -.72802130E+03  d E =-.728021E+03
  23 F= -.72802409E+03 E0= -.72802409E+03  d E =-.728024E+03
  24 F= -.72806150E+03 E0= -.72806150E+03  d E =-.728061E+03
  25 F= -.72806169E+03 E0= -.72806169E+03  d E =-.728062E+03
  26 F= -.72809281E+03 E0= -.72809281E+03  d E =-.728093E+03
  27 F= -.72809426E+03 E0= -.72809426E+03  d E =-.728094E+03
  28 F= -.72811433E+03 E0= -.72811433E+03  d E =-.728114E+03
  29 F= -.72811169E+03 E0= -.72811169E+03  d E =-.728112E+03
  30 F= -.72812420E+03 E0= -.72812420E+03  d E =-.728124E+03
  31 F= -.72812284E+03 E0= -.72812284E+03  d E =-.728123E+03
  32 F= -.72813170E+03 E0= -.72813170E+03  d E =-.728132E+03
  33 F= -.72812906E+03 E0= -.72812906E+03  d E =-.728129E+03
  34 F= -.72813822E+03 E0= -.72813822E+03  d E =-.728138E+03
  35 F= -.72813921E+03 E0= -.72813921E+03  d E =-.728139E+03
  36 F= -.72814690E+03 E0= -.72814690E+03  d E =-.728147E+03
  37 F= -.72814715E+03 E0= -.72814715E+03  d E =-.728147E+03
  38 F= -.72815518E+03 E0= -.72815518E+03  d E =-.728155E+03
  39 F= -.72816030E+03 E0= -.72816030E+03  d E =-.728160E+03
  40 F= -.72816976E+03 E0= -.72816976E+03  d E =-.728170E+03
  41 F= -.72818360E+03 E0= -.72818360E+03  d E =-.728184E+03
  42 F= -.72817575E+03 E0= -.72817575E+03  d E =-.728176E+03
  43 F= -.72816432E+03 E0= -.72816432E+03  d E =-.728164E+03
  44 F= -.72816828E+03 E0= -.72816828E+03  d E =-.728168E+03
  45 F= -.72819394E+03 E0= -.72819394E+03  d E =-.728194E+03
  46 F= -.72818973E+03 E0= -.72818973E+03  d E =-.728190E+03
  47 F= -.72820553E+03 E0= -.72820553E+03  d E =-.728206E+03
  48 F= -.72820263E+03 E0= -.72820263E+03  d E =-.728203E+03
  49 F= -.72820950E+03 E0= -.72820950E+03  d E =-.728210E+03
  50 F= -.72820618E+03 E0= -.72820618E+03  d E =-.728206E+03
  51 F= -.72821233E+03 E0= -.72821233E+03  d E =-.728212E+03
  52 F= -.72821226E+03 E0= -.72821226E+03  d E =-.728212E+03
  53 F= -.72821520E+03 E0= -.72821520E+03  d E =-.728215E+03
  54 F= -.72821541E+03 E0= -.72821541E+03  d E =-.728215E+03
  55 F= -.72821941E+03 E0= -.72821941E+03  d E =-.728219E+03
  56 F= -.72822154E+03 E0= -.72822154E+03  d E =-.728222E+03
  57 F= -.72822669E+03 E0= -.72822669E+03  d E =-.728227E+03
  58 F= -.72823338E+03 E0= -.72823338E+03  d E =-.728233E+03
  59 F= -.72824188E+03 E0= -.72824188E+03  d E =-.728242E+03
   1 F= -.72824188E+03 E0= -.72824188E+03  d E =-.603879E-20

       N       E                     dE             d eps       ncg     rms          rms(c)
DAV:   1    -0.728241883882E+03   -0.72824E+03   -0.58349E-05   248   0.423E-02    0.500E-03
DAV:   2    -0.728241885454E+03   -0.15720E-05   -0.30305E-05   248   0.168E-02    0.459E-03
DAV:   3    -0.728241884581E+03    0.87365E-06   -0.40986E-06   224   0.695E-03    0.379E-03
DAV:   4    -0.728241882192E+03    0.23884E-05   -0.25479E-06   224   0.100E-02
   1 F= -.72824188E+03 E0= -.72824188E+03  d E =-.603879E-20

  free  energy   TOTEN  =      -728.24188219 eV
  energy  without entropy=     -728.24188219  energy(sigma->0) =     -728.24188219
```

At this charge every ion could keep its nominal one. It started from PET-MAD's structure, slightly shaken. In 61 steps F fell by 1.00 eV, E0 ended at −728.2419 eV, and the largest force ended at 0.066 eV/Å. Its electrons are even in number, and this run had no unpaired spins. The relaxation and the second sampling of k took 38 min of wall time on 16 CPU cores.

Its atoms are H 1 to 54, Ca 55 to 65, Rb 66 to 83 and Sn 84 to 91. These are the relaxed atoms nearest to the defect, and any others that moved far.

| Atom | From the defect (Å) | Offset x, y, z (Å) | Moved (Å) |
|---|---|---|---|
| Ca65 (the defect's) | 0.00 | 0.00 0.00 0.00 |  |
| H18 | 2.24 | −0.17 1.99 −1.01 | 0.35 |
| H13 | 2.25 | 1.39 −0.33 1.74 | 1.14 |
| H3 | 2.28 | −2.04 −0.82 −0.61 | 1.23 |
| H30 | 2.29 | 1.75 −1.28 −0.74 | 1.21 |
| H42 | 2.35 | −0.80 1.16 1.87 | 0.78 |
| H26 | 2.36 | −0.39 −1.99 1.20 | 0.93 |
| H28 | 3.14 | −0.42 0.77 −3.01 | 0.55 |
| H20 | 3.22 | 1.77 2.34 1.34 | 0.87 |
| Ca61 | 3.28 | −0.27 −0.77 3.17 | 0.59 |
| Ca59 | 3.40 | −0.36 3.27 0.85 | 0.73 |
| H41 | 3.43 | −0.50 0.12 −3.39 | 0.80 |
| Rb82 | 3.45 | −0.53 −3.08 −1.46 | 2.06 |
| Ca60 | 3.53 | 2.35 −2.32 1.26 | 0.53 |
| H37 | 3.77 | −2.47 −0.88 2.70 | 0.60 |
| Rb66 | 3.78 | 3.38 1.39 −0.94 | 0.46 |
| Ca55 | 3.82 | −2.98 −2.16 1.01 | 0.35 |
| H6 | 3.99 | 2.28 −0.22 −3.27 | 0.34 |
| Rb75 | 4.14 | −3.37 1.04 −2.17 | 1.39 |
| Ca57 | 4.17 | 2.72 1.04 2.98 | 0.31 |
| H50 | 4.36 | 0.90 −2.78 3.24 | 1.33 |
| H47 | 4.38 | −2.79 3.12 1.28 | 0.78 |
| H19 | 4.43 | 2.49 0.40 −3.65 | 0.42 |
| H10 | 4.45 | 3.89 −0.83 1.99 | 0.32 |

VASP's levels round the last filled one were these, in eV.

```
 k-point     1 :       0.2300    0.3530    0.4170
  band No.  band energies     occupation
    195      -1.1113      2.00000
    196      -1.0056      2.00000
    197      -0.6405      2.00000
    198      -0.5598      2.00000
    199      -0.2132      2.00000
    200      -0.0315      2.00000
    201       1.7103      0.00000
    202       1.9262      0.00000
    203       1.9708      0.00000
    204       2.0124      0.00000
    205       2.1703      0.00000
    206       2.2697      0.00000
```

The mean potential at the atoms differs from the perfect cell's so that −0.106 eV is added to each, and the perfect cell's highest filled level, −0.388 eV, is taken away. The shares are from VASP's projections on the atoms.

| Band | Level (eV) | Filling | Atoms spanned | Largest shares |
|---|---|---|---|---|
| 200 | 0.25 | 1.00 | 7.8 | Sn84 24%, Sn89 20%, H36 10% |
| 201 | 1.99 | 0.00 | 12.6 | Ca61 16%, Rb78 15%, Ca58 12% |

VASP's potentials at the atoms were these, in eV.

```
       1 -40.2941       2 -38.0830       3 -36.4676       4 -38.0058       5 -37.9781
       6 -39.7760       7 -38.0596       8 -37.7719       9 -34.7919      10 -36.6443
      11 -35.8781      12 -38.0048      13 -36.9662      14 -40.2795      15 -36.5614
      16 -36.1623      17 -36.1904      18 -36.4944      19 -39.7961      20 -36.5320
      21 -36.5448      22 -37.8435      23 -36.0657      24 -36.6769      25 -36.7132
      26 -36.7698      27 -37.9525      28 -40.3912      29 -38.0837      30 -36.3433
      31 -37.9908      32 -38.0514      33 -40.1018      34 -38.1570      35 -37.9039
      36 -34.8350      37 -36.7173      38 -35.9445      39 -37.9935      40 -36.5198
      41 -40.3758      42 -36.9959      43 -35.9305      44 -35.9498      45 -35.8180
      46 -40.1306      47 -36.5328      48 -36.4744      49 -37.6826      50 -36.5924
      51 -36.2952      52 -36.1995      53 -36.4633      54 -38.0375      55 -52.9895
      56 -52.6865      57 -52.7751      58 -53.3221      59 -53.0898      60 -53.0381
      61 -52.8828      62 -52.7936      63 -53.0846      64 -53.0902      65 -53.4871
      66 -18.3800      67 -17.8837      68 -17.7183      69 -17.9105      70 -17.8204
      71 -17.7253      72 -18.0732      73 -18.2727      74 -18.1904      75 -18.2809
      76 -17.7891      77 -17.7043      78 -18.0819      79 -17.7856      80 -17.7310
      81 -18.2024      82 -18.0917      83 -18.1400      84-111.2788      85-111.4614
      86-111.4713      87-111.4185      88-111.3569      89-111.4194      90-111.5358
      91-111.5283
```

The point-charge model gives +0.673 eV for the images. Beyond 4.64 Å the 63 far atoms' potentials differ from the model's by −0.072 V, with a scatter of 0.109 V. So E_corr = 0.673 − (+2)(−0.072) = +0.817 eV.

E_defect − E_perfect = −728.2419 − (−718.9860) = −9.256 eV.

With the second sampling of k the same atoms gave this.

```
   1 F= -.72827950E+03 E0= -.72827950E+03  d E =-.217989E-60
```

There the difference is −728.2795 − (−718.9841) = −9.295 eV. The error bar is √(0.039² + 0.218² + 0.046²), which is rounded to 0.23 eV.

Against the pure elements, with E_F = 0, E_f = −9.256 + (0.817) − (−6.751) + (+2)(−0.553) = −2.79 ± 0.23 eV. It becomes −2.79 − (−2.03) = −0.77 eV when fixed by the rival phases.

##### Charge +1

VASP printed this energy after each step of the relaxation, in eV, and then these last iterations.

```
   1 F= -.72538540E+03 E0= -.72538540E+03  d E =-.132149E-08  mag=     1.0000
   1 F= -.72555694E+03 E0= -.72555694E+03  d E =-.725557E+03  mag=     1.0000
   2 F= -.72587568E+03 E0= -.72587568E+03  d E =-.725876E+03  mag=     1.0000
   3 F= -.72584495E+03 E0= -.72584495E+03  d E =-.725845E+03  mag=     1.0000
   4 F= -.72602534E+03 E0= -.72602534E+03  d E =-.726025E+03  mag=     1.0000
   5 F= -.72610008E+03 E0= -.72610008E+03  d E =-.726100E+03  mag=     1.0000
   6 F= -.72612298E+03 E0= -.72612298E+03  d E =-.726123E+03  mag=     1.0000
   7 F= -.72614619E+03 E0= -.72614619E+03  d E =-.726146E+03  mag=     1.0000
   8 F= -.72616686E+03 E0= -.72616686E+03  d E =-.726167E+03  mag=     1.0000
   9 F= -.72618617E+03 E0= -.72618617E+03  d E =-.726186E+03  mag=     1.0000
  10 F= -.72620970E+03 E0= -.72620970E+03  d E =-.726210E+03  mag=     1.0000
  11 F= -.72625606E+03 E0= -.72625606E+03  d E =-.726256E+03  mag=     1.0000
  12 F= -.72630006E+03 E0= -.72630006E+03  d E =-.726300E+03  mag=     1.0000
  13 F= -.72632471E+03 E0= -.72632471E+03  d E =-.726325E+03  mag=     1.0000
  14 F= -.72635002E+03 E0= -.72635002E+03  d E =-.726350E+03  mag=     1.0000
  15 F= -.72636678E+03 E0= -.72636678E+03  d E =-.726367E+03  mag=     1.0000
  16 F= -.72637786E+03 E0= -.72637786E+03  d E =-.726378E+03  mag=     1.0000
  17 F= -.72638650E+03 E0= -.72638650E+03  d E =-.726387E+03  mag=     1.0000
  18 F= -.72639498E+03 E0= -.72639498E+03  d E =-.726395E+03  mag=     1.0000
  19 F= -.72639531E+03 E0= -.72639531E+03  d E =-.726395E+03  mag=     1.0000
  20 F= -.72640342E+03 E0= -.72640342E+03  d E =-.726403E+03  mag=     1.0000
  21 F= -.72640399E+03 E0= -.72640399E+03  d E =-.726404E+03  mag=     1.0000
  22 F= -.72640891E+03 E0= -.72640891E+03  d E =-.726409E+03  mag=     1.0000
  23 F= -.72640971E+03 E0= -.72640971E+03  d E =-.726410E+03  mag=     1.0000
  24 F= -.72641431E+03 E0= -.72641431E+03  d E =-.726414E+03  mag=     1.0000
  25 F= -.72641512E+03 E0= -.72641512E+03  d E =-.726415E+03  mag=     1.0000
  26 F= -.72641892E+03 E0= -.72641892E+03  d E =-.726419E+03  mag=     1.0000
  27 F= -.72641889E+03 E0= -.72641889E+03  d E =-.726419E+03  mag=     1.0000
  28 F= -.72642376E+03 E0= -.72642376E+03  d E =-.726424E+03  mag=     1.0000
  29 F= -.72642486E+03 E0= -.72642486E+03  d E =-.726425E+03  mag=     1.0000
  30 F= -.72642865E+03 E0= -.72642865E+03  d E =-.726429E+03  mag=     1.0000
  31 F= -.72643026E+03 E0= -.72643026E+03  d E =-.726430E+03  mag=     1.0000
  32 F= -.72643333E+03 E0= -.72643333E+03  d E =-.726433E+03  mag=     1.0000
  33 F= -.72643414E+03 E0= -.72643414E+03  d E =-.726434E+03  mag=     1.0000
  34 F= -.72643675E+03 E0= -.72643675E+03  d E =-.726437E+03  mag=     1.0000
  35 F= -.72643806E+03 E0= -.72643806E+03  d E =-.726438E+03  mag=     1.0000
  36 F= -.72643993E+03 E0= -.72643993E+03  d E =-.726440E+03  mag=     1.0000
  37 F= -.72644182E+03 E0= -.72644182E+03  d E =-.726442E+03  mag=     1.0000
  38 F= -.72644474E+03 E0= -.72644474E+03  d E =-.726445E+03  mag=     1.0000
  39 F= -.72644652E+03 E0= -.72644652E+03  d E =-.726447E+03  mag=     1.0000
  40 F= -.72644912E+03 E0= -.72644912E+03  d E =-.726449E+03  mag=     1.0000
  41 F= -.72645153E+03 E0= -.72645153E+03  d E =-.726452E+03  mag=     1.0000
  42 F= -.72645121E+03 E0= -.72645121E+03  d E =-.726451E+03  mag=     1.0000
  43 F= -.72645547E+03 E0= -.72645547E+03  d E =-.726455E+03  mag=     1.0000
  44 F= -.72645779E+03 E0= -.72645779E+03  d E =-.726458E+03  mag=     1.0000
  45 F= -.72646187E+03 E0= -.72646187E+03  d E =-.726462E+03  mag=     1.0000
  46 F= -.72646547E+03 E0= -.72646547E+03  d E =-.726465E+03  mag=     1.0000
  47 F= -.72646936E+03 E0= -.72646936E+03  d E =-.726469E+03  mag=     1.0000
  48 F= -.72647402E+03 E0= -.72647402E+03  d E =-.726474E+03  mag=     1.0000
  49 F= -.72647792E+03 E0= -.72647792E+03  d E =-.726478E+03  mag=     1.0000
  50 F= -.72648107E+03 E0= -.72648107E+03  d E =-.726481E+03  mag=     1.0000
  51 F= -.72648386E+03 E0= -.72648386E+03  d E =-.726484E+03  mag=     1.0000
  52 F= -.72648803E+03 E0= -.72648803E+03  d E =-.726488E+03  mag=     1.0000
  53 F= -.72649507E+03 E0= -.72649507E+03  d E =-.726495E+03  mag=     1.0000
  54 F= -.72650577E+03 E0= -.72650577E+03  d E =-.726506E+03  mag=     1.0000
  55 F= -.72651810E+03 E0= -.72651810E+03  d E =-.726518E+03  mag=     1.0000
  56 F= -.72652440E+03 E0= -.72652440E+03  d E =-.726524E+03  mag=     1.0000
  57 F= -.72653705E+03 E0= -.72653705E+03  d E =-.726537E+03  mag=     1.0000
  58 F= -.72654177E+03 E0= -.72654177E+03  d E =-.726542E+03  mag=     1.0000
  59 F= -.72655592E+03 E0= -.72655592E+03  d E =-.726556E+03  mag=     1.0000
   1 F= -.72655593E+03 E0= -.72655593E+03  d E =-.243725E-44  mag=     1.0000

       N       E                     dE             d eps       ncg     rms          rms(c)
DAV:   1    -0.726555928986E+03   -0.72656E+03   -0.55502E-05   600   0.369E-02    0.557E-03
DAV:   2    -0.726555931877E+03   -0.28916E-05   -0.33271E-05   540   0.135E-02    0.543E-03
DAV:   3    -0.726555932569E+03   -0.69202E-06   -0.39568E-06   540   0.544E-03    0.463E-03
DAV:   4    -0.726555933157E+03   -0.58790E-06   -0.22921E-06   540   0.964E-03
   1 F= -.72655593E+03 E0= -.72655593E+03  d E =-.243725E-44  mag=     1.0000

  free  energy   TOTEN  =      -726.55593316 eV
  energy  without entropy=     -726.55593316  energy(sigma->0) =     -726.55593316
```

It has 1 electron more than the nominal charges would give. It started from PET-MAD's structure, with the bonds round one or two ions bent to hold the extra charge, slightly shaken. In 61 steps F fell by 1.17 eV, E0 ended at −726.5559 eV, and the largest force ended at 0.091 eV/Å. The cell's moment is 1.00 μB. The relaxation and the second sampling of k took 27 min of wall time on 60 CPU cores.

Its atoms are H 1 to 54, Ca 55 to 65, Rb 66 to 83 and Sn 84 to 91. These are the relaxed atoms nearest to the defect, and any others that moved far or hold much spin, with the moments that VASP found in their spheres.

| Atom | From the defect (Å) | Offset x, y, z (Å) | Moved (Å) | Moment (μB) |
|---|---|---|---|---|
| Ca65 (the defect's) | 0.00 | 0.00 0.00 0.00 |  | 0.01 |
| H30 | 2.23 | 1.57 −1.33 −0.86 | 1.41 | 0.00 |
| H3 | 2.23 | −2.02 −0.87 −0.40 | 1.26 | 0.00 |
| H18 | 2.23 | 0.33 2.08 −0.75 | 0.36 | 0.00 |
| H13 | 2.27 | 1.56 −0.01 1.64 | 0.73 | 0.00 |
| H42 | 2.42 | −0.71 1.30 1.92 | 0.64 | 0.00 |
| H26 | 2.45 | 0.22 −1.97 1.44 | 0.38 | 0.00 |
| H28 | 2.83 | −0.66 0.80 −2.63 | 0.59 | 0.00 |
| H41 | 3.12 | −0.68 0.17 −3.04 | 0.71 | 0.00 |
| Ca61 | 3.28 | −0.14 −0.57 3.23 | 0.39 | 0.00 |
| Ca60 | 3.46 | 2.51 −2.12 1.08 | 0.34 | 0.03 |
| Ca59 | 3.54 | 0.03 3.35 1.13 | 0.58 | 0.00 |
| Rb82 | 3.55 | −0.65 −3.33 −1.05 | 2.27 | 0.01 |
| H37 | 3.64 | −2.32 −0.77 2.70 | 0.47 | 0.00 |
| H6 | 3.84 | 2.09 −0.21 −3.21 | 0.32 | 0.00 |
| H20 | 3.84 | 2.16 2.74 1.61 | 0.36 | 0.00 |
| Rb66 | 3.88 | 3.50 1.41 −0.90 | 0.43 | 0.08 |
| H27 | 3.92 | 0.43 −2.05 −3.31 | 0.77 | 0.00 |
| Ca55 | 3.97 | −3.20 −2.03 1.18 | 0.40 | 0.01 |
| H24 | 4.34 | −1.76 −3.63 1.59 | 1.07 | 0.00 |
| H19 | 4.36 | 2.37 0.34 −3.65 | 0.31 | 0.00 |
| Rb75 | 4.47 | −3.95 0.60 −2.00 | 1.86 | 0.02 |
| H47 | 4.51 | −2.92 3.18 1.33 | 0.70 | 0.00 |
| H10 | 4.71 | 3.81 −1.07 2.56 | 0.41 | 0.00 |

VASP's levels round the last filled one were these, in eV.

```
 spin component 1
 k-point     1 :       0.2300    0.3530    0.4170
  band No.  band energies     occupation
    196      -1.1373      1.00000
    197      -0.7655      1.00000
    198      -0.6953      1.00000
    199      -0.3707      1.00000
    200      -0.1897      1.00000
    201       1.3989      1.00000
    202       1.9103      0.00000
    203       2.0108      0.00000
    204       2.0468      0.00000
    205       2.1483      0.00000
    206       2.2008      0.00000
    207       2.2388      0.00000
 spin component 2
 k-point     1 :       0.2300    0.3530    0.4170
  band No.  band energies     occupation
    195      -1.2825      1.00000
    196      -1.1356      1.00000
    197      -0.7612      1.00000
    198      -0.6933      1.00000
    199      -0.3691      1.00000
    200      -0.1880      1.00000
    201       1.9091      0.00000
    202       1.9667      0.00000
    203       2.0454      0.00000
    204       2.0873      0.00000
    205       2.1952      0.00000
    206       2.2207      0.00000
```

The mean potential at the atoms differs from the perfect cell's so that −0.094 eV is added to each, and the perfect cell's highest filled level, −0.388 eV, is taken away. The shares are from VASP's projections on the atoms.

| Spin | Band | Level (eV) | Filling | Atoms spanned | Largest shares |
|---|---|---|---|---|---|
| up | 200 | 0.10 | 1.00 | 8.6 | Sn84 21%, Sn89 17%, Sn88 12% |
| up | 201 | 1.69 | 1.00 | 9.3 | Rb66 25%, Rb73 13%, Ca60 11% |
| up | 202 | 2.20 | 0.00 | 23.9 | Ca65 9%, Ca59 8%, Rb82 7% |
| down | 200 | 0.11 | 1.00 | 8.6 | Sn84 21%, Sn89 17%, Sn88 12% |
| down | 201 | 2.20 | 0.00 | 22.5 | Ca65 8%, Rb75 8%, Rb73 7% |

VASP's potentials at the atoms were these, in eV.

```
       1 -40.4026       2 -38.2195       3 -36.4860       4 -38.1649       5 -38.1230
       6 -39.9161       7 -38.2613       8 -37.9279       9 -34.9309      10 -36.3945
      11 -35.6447      12 -38.1131      13 -36.7581      14 -40.4084      15 -36.5133
      16 -36.1688      17 -35.9880      18 -36.4891      19 -39.9340      20 -36.3895
      21 -36.3946      22 -37.9782      23 -35.9035      24 -36.4525      25 -36.2532
      26 -36.6814      27 -38.1288      28 -40.7108      29 -38.2315      30 -36.1969
      31 -38.1933      32 -38.1614      33 -40.1223      34 -38.2485      35 -38.0181
      36 -34.9248      37 -36.7178      38 -35.9237      39 -38.1611      40 -36.2777
      41 -40.6738      42 -37.0293      43 -35.8253      44 -36.1059      45 -35.6197
      46 -40.1424      47 -36.3472      48 -36.3682      49 -37.9577      50 -36.1417
      51 -36.4620      52 -36.4799      53 -36.4647      54 -38.1962      55 -53.0669
      56 -52.4489      57 -52.5477      58 -52.9643      59 -53.1643      60 -52.7042
      61 -52.7508      62 -52.6720      63 -52.8856      64 -52.9201      65 -53.4598
      66 -18.0143      67 -17.9730      68 -17.6720      69 -17.8890      70 -18.0180
      71 -17.8980      72 -18.3025      73 -17.8924      74 -18.3582      75 -18.2279
      76 -17.9400      77 -17.8196      78 -18.0646      79 -17.6331      80 -17.8980
      81 -18.4678      82 -18.0878      83 -18.2115      84-111.4531      85-111.6008
      86-111.6456      87-111.5414      88-111.5086      89-111.5804      90-111.6953
      91-111.6555
```

The point-charge model gives +0.168 eV for the images. Beyond 4.64 Å the 65 far atoms' potentials differ from the model's by −0.086 V, with a scatter of 0.123 V. So E_corr = 0.168 − (+1)(−0.086) = +0.254 eV.

E_defect − E_perfect = −726.5559 − (−718.9860) = −7.570 eV.

With the second sampling of k the same atoms gave this.

```
   1 F= -.72659397E+03 E0= -.72659397E+03  d E =-.456528E-12  mag=     1.0001
```

There the difference is −726.5940 − (−718.9841) = −7.610 eV. The error bar is √(0.040² + 0.123² + 0.041²), which is rounded to 0.14 eV.

Against the pure elements, with E_F = 0, E_f = −7.570 + (0.254) − (−6.751) + (+1)(−0.553) = −1.12 ± 0.14 eV. It becomes −1.12 − (−2.03) = 0.91 eV when fixed by the rival phases.

##### Charge 0

VASP printed this energy after each step of the relaxation, in eV, and then these last iterations.

```
   1 F= -.72370202E+03 E0= -.72370181E+03  d E =-.427755E-03
   1 F= -.72370607E+03 E0= -.72370604E+03  d E =-.723706E+03
   2 F= -.72400383E+03 E0= -.72400382E+03  d E =-.724004E+03
   3 F= -.72399091E+03 E0= -.72399090E+03  d E =-.723991E+03
   4 F= -.72416537E+03 E0= -.72416537E+03  d E =-.724165E+03
   5 F= -.72414295E+03 E0= -.72414295E+03  d E =-.724143E+03
   6 F= -.72421108E+03 E0= -.72421108E+03  d E =-.724211E+03
   7 F= -.72424857E+03 E0= -.72424857E+03  d E =-.724249E+03
   8 F= -.72425474E+03 E0= -.72425474E+03  d E =-.724255E+03
   9 F= -.72427553E+03 E0= -.72427553E+03  d E =-.724276E+03
  10 F= -.72428430E+03 E0= -.72428430E+03  d E =-.724284E+03
  11 F= -.72429477E+03 E0= -.72429477E+03  d E =-.724295E+03
  12 F= -.72430820E+03 E0= -.72430820E+03  d E =-.724308E+03
  13 F= -.72432647E+03 E0= -.72432647E+03  d E =-.724326E+03
  14 F= -.72435419E+03 E0= -.72435419E+03  d E =-.724354E+03
  15 F= -.72437170E+03 E0= -.72437170E+03  d E =-.724372E+03
  16 F= -.72439803E+03 E0= -.72439803E+03  d E =-.724398E+03
  17 F= -.72442158E+03 E0= -.72442158E+03  d E =-.724422E+03
  18 F= -.72444684E+03 E0= -.72444684E+03  d E =-.724447E+03
  19 F= -.72446177E+03 E0= -.72446177E+03  d E =-.724462E+03
  20 F= -.72449004E+03 E0= -.72449004E+03  d E =-.724490E+03
  21 F= -.72451416E+03 E0= -.72451416E+03  d E =-.724514E+03
  22 F= -.72456933E+03 E0= -.72456933E+03  d E =-.724569E+03
  23 F= -.72458235E+03 E0= -.72458235E+03  d E =-.724582E+03
  24 F= -.72462362E+03 E0= -.72462362E+03  d E =-.724624E+03
  25 F= -.72461466E+03 E0= -.72461466E+03  d E =-.724615E+03
  26 F= -.72463534E+03 E0= -.72463534E+03  d E =-.724635E+03
  27 F= -.72462017E+03 E0= -.72462017E+03  d E =-.724620E+03
  28 F= -.72466418E+03 E0= -.72466418E+03  d E =-.724664E+03
  29 F= -.72466204E+03 E0= -.72466204E+03  d E =-.724662E+03
  30 F= -.72467973E+03 E0= -.72467973E+03  d E =-.724680E+03
  31 F= -.72467708E+03 E0= -.72467708E+03  d E =-.724677E+03
  32 F= -.72468778E+03 E0= -.72468778E+03  d E =-.724688E+03
  33 F= -.72468799E+03 E0= -.72468799E+03  d E =-.724688E+03
  34 F= -.72469383E+03 E0= -.72469383E+03  d E =-.724694E+03
  35 F= -.72469489E+03 E0= -.72469489E+03  d E =-.724695E+03
  36 F= -.72469920E+03 E0= -.72469920E+03  d E =-.724699E+03
  37 F= -.72470049E+03 E0= -.72470049E+03  d E =-.724700E+03
  38 F= -.72470436E+03 E0= -.72470436E+03  d E =-.724704E+03
  39 F= -.72470520E+03 E0= -.72470520E+03  d E =-.724705E+03
  40 F= -.72470974E+03 E0= -.72470974E+03  d E =-.724710E+03
  41 F= -.72471184E+03 E0= -.72471184E+03  d E =-.724712E+03
  42 F= -.72471845E+03 E0= -.72471845E+03  d E =-.724718E+03
  43 F= -.72473065E+03 E0= -.72473065E+03  d E =-.724731E+03
  44 F= -.72475059E+03 E0= -.72475059E+03  d E =-.724751E+03
  45 F= -.72477792E+03 E0= -.72477792E+03  d E =-.724778E+03
  46 F= -.72472072E+03 E0= -.72472072E+03  d E =-.724721E+03
  47 F= -.72480821E+03 E0= -.72480821E+03  d E =-.724808E+03
  48 F= -.72480902E+03 E0= -.72480902E+03  d E =-.724809E+03
  49 F= -.72482806E+03 E0= -.72482806E+03  d E =-.724828E+03
  50 F= -.72482973E+03 E0= -.72482973E+03  d E =-.724830E+03
  51 F= -.72483835E+03 E0= -.72483835E+03  d E =-.724838E+03
  52 F= -.72484015E+03 E0= -.72484015E+03  d E =-.724840E+03
  53 F= -.72484416E+03 E0= -.72484416E+03  d E =-.724844E+03
  54 F= -.72484682E+03 E0= -.72484682E+03  d E =-.724847E+03
  55 F= -.72485049E+03 E0= -.72485049E+03  d E =-.724850E+03
  56 F= -.72485238E+03 E0= -.72485238E+03  d E =-.724852E+03
  57 F= -.72485546E+03 E0= -.72485546E+03  d E =-.724855E+03
  58 F= -.72485553E+03 E0= -.72485553E+03  d E =-.724856E+03
  59 F= -.72485812E+03 E0= -.72485812E+03  d E =-.724858E+03
   1 F= -.72485845E+03 E0= -.72485845E+03  d E =-.151809E-07

       N       E                     dE             d eps       ncg     rms          rms(c)
...
DAV:   2    -0.724908931400E+03    0.27950E+00   -0.11088E+00   480   0.298E+00    0.157E+00
DAV:   3    -0.724854446251E+03    0.54485E-01   -0.36897E-01   512   0.189E+00    0.701E-01
DAV:   4    -0.724858695716E+03   -0.42495E-02   -0.96884E-02   472   0.750E-01    0.362E-01
DAV:   5    -0.724859691572E+03   -0.99586E-03   -0.43522E-02   464   0.513E-01    0.215E-01
DAV:   6    -0.724858351974E+03    0.13396E-02   -0.11953E-02   472   0.285E-01    0.763E-02
DAV:   7    -0.724858450257E+03   -0.98283E-04   -0.11922E-03   440   0.887E-02
   1 F= -.72485845E+03 E0= -.72485845E+03  d E =-.151809E-07

  free  energy   TOTEN  =      -724.85845026 eV
  energy  without entropy=     -724.85845024  energy(sigma->0) =     -724.85845025
```

It started from PET-MAD's structure, slightly shaken. In 61 steps F fell by 1.16 eV, E0 ended at −724.8584 eV, and the largest force ended at 0.051 eV/Å. Its electrons are even in number, and this run had no unpaired spins. The relaxation and the second sampling of k took 52 min of wall time on 16 CPU cores.

Its atoms are H 1 to 54, Ca 55 to 65, Rb 66 to 83 and Sn 84 to 91. These are the relaxed atoms nearest to the defect, and any others that moved far.

| Atom | From the defect (Å) | Offset x, y, z (Å) | Moved (Å) |
|---|---|---|---|
| Ca65 (the defect's) | 0.00 | 0.00 0.00 0.00 |  |
| H30 | 2.23 | 1.63 −1.32 −0.77 | 1.35 |
| H18 | 2.23 | 0.04 2.10 −0.75 | 0.25 |
| H3 | 2.28 | −2.04 −0.90 −0.50 | 1.10 |
| H13 | 2.28 | 1.45 −0.03 1.76 | 0.80 |
| H42 | 2.30 | −0.94 1.13 1.77 | 0.96 |
| H26 | 2.38 | −0.21 −1.89 1.43 | 0.81 |
| H28 | 2.77 | −0.32 0.81 −2.63 | 0.63 |
| H41 | 3.03 | −0.49 0.17 −2.98 | 0.83 |
| Ca61 | 3.33 | −0.32 −0.49 3.28 | 0.39 |
| Rb82 | 3.38 | −0.42 −3.08 −1.33 | 2.06 |
| Ca60 | 3.38 | 2.38 −2.07 1.22 | 0.42 |
| Ca59 | 3.49 | −0.19 3.26 1.21 | 0.63 |
| Rb75 | 3.70 | −3.17 1.67 −0.95 | 0.39 |
| Ca55 | 3.76 | −2.84 −2.13 1.27 | 0.46 |
| H37 | 3.85 | −2.55 −0.61 2.82 | 0.58 |
| Rb66 | 3.92 | 3.41 1.83 −0.60 | 0.37 |
| H20 | 3.93 | 1.63 2.67 2.38 | 1.15 |
| H6 | 3.95 | 2.60 −0.07 −2.97 | 0.45 |
| H47 | 4.25 | −2.48 3.16 1.40 | 1.04 |
| H25 | 4.40 | 1.33 −4.15 0.59 | 0.30 |
| H19 | 4.41 | 2.72 0.51 −3.44 | 0.46 |
| H24 | 4.44 | −1.66 −4.03 0.87 | 0.36 |
| Ca62 | 4.53 | −2.92 1.63 3.06 | 0.37 |

VASP's levels round the last filled one were these, in eV.

```
 k-point     1 :       0.2300    0.3530    0.4170
  band No.  band energies     occupation
    196      -1.1853      2.00000
    197      -0.8108      2.00000
    198      -0.7573      2.00000
    199      -0.4736      2.00000
    200      -0.2472      2.00000
    201       1.7173      2.00000
    202       1.8681      0.00000
    203       1.9991      0.00000
    204       2.0602      0.00000
    205       2.1088      0.00000
    206       2.1982      0.00000
    207       2.2665      0.00000
```

The mean potential at the atoms differs from the perfect cell's so that −0.097 eV is added to each, and the perfect cell's highest filled level, −0.388 eV, is taken away. The shares are from VASP's projections on the atoms.

| Band | Level (eV) | Filling | Atoms spanned | Largest shares |
|---|---|---|---|---|
| 201 | 2.01 | 1.00 | 20.2 | Rb73 12%, Rb66 11%, Ca60 6% |
| 202 | 2.16 | 0.00 | 29.3 | Sn86 7%, Sn90 6%, Sn88 5% |

The orbital that holds the electron, or part of it, spans 20.2 atoms and lies near the conduction band's edge, so the electron has gone to the band. From this start the defect doesn't localise that carrier, so this isn't counted as a charge state of its own. The carrier is taken as free, which leaves out any weaker binding.

##### Its transition levels

Its lowest states cross where E_F = (−1.12 − (−2.79))/1 = 1.68 eV, from +2 to +1.

#### The Ca-on-Rb antisite, on site Rb5

##### Charge +1

VASP printed this energy after each step of the relaxation, in eV, and then these last iterations.

```
   1 F= -.71186922E+03 E0= -.71186922E+03  d E =-.540691E-30
   1 F= -.71281703E+03 E0= -.71281703E+03  d E =-.712817E+03
   2 F= -.71333749E+03 E0= -.71333749E+03  d E =-.713337E+03
   3 F= -.71342508E+03 E0= -.71342508E+03  d E =-.713425E+03
   4 F= -.71343759E+03 E0= -.71343759E+03  d E =-.713438E+03
   5 F= -.71350658E+03 E0= -.71350658E+03  d E =-.713507E+03
   6 F= -.71355104E+03 E0= -.71355104E+03  d E =-.713551E+03
   7 F= -.71358072E+03 E0= -.71358072E+03  d E =-.713581E+03
   8 F= -.71362064E+03 E0= -.71362064E+03  d E =-.713621E+03
   9 F= -.71363244E+03 E0= -.71363244E+03  d E =-.713632E+03
  10 F= -.71364449E+03 E0= -.71364449E+03  d E =-.713644E+03
  11 F= -.71365341E+03 E0= -.71365341E+03  d E =-.713653E+03
  12 F= -.71366315E+03 E0= -.71366315E+03  d E =-.713663E+03
  13 F= -.71367506E+03 E0= -.71367506E+03  d E =-.713675E+03
  14 F= -.71368237E+03 E0= -.71368237E+03  d E =-.713682E+03
  15 F= -.71368990E+03 E0= -.71368990E+03  d E =-.713690E+03
  16 F= -.71370140E+03 E0= -.71370140E+03  d E =-.713701E+03
  17 F= -.71371950E+03 E0= -.71371950E+03  d E =-.713720E+03
  18 F= -.71374166E+03 E0= -.71374166E+03  d E =-.713742E+03
  19 F= -.71376967E+03 E0= -.71376967E+03  d E =-.713770E+03
  20 F= -.71378162E+03 E0= -.71378162E+03  d E =-.713782E+03
  21 F= -.71382758E+03 E0= -.71382758E+03  d E =-.713828E+03
  22 F= -.71386097E+03 E0= -.71386097E+03  d E =-.713861E+03
  23 F= -.71390889E+03 E0= -.71390889E+03  d E =-.713909E+03
  24 F= -.71390967E+03 E0= -.71390967E+03  d E =-.713910E+03
  25 F= -.71393003E+03 E0= -.71393003E+03  d E =-.713930E+03
  26 F= -.71389770E+03 E0= -.71389770E+03  d E =-.713898E+03
  27 F= -.71397942E+03 E0= -.71397942E+03  d E =-.713979E+03
  28 F= -.71397320E+03 E0= -.71397320E+03  d E =-.713973E+03
  29 F= -.71399875E+03 E0= -.71399875E+03  d E =-.713999E+03
  30 F= -.71399550E+03 E0= -.71399550E+03  d E =-.713996E+03
  31 F= -.71400791E+03 E0= -.71400791E+03  d E =-.714008E+03
  32 F= -.71400710E+03 E0= -.71400710E+03  d E =-.714007E+03
  33 F= -.71401263E+03 E0= -.71401263E+03  d E =-.714013E+03
  34 F= -.71401200E+03 E0= -.71401200E+03  d E =-.714012E+03
  35 F= -.71401494E+03 E0= -.71401494E+03  d E =-.714015E+03
  36 F= -.71401397E+03 E0= -.71401397E+03  d E =-.714014E+03
  37 F= -.71401623E+03 E0= -.71401623E+03  d E =-.714016E+03
   1 F= -.71401566E+03 E0= -.71401566E+03  d E =-.761985E-17

       N       E                     dE             d eps       ncg     rms          rms(c)
...
DAV:   2    -0.714067094080E+03    0.21702E+00   -0.65525E-01   468   0.246E+00    0.134E+00
DAV:   3    -0.714013258456E+03    0.53836E-01   -0.39733E-01   504   0.192E+00    0.466E-01
DAV:   4    -0.714016249401E+03   -0.29909E-02   -0.63604E-02   464   0.691E-01    0.278E-01
DAV:   5    -0.714015670252E+03    0.57915E-03   -0.49680E-03   472   0.261E-01    0.808E-02
DAV:   6    -0.714015640814E+03    0.29438E-04   -0.28412E-03   432   0.151E-01    0.378E-02
DAV:   7    -0.714015661030E+03   -0.20216E-04   -0.20872E-04   264   0.453E-02
   1 F= -.71401566E+03 E0= -.71401566E+03  d E =-.761985E-17

  free  energy   TOTEN  =      -714.01566103 eV
  energy  without entropy=     -714.01566103  energy(sigma->0) =     -714.01566103
```

At this charge every ion could keep its nominal one. It started from the perfect crystal's positions, slightly shaken. In 39 steps F fell by 2.15 eV, E0 ended at −714.0157 eV, and the largest force ended at 0.040 eV/Å. Its electrons are even in number, and this run had no unpaired spins. The relaxation and the second sampling of k took 37 min of wall time on 16 CPU cores.

Its atoms are H 1 to 54, Ca 55 to 65, Rb 66 to 82 and Sn 83 to 90. These are the relaxed atoms nearest to the defect, and any others that moved far.

| Atom | From the defect (Å) | Offset x, y, z (Å) | Moved (Å) |
|---|---|---|---|
| Ca65 (the defect's) | 0.00 | 0.00 0.00 0.00 | 0.69 |
| H36 | 2.21 | 0.26 −0.29 2.18 | 0.96 |
| H11 | 2.33 | −0.99 −2.11 −0.05 | 0.24 |
| H17 | 2.34 | −2.30 0.35 −0.22 | 0.56 |
| H15 | 2.39 | −0.73 −0.71 −2.16 | 0.14 |
| H43 | 2.40 | 1.61 −1.78 −0.13 | 0.43 |
| H44 | 2.50 | 2.09 0.81 −1.10 | 1.43 |
| H48 | 2.65 | −0.26 2.10 −1.59 | 0.45 |
| Ca56 | 3.37 | 0.41 −2.88 −1.70 | 0.22 |
| Ca64 | 3.47 | 0.83 0.53 −3.33 | 0.18 |
| Ca57 | 3.49 | −2.72 −1.66 −1.42 | 0.40 |
| H40 | 3.69 | 1.71 −1.51 −2.90 | 0.33 |
| Ca58 | 3.82 | −2.53 1.85 −2.19 | 0.42 |
| Ca62 | 3.85 | 3.38 −1.13 −1.45 | 0.16 |
| Rb69 | 3.96 | 0.75 3.86 0.47 | 0.34 |
| Rb67 | 4.04 | −2.57 0.17 3.11 | 0.42 |
| H20 | 4.47 | −3.72 −0.02 −2.49 | 0.82 |
| H10 | 4.56 | −1.66 −3.62 −2.22 | 0.38 |
| H50 | 4.62 | −3.03 3.45 −0.53 | 0.59 |
| H47 | 4.87 | 3.68 0.33 −3.17 | 0.86 |
| H16 | 4.95 | −4.20 −2.63 −0.03 | 0.43 |
| Ca63 | 4.96 | 3.59 2.46 −2.38 | 0.32 |
| Ca60 | 5.18 | −0.06 3.92 −3.39 | 0.38 |
| Rb70 | 5.26 | −5.23 0.28 0.42 | 0.46 |

VASP's levels round the last filled one were these, in eV.

```
 k-point     1 :       0.2300    0.3530    0.4170
  band No.  band energies     occupation
    192      -1.3463      2.00000
    193      -1.2702      2.00000
    194      -0.7050      2.00000
    195      -0.6446      2.00000
    196      -0.5672      2.00000
    197      -0.3610      2.00000
    198       1.7321      0.00000
    199       1.8548      0.00000
    200       1.9829      0.00000
    201       2.0579      0.00000
    202       2.1116      0.00000
    203       2.2074      0.00000
```

The mean potential at the atoms differs from the perfect cell's so that −0.057 eV is added to each, and the perfect cell's highest filled level, −0.388 eV, is taken away. The shares are from VASP's projections on the atoms.

| Band | Level (eV) | Filling | Atoms spanned | Largest shares |
|---|---|---|---|---|
| 197 | −0.03 | 1.00 | 7.3 | Sn87 23%, Sn84 23%, H9 13% |
| 198 | 2.06 | 0.00 | 14.8 | Ca62 14%, Rb70 11%, Ca63 11% |

VASP's potentials at the atoms were these, in eV.

```
       1 -40.2424       2 -38.3340       3 -35.7129       4 -38.2079       5 -38.0673
       6 -39.9717       7 -38.1717       8 -37.9917       9 -35.0260      10 -36.7414
      11 -36.4778      12 -38.1853      13 -36.3831      14 -40.2254      15 -37.0874
      16 -36.3213      17 -36.4077      18 -35.7524      19 -40.0032      20 -36.6328
      21 -36.5548      22 -37.8121      23 -36.1833      24 -36.2191      25 -36.2645
      26 -36.5052      27 -38.0252      28 -40.4519      29 -38.3567      30 -35.7489
      31 -38.1847      32 -38.0049      33 -39.8931      34 -38.1510      35 -38.0664
      36 -35.6934      37 -36.7083      38 -35.9201      39 -38.2072      40 -36.3972
      41 -40.4607      42 -36.5627      43 -36.5591      44 -36.7871      45 -35.6613
      46 -39.9488      47 -36.5189      48 -36.6292      49 -37.8330      50 -36.0870
      51 -36.6473      52 -36.1155      53 -36.6408      54 -38.0185      55 -52.8873
      56 -52.8172      57 -52.8480      58 -53.0549      59 -52.7128      60 -53.0650
      61 -52.7058      62 -52.7672      63 -53.1152      64 -53.0112      65 -53.4471
      66 -18.1658      67 -18.2071      68 -18.1232      69 -18.2275      70 -18.1810
      71 -17.9200      72 -18.2926      73 -18.0920      74 -17.8926      75 -17.9371
      76 -18.2697      77 -17.8673      78 -18.0310      79 -18.3014      80 -18.4240
      81 -17.9812      82 -18.0112      83-111.5939      84-111.6766      85-111.5534
      86-111.4846      87-111.5952      88-111.6745      89-111.5214      90-111.4568
```

The point-charge model gives +0.168 eV for the images. Beyond 4.64 Å the 66 far atoms' potentials differ from the model's by −0.062 V, with a scatter of 0.099 V. So E_corr = 0.168 − (+1)(−0.062) = +0.231 eV.

E_defect − E_perfect = −714.0157 − (−718.9860) = 4.970 eV.

With the second sampling of k the same atoms gave this.

```
   1 F= -.71403897E+03 E0= -.71403897E+03  d E =-.190546E-29
```

There the difference is −714.0390 − (−718.9841) = 4.945 eV. The error bar is √(0.025² + 0.099² + 0.002²), which is rounded to 0.10 eV.

Against the pure elements, with E_F = 0, E_f = 4.970 + (0.231) + (−13.635) − (−6.751) + (+1)(−0.553) = −2.24 ± 0.10 eV. It becomes −2.24 + (−0.49) − (−2.03) = −0.70 eV when fixed by the rival phases.

##### Charge 0

VASP printed this energy after each step of the relaxation, in eV, and then these last iterations.

```
   1 F= -.71171294E+03 E0= -.71171250E+03  d E =-.885549E-03  mag=     0.9998
   1 F= -.71080546E+03 E0= -.71080546E+03  d E =-.710805E+03  mag=     1.0000
   2 F= -.71182773E+03 E0= -.71182773E+03  d E =-.711828E+03  mag=     1.0000
   3 F= -.71188944E+03 E0= -.71188944E+03  d E =-.711889E+03  mag=     1.0000
   4 F= -.71193699E+03 E0= -.71193699E+03  d E =-.711937E+03  mag=     1.0000
   5 F= -.71193856E+03 E0= -.71193856E+03  d E =-.711939E+03  mag=     1.0000
   6 F= -.71198180E+03 E0= -.71198180E+03  d E =-.711982E+03  mag=     1.0000
   7 F= -.71195388E+03 E0= -.71195388E+03  d E =-.711954E+03  mag=     1.0000
   8 F= -.71201598E+03 E0= -.71201598E+03  d E =-.712016E+03  mag=     1.0000
   9 F= -.71203948E+03 E0= -.71203948E+03  d E =-.712039E+03  mag=     1.0000
  10 F= -.71204785E+03 E0= -.71204785E+03  d E =-.712048E+03  mag=     1.0000
  11 F= -.71206720E+03 E0= -.71206720E+03  d E =-.712067E+03  mag=     1.0000
  12 F= -.71208013E+03 E0= -.71208013E+03  d E =-.712080E+03  mag=     1.0000
  13 F= -.71210762E+03 E0= -.71210762E+03  d E =-.712108E+03  mag=     1.0000
  14 F= -.71210835E+03 E0= -.71210835E+03  d E =-.712108E+03  mag=     1.0000
  15 F= -.71212531E+03 E0= -.71212531E+03  d E =-.712125E+03  mag=     1.0000
  16 F= -.71212747E+03 E0= -.71212747E+03  d E =-.712127E+03  mag=     1.0000
  17 F= -.71213838E+03 E0= -.71213838E+03  d E =-.712138E+03  mag=     1.0000
  18 F= -.71213922E+03 E0= -.71213922E+03  d E =-.712139E+03  mag=     1.0000
  19 F= -.71214635E+03 E0= -.71214635E+03  d E =-.712146E+03  mag=     1.0000
  20 F= -.71214761E+03 E0= -.71214761E+03  d E =-.712148E+03  mag=     1.0000
  21 F= -.71215291E+03 E0= -.71215291E+03  d E =-.712153E+03  mag=     1.0000
  22 F= -.71215523E+03 E0= -.71215523E+03  d E =-.712155E+03  mag=     1.0000
  23 F= -.71216118E+03 E0= -.71216118E+03  d E =-.712161E+03  mag=     1.0000
  24 F= -.71216846E+03 E0= -.71216846E+03  d E =-.712168E+03  mag=     1.0000
  25 F= -.71217896E+03 E0= -.71217896E+03  d E =-.712179E+03  mag=     1.0000
  26 F= -.71218958E+03 E0= -.71218958E+03  d E =-.712190E+03  mag=     1.0000
  27 F= -.71219860E+03 E0= -.71219860E+03  d E =-.712199E+03  mag=     1.0000
  28 F= -.71221424E+03 E0= -.71221424E+03  d E =-.712214E+03  mag=     1.0000
  29 F= -.71222120E+03 E0= -.71222120E+03  d E =-.712221E+03  mag=     1.0000
  30 F= -.71223275E+03 E0= -.71223275E+03  d E =-.712233E+03  mag=     1.0000
  31 F= -.71224427E+03 E0= -.71224427E+03  d E =-.712244E+03  mag=     1.0000
  32 F= -.71225171E+03 E0= -.71225171E+03  d E =-.712252E+03  mag=     1.0000
  33 F= -.71225798E+03 E0= -.71225798E+03  d E =-.712258E+03  mag=     1.0000
  34 F= -.71226278E+03 E0= -.71226278E+03  d E =-.712263E+03  mag=     1.0000
  35 F= -.71226744E+03 E0= -.71226744E+03  d E =-.712267E+03  mag=     1.0000
  36 F= -.71227101E+03 E0= -.71227101E+03  d E =-.712271E+03  mag=     1.0000
  37 F= -.71227377E+03 E0= -.71227377E+03  d E =-.712274E+03  mag=     1.0000
  38 F= -.71227630E+03 E0= -.71227630E+03  d E =-.712276E+03  mag=     1.0000
  39 F= -.71227780E+03 E0= -.71227780E+03  d E =-.712278E+03  mag=     1.0000
  40 F= -.71228008E+03 E0= -.71228008E+03  d E =-.712280E+03  mag=     1.0000
  41 F= -.71228191E+03 E0= -.71228191E+03  d E =-.712282E+03  mag=     1.0000
  42 F= -.71228667E+03 E0= -.71228667E+03  d E =-.712287E+03  mag=     1.0000
  43 F= -.71230778E+03 E0= -.71230778E+03  d E =-.712308E+03  mag=     1.0000
  44 F= -.71232845E+03 E0= -.71232845E+03  d E =-.712328E+03  mag=     1.0000
  45 F= -.71234514E+03 E0= -.71234514E+03  d E =-.712345E+03  mag=     1.0000
  46 F= -.71236992E+03 E0= -.71236992E+03  d E =-.712370E+03  mag=     1.0000
  47 F= -.71238700E+03 E0= -.71238700E+03  d E =-.712387E+03  mag=     1.0000
  48 F= -.71240131E+03 E0= -.71240131E+03  d E =-.712401E+03  mag=     1.0000
  49 F= -.71241005E+03 E0= -.71241005E+03  d E =-.712410E+03  mag=     1.0000
  50 F= -.71240799E+03 E0= -.71240799E+03  d E =-.712408E+03  mag=     1.0000
  51 F= -.71241631E+03 E0= -.71241631E+03  d E =-.712416E+03  mag=     1.0000
  52 F= -.71241728E+03 E0= -.71241728E+03  d E =-.712417E+03  mag=     1.0000
  53 F= -.71242258E+03 E0= -.71242258E+03  d E =-.712423E+03  mag=     1.0000
  54 F= -.71242305E+03 E0= -.71242305E+03  d E =-.712423E+03  mag=     1.0000
  55 F= -.71242633E+03 E0= -.71242633E+03  d E =-.712426E+03  mag=     1.0000
   1 F= -.71242645E+03 E0= -.71242645E+03  d E =-.136938E-22  mag=     1.0000

       N       E                     dE             d eps       ncg     rms          rms(c)
...
DAV:   4    -0.712430407973E+03   -0.10809E-02   -0.49467E-02   900   0.596E-01    0.271E-01
DAV:   5    -0.712427751081E+03    0.26569E-02   -0.48348E-03   915   0.295E-01    0.620E-02
DAV:   6    -0.712427291387E+03    0.45969E-03   -0.33846E-03   900   0.165E-01    0.588E-02
DAV:   7    -0.712426841318E+03    0.45007E-03   -0.54252E-04   675   0.103E-01    0.306E-02
DAV:   8    -0.712426392243E+03    0.44908E-03   -0.11867E-03   780   0.149E-01    0.366E-02
DAV:   9    -0.712426454143E+03   -0.61900E-04   -0.10575E-03   720   0.687E-02
   1 F= -.71242645E+03 E0= -.71242645E+03  d E =-.136938E-22  mag=     1.0000

  free  energy   TOTEN  =      -712.42645414 eV
  energy  without entropy=     -712.42645414  energy(sigma->0) =     -712.42645414
```

It has 1 electron more than the nominal charges would give. It started from PET-MAD's structure, with the bonds round one or two ions bent to hold the extra charge, slightly shaken. In 57 steps F fell by 0.71 eV, E0 ended at −712.4265 eV, and the largest force ended at 0.064 eV/Å. The cell's moment is 1.00 μB. The relaxation and the second sampling of k took 17 min of wall time on 60 CPU cores.

Its atoms are H 1 to 54, Ca 55 to 65, Rb 66 to 82 and Sn 83 to 90. These are the relaxed atoms nearest to the defect, and any others that moved far or hold much spin, with the moments that VASP found in their spheres.

| Atom | From the defect (Å) | Offset x, y, z (Å) | Moved (Å) | Moment (μB) |
|---|---|---|---|---|
| Ca65 (the defect's) | 0.00 | 0.00 0.00 0.00 | 0.76 | 0.06 |
| H36 | 2.24 | 0.26 −0.27 2.21 | 1.01 | 0.00 |
| H11 | 2.30 | −0.92 −2.11 −0.04 | 0.21 | 0.00 |
| H17 | 2.32 | −2.28 0.33 −0.27 | 0.48 | 0.00 |
| H15 | 2.41 | −0.64 −0.75 −2.20 | 0.21 | 0.00 |
| H43 | 2.43 | 1.71 −1.72 −0.06 | 0.52 | 0.00 |
| H48 | 2.59 | −0.19 2.05 −1.58 | 0.51 | 0.00 |
| Ca56 | 3.36 | 0.55 −2.87 −1.67 | 0.23 | 0.01 |
| Ca57 | 3.45 | −2.62 −1.70 −1.46 | 0.42 | 0.00 |
| Ca64 | 3.52 | 0.97 0.48 −3.35 | 0.15 | 0.05 |
| Ca58 | 3.78 | −2.48 1.81 −2.21 | 0.47 | 0.01 |
| H40 | 3.82 | 1.87 −1.57 −2.94 | 0.30 | 0.00 |
| Rb68 | 3.88 | 0.44 −3.14 2.23 | 0.31 | 0.01 |
| Rb67 | 3.95 | −2.53 0.18 3.03 | 0.37 | 0.00 |
| Rb69 | 3.98 | 0.87 3.85 0.48 | 0.31 | 0.01 |
| Rb76 | 4.15 | 3.42 0.07 2.35 | 0.50 | 0.00 |
| H44 | 4.22 | 4.12 0.85 −0.36 | 0.75 | 0.00 |
| H50 | 4.42 | −2.80 3.40 −0.45 | 0.53 | 0.00 |
| H20 | 4.43 | −3.56 −0.09 −2.63 | 0.75 | 0.00 |
| H10 | 4.51 | −1.53 −3.61 −2.21 | 0.35 | 0.00 |
| H51 | 4.83 | 1.97 2.54 −3.60 | 0.31 | 0.00 |
| H16 | 4.85 | −4.06 −2.65 −0.04 | 0.43 | 0.00 |
| H47 | 4.90 | 3.72 0.32 −3.17 | 0.79 | 0.00 |
| Ca60 | 5.07 | 0.10 3.83 −3.32 | 0.38 | 0.00 |

VASP's levels round the last filled one were these, in eV.

```
 spin component 1
 k-point     1 :       0.2300    0.3530    0.4170
  band No.  band energies     occupation
    193      -1.3788      1.00000
    194      -0.8685      1.00000
    195      -0.8184      1.00000
    196      -0.7061      1.00000
    197      -0.5136      1.00000
    198       0.9817      1.00000
    199       1.8420      0.00000
    200       1.9582      0.00000
    201       2.0593      0.00000
    202       2.0952      0.00000
    203       2.1921      0.00000
    204       2.2463      0.00000
 spin component 2
 k-point     1 :       0.2300    0.3530    0.4170
  band No.  band energies     occupation
    192      -1.4530      1.00000
    193      -1.3775      1.00000
    194      -0.8681      1.00000
    195      -0.8180      1.00000
    196      -0.7045      1.00000
    197      -0.5128      1.00000
    198       1.8204      0.00000
    199       1.9261      0.00000
    200       2.0507      0.00000
    201       2.0879      0.00000
    202       2.1580      0.00000
    203       2.2432      0.00000
```

The mean potential at the atoms differs from the perfect cell's so that −0.066 eV is added to each, and the perfect cell's highest filled level, −0.388 eV, is taken away. The shares are from VASP's projections on the atoms.

| Spin | Band | Level (eV) | Filling | Atoms spanned | Largest shares |
|---|---|---|---|---|---|
| up | 198 | 1.30 | 1.00 | 8.7 | Ca65 20%, Ca64 18%, Ca62 15% |
| up | 199 | 2.16 | 0.00 | 23.5 | Sn83 9%, Sn85 9%, Rb80 7% |
| down | 197 | −0.19 | 1.00 | 7.4 | Sn87 23%, Sn84 22%, H9 14% |
| down | 198 | 2.14 | 0.00 | 28.4 | Sn83 6%, Sn85 6%, Rb68 5% |

E_defect − E_perfect = −712.4265 − (−718.9860) = 6.560 eV.

With the second sampling of k the same atoms gave this.

```
   1 F= -.71245575E+03 E0= -.71245575E+03  d E =-.111577E-28  mag=     1.0000
```

There the difference is −712.4557 − (−718.9841) = 6.528 eV. The error bar is √(0.031² + 0.002²), which is rounded to 0.03 eV.

Against the pure elements, with E_F = 0, E_f = 6.560 + (−13.635) − (−6.751) = −0.32 ± 0.03 eV. It becomes −0.32 + (−0.49) − (−2.03) = 1.21 eV when fixed by the rival phases.

##### Charge −1

VASP printed this energy after each step of the relaxation, in eV, and then these last iterations.

```
   1 F= -.70897721E+03 E0= -.70897721E+03  d E =-.383878E-08
   1 F= -.70945803E+03 E0= -.70945803E+03  d E =-.709458E+03
   2 F= -.70978757E+03 E0= -.70978757E+03  d E =-.709788E+03
   3 F= -.70992077E+03 E0= -.70992067E+03  d E =-.709921E+03
   4 F= -.70996823E+03 E0= -.70996814E+03  d E =-.709968E+03
   5 F= -.71003285E+03 E0= -.71003276E+03  d E =-.710033E+03
   6 F= -.71003027E+03 E0= -.71003025E+03  d E =-.710030E+03
   7 F= -.71008047E+03 E0= -.71008046E+03  d E =-.710080E+03
   8 F= -.71006869E+03 E0= -.71006867E+03  d E =-.710069E+03
   9 F= -.71011654E+03 E0= -.71011654E+03  d E =-.710117E+03
  10 F= -.71012956E+03 E0= -.71012956E+03  d E =-.710130E+03
  11 F= -.71018317E+03 E0= -.71018317E+03  d E =-.710183E+03
  12 F= -.71025900E+03 E0= -.71025900E+03  d E =-.710259E+03
  13 F= -.71032325E+03 E0= -.71032325E+03  d E =-.710323E+03
  14 F= -.71038862E+03 E0= -.71038862E+03  d E =-.710389E+03
  15 F= -.71037412E+03 E0= -.71037412E+03  d E =-.710374E+03
  16 F= -.71049267E+03 E0= -.71049267E+03  d E =-.710493E+03
  17 F= -.71048551E+03 E0= -.71048551E+03  d E =-.710486E+03
  18 F= -.71053597E+03 E0= -.71053597E+03  d E =-.710536E+03
  19 F= -.71053308E+03 E0= -.71053308E+03  d E =-.710533E+03
  20 F= -.71056181E+03 E0= -.71056181E+03  d E =-.710562E+03
  21 F= -.71056319E+03 E0= -.71056319E+03  d E =-.710563E+03
  22 F= -.71058407E+03 E0= -.71058407E+03  d E =-.710584E+03
  23 F= -.71058240E+03 E0= -.71058240E+03  d E =-.710582E+03
  24 F= -.71060584E+03 E0= -.71060584E+03  d E =-.710606E+03
  25 F= -.71059642E+03 E0= -.71059642E+03  d E =-.710596E+03
  26 F= -.71062022E+03 E0= -.71062022E+03  d E =-.710620E+03
  27 F= -.71061556E+03 E0= -.71061556E+03  d E =-.710616E+03
  28 F= -.71062930E+03 E0= -.71062930E+03  d E =-.710629E+03
  29 F= -.71062622E+03 E0= -.71062622E+03  d E =-.710626E+03
  30 F= -.71063495E+03 E0= -.71063495E+03  d E =-.710635E+03
  31 F= -.71063509E+03 E0= -.71063509E+03  d E =-.710635E+03
  32 F= -.71064002E+03 E0= -.71064002E+03  d E =-.710640E+03
  33 F= -.71064064E+03 E0= -.71064064E+03  d E =-.710641E+03
  34 F= -.71064547E+03 E0= -.71064547E+03  d E =-.710645E+03
  35 F= -.71064860E+03 E0= -.71064860E+03  d E =-.710649E+03
  36 F= -.71066148E+03 E0= -.71066148E+03  d E =-.710661E+03
  37 F= -.71068655E+03 E0= -.71068655E+03  d E =-.710687E+03
  38 F= -.71068953E+03 E0= -.71068953E+03  d E =-.710690E+03
  39 F= -.71071038E+03 E0= -.71071038E+03  d E =-.710710E+03
  40 F= -.71073041E+03 E0= -.71073041E+03  d E =-.710730E+03
  41 F= -.71076292E+03 E0= -.71076292E+03  d E =-.710763E+03
  42 F= -.71078221E+03 E0= -.71078221E+03  d E =-.710782E+03
  43 F= -.71083218E+03 E0= -.71083218E+03  d E =-.710832E+03
  44 F= -.71083702E+03 E0= -.71083702E+03  d E =-.710837E+03
  45 F= -.71085384E+03 E0= -.71085384E+03  d E =-.710854E+03
  46 F= -.71085597E+03 E0= -.71085597E+03  d E =-.710856E+03
  47 F= -.71086181E+03 E0= -.71086181E+03  d E =-.710862E+03
  48 F= -.71086212E+03 E0= -.71086212E+03  d E =-.710862E+03
  49 F= -.71086602E+03 E0= -.71086602E+03  d E =-.710866E+03
  50 F= -.71086527E+03 E0= -.71086527E+03  d E =-.710865E+03
  51 F= -.71086857E+03 E0= -.71086857E+03  d E =-.710869E+03
  52 F= -.71086790E+03 E0= -.71086790E+03  d E =-.710868E+03
  53 F= -.71087029E+03 E0= -.71087029E+03  d E =-.710870E+03
   1 F= -.71087068E+03 E0= -.71087068E+03  d E =-.593351E-27

       N       E                     dE             d eps       ncg     rms          rms(c)
...
DAV:   2    -0.710914038721E+03    0.15955E+00   -0.61416E-01   452   0.244E+00    0.164E+00
DAV:   3    -0.710868057853E+03    0.45981E-01   -0.35153E-01   480   0.193E+00    0.626E-01
DAV:   4    -0.710870920302E+03   -0.28624E-02   -0.70018E-02   456   0.756E-01    0.358E-01
DAV:   5    -0.710870671000E+03    0.24930E-03   -0.54539E-03   544   0.268E-01    0.846E-02
DAV:   6    -0.710870660778E+03    0.10222E-04   -0.19957E-03   448   0.151E-01    0.523E-02
DAV:   7    -0.710870683562E+03   -0.22784E-04   -0.24872E-04   280   0.442E-02
   1 F= -.71087068E+03 E0= -.71087068E+03  d E =-.593351E-27

  free  energy   TOTEN  =      -710.87068356 eV
  energy  without entropy=     -710.87068356  energy(sigma->0) =     -710.87068356
```

It has 2 electrons more than the nominal charges would give. It started from the perfect crystal's positions, slightly shaken. In 55 steps F fell by 1.89 eV, E0 ended at −710.8707 eV, and the largest force ended at 0.030 eV/Å. Its electrons are even in number, and this run had no unpaired spins. The relaxation and the second sampling of k took 40 min of wall time on 16 CPU cores.

Its atoms are H 1 to 54, Ca 55 to 65, Rb 66 to 82 and Sn 83 to 90. These are the relaxed atoms nearest to the defect, and any others that moved far.

| Atom | From the defect (Å) | Offset x, y, z (Å) | Moved (Å) |
|---|---|---|---|
| Ca65 (the defect's) | 0.00 | 0.00 0.00 0.00 | 0.70 |
| H36 | 2.30 | 0.16 −0.42 2.26 | 0.82 |
| H11 | 2.35 | −0.98 −2.13 −0.02 | 0.21 |
| H17 | 2.37 | −2.33 0.38 −0.23 | 0.55 |
| H15 | 2.41 | −0.69 −0.80 −2.17 | 0.14 |
| H43 | 2.49 | 1.71 −1.81 −0.05 | 0.35 |
| H48 | 2.74 | −0.36 2.07 −1.76 | 0.52 |
| Ca56 | 3.36 | 0.50 −2.90 −1.63 | 0.27 |
| Ca57 | 3.45 | −2.65 −1.68 −1.45 | 0.45 |
| Ca64 | 3.53 | 0.76 0.51 −3.41 | 0.07 |
| Rb69 | 3.89 | 0.59 3.83 0.38 | 0.30 |
| H40 | 3.89 | 1.66 −1.66 −3.10 | 0.16 |
| Rb76 | 3.91 | 3.21 0.01 2.23 | 0.55 |
| Ca62 | 3.91 | 3.38 −1.07 −1.63 | 0.27 |
| Rb67 | 3.95 | −2.59 0.16 2.98 | 0.30 |
| Ca58 | 3.95 | −2.66 1.92 −2.20 | 0.48 |
| H31 | 4.20 | −0.97 2.69 3.08 | 0.33 |
| H20 | 4.50 | −3.70 −0.09 −2.55 | 0.84 |
| H47 | 4.54 | 3.07 0.44 −3.31 | 0.45 |
| H10 | 4.59 | −1.59 −3.71 −2.20 | 0.52 |
| H23 | 4.88 | 0.53 −4.84 −0.38 | 0.31 |
| H44 | 5.10 | 4.81 0.71 −1.54 | 1.99 |
| Ca60 | 5.13 | −0.07 3.86 −3.38 | 0.42 |
| Rb70 | 5.28 | −5.25 0.39 0.40 | 0.43 |

VASP's levels round the last filled one were these, in eV.

```
 k-point     1 :       0.2300    0.3530    0.4170
  band No.  band energies     occupation
    193      -1.4293      2.00000
    194      -0.9545      2.00000
    195      -0.8961      2.00000
    196      -0.8293      2.00000
    197      -0.6177      2.00000
    198       1.4106      2.00000
    199       1.7739      0.00000
    200       1.9705      0.00000
    201       2.0245      0.00000
    202       2.0981      0.00000
    203       2.1524      0.00000
    204       2.1972      0.00000
```

The mean potential at the atoms differs from the perfect cell's so that −0.060 eV is added to each, and the perfect cell's highest filled level, −0.388 eV, is taken away. The shares are from VASP's projections on the atoms.

| Band | Level (eV) | Filling | Atoms spanned | Largest shares |
|---|---|---|---|---|
| 198 | 1.74 | 1.00 | 12.8 | Ca65 15%, Ca62 11%, Ca64 10% |
| 199 | 2.10 | 0.00 | 17.2 | Sn83 10%, Sn85 9%, Sn87 9% |

VASP's potentials at the atoms were these, in eV.

```
       1 -40.3672       2 -38.6156       3 -35.7057       4 -38.4575       5 -38.3135
       6 -40.2020       7 -38.4347       8 -38.2149       9 -35.2233      10 -36.5345
      11 -36.3565      12 -38.4806      13 -36.4184      14 -40.3251      15 -36.8483
      16 -36.2127      17 -36.3218      18 -35.5876      19 -40.2242      20 -36.6264
      21 -36.1356      22 -38.0819      23 -35.8400      24 -35.8343      25 -36.0439
      26 -36.4529      27 -38.2738      28 -40.6625      29 -38.5884      30 -35.7505
      31 -38.4522      32 -38.3053      33 -40.2219      34 -38.4501      35 -38.3167
      36 -35.6337      37 -36.2961      38 -35.8778      39 -38.3690      40 -36.0084
      41 -40.6514      42 -36.1900      43 -36.1665      44 -36.1048      45 -35.6550
      46 -40.2786      47 -36.0055      48 -36.3047      49 -38.1408      50 -35.9238
      51 -36.2527      52 -36.0349      53 -36.3284      54 -38.3151      55 -52.6093
      56 -52.4123      57 -52.6852      58 -52.8175      59 -52.5029      60 -52.8713
      61 -52.5328      62 -52.1531      63 -52.5962      64 -52.4553      65 -53.1153
      66 -18.0993      67 -18.3648      68 -18.0936      69 -18.1390      70 -17.9804
      71 -18.2314      72 -18.6919      73 -18.1575      74 -17.9200      75 -17.8520
      76 -18.1668      77 -18.0393      78 -18.0217      79 -18.6012      80 -18.7558
      81 -18.0363      82 -18.1151      83-111.8754      84-111.9375      85-111.8148
      86-111.7492      87-111.8664      88-111.8832      89-111.8096      90-111.7458
```

The point-charge model gives +0.168 eV for the images. Beyond 4.64 Å the 67 far atoms' potentials differ from the model's by −0.121 V, with a scatter of 0.207 V. So E_corr = 0.168 − (−1)(−0.121) = +0.047 eV.

E_defect − E_perfect = −710.8707 − (−718.9860) = 8.115 eV.

With the second sampling of k the same atoms gave this.

```
   1 F= -.71088722E+03 E0= -.71088722E+03  d E =-.841966E-20
```

There the difference is −710.8872 − (−718.9841) = 8.097 eV. The error bar is √(0.018² + 0.207² + 0.001²), which is rounded to 0.21 eV.

Against the pure elements, with E_F = 0, E_f = 8.115 + (0.047) + (−13.635) − (−6.751) + (−1)(−0.553) = 1.83 ± 0.21 eV. It becomes 1.83 + (−0.49) − (−2.03) = 3.37 eV when fixed by the rival phases.

##### Its transition levels

Its lowest states cross where E_F = (−0.32 − (−2.24))/1 = 1.91 eV, from +1 to 0 and E_F = (1.83 − (−0.32))/1 = 2.16 eV, from 0 to −1.

#### The Ca-on-Sn antisite, on site Sn2

##### Charge +2, started with one Sn oxidised by two

VASP printed this energy after each step of the relaxation, in eV, and then these last iterations.

```
   1 F= -.70061106E+03 E0= -.70061093E+03  d E =-.265461E-03
   1 F= -.70084217E+03 E0= -.70084217E+03  d E =-.700842E+03
   2 F= -.70108599E+03 E0= -.70108599E+03  d E =-.701086E+03
   3 F= -.70126662E+03 E0= -.70126662E+03  d E =-.701267E+03
   4 F= -.70132870E+03 E0= -.70132870E+03  d E =-.701329E+03
   5 F= -.70146766E+03 E0= -.70146766E+03  d E =-.701468E+03
   6 F= -.70153832E+03 E0= -.70153832E+03  d E =-.701538E+03
   7 F= -.70163018E+03 E0= -.70163018E+03  d E =-.701630E+03
   8 F= -.70169995E+03 E0= -.70169995E+03  d E =-.701700E+03
   9 F= -.70171620E+03 E0= -.70171620E+03  d E =-.701716E+03
  10 F= -.70179554E+03 E0= -.70179554E+03  d E =-.701796E+03
  11 F= -.70182620E+03 E0= -.70182620E+03  d E =-.701826E+03
  12 F= -.70185581E+03 E0= -.70185581E+03  d E =-.701856E+03
  13 F= -.70181142E+03 E0= -.70181142E+03  d E =-.701811E+03
  14 F= -.70194869E+03 E0= -.70194869E+03  d E =-.701949E+03
  15 F= -.70208516E+03 E0= -.70208516E+03  d E =-.702085E+03
  16 F= -.70217876E+03 E0= -.70217876E+03  d E =-.702179E+03
  17 F= -.70224822E+03 E0= -.70224822E+03  d E =-.702248E+03
  18 F= -.70230440E+03 E0= -.70230440E+03  d E =-.702304E+03
  19 F= -.70245507E+03 E0= -.70245507E+03  d E =-.702455E+03
  20 F= -.70237512E+03 E0= -.70237512E+03  d E =-.702375E+03
  21 F= -.70255202E+03 E0= -.70255202E+03  d E =-.702552E+03
  22 F= -.70249666E+03 E0= -.70249666E+03  d E =-.702497E+03
  23 F= -.70258726E+03 E0= -.70258726E+03  d E =-.702587E+03
  24 F= -.70258940E+03 E0= -.70258940E+03  d E =-.702589E+03
  25 F= -.70260277E+03 E0= -.70260277E+03  d E =-.702603E+03
  26 F= -.70260460E+03 E0= -.70260460E+03  d E =-.702605E+03
  27 F= -.70261420E+03 E0= -.70261420E+03  d E =-.702614E+03
  28 F= -.70261652E+03 E0= -.70261652E+03  d E =-.702617E+03
  29 F= -.70262263E+03 E0= -.70262263E+03  d E =-.702623E+03
  30 F= -.70262383E+03 E0= -.70262383E+03  d E =-.702624E+03
  31 F= -.70262942E+03 E0= -.70262942E+03  d E =-.702629E+03
  32 F= -.70262886E+03 E0= -.70262886E+03  d E =-.702629E+03
  33 F= -.70263345E+03 E0= -.70263345E+03  d E =-.702633E+03
  34 F= -.70263411E+03 E0= -.70263411E+03  d E =-.702634E+03
  35 F= -.70263776E+03 E0= -.70263776E+03  d E =-.702638E+03
  36 F= -.70263731E+03 E0= -.70263731E+03  d E =-.702637E+03
  37 F= -.70264114E+03 E0= -.70264114E+03  d E =-.702641E+03
  38 F= -.70264156E+03 E0= -.70264156E+03  d E =-.702642E+03
  39 F= -.70264447E+03 E0= -.70264447E+03  d E =-.702644E+03
  40 F= -.70264463E+03 E0= -.70264463E+03  d E =-.702645E+03
  41 F= -.70264757E+03 E0= -.70264757E+03  d E =-.702648E+03
  42 F= -.70264731E+03 E0= -.70264731E+03  d E =-.702647E+03
  43 F= -.70264974E+03 E0= -.70264974E+03  d E =-.702650E+03
  44 F= -.70264881E+03 E0= -.70264881E+03  d E =-.702649E+03
  45 F= -.70265092E+03 E0= -.70265092E+03  d E =-.702651E+03
  46 F= -.70265076E+03 E0= -.70265076E+03  d E =-.702651E+03
   1 F= -.70265201E+03 E0= -.70265201E+03  d E =-.228741E-15

       N       E                     dE             d eps       ncg     rms          rms(c)
DAV:   1    -0.702727914435E+03   -0.70273E+03   -0.34213E+00   456   0.462E+00    0.169E+00
DAV:   2    -0.702668032240E+03    0.59882E-01   -0.23731E-01   448   0.151E+00    0.109E+00
DAV:   3    -0.702650731230E+03    0.17301E-01   -0.14229E-01   464   0.120E+00    0.402E-01
DAV:   4    -0.702652007773E+03   -0.12765E-02   -0.27899E-02   456   0.492E-01    0.231E-01
DAV:   5    -0.702652055979E+03   -0.48206E-04   -0.19733E-03   440   0.138E-01    0.619E-02
DAV:   6    -0.702652010291E+03    0.45688E-04   -0.54788E-04   320   0.741E-02
   1 F= -.70265201E+03 E0= -.70265201E+03  d E =-.228741E-15

  free  energy   TOTEN  =      -702.65201029 eV
  energy  without entropy=     -702.65201029  energy(sigma->0) =     -702.65201029
```

It has 2 holes more than the nominal charges would give. It started from the atoms of charge 0, with that cation's neighbours drawn in. In 48 steps F fell by 2.04 eV, E0 ended at −702.6520 eV, and the largest force ended at 0.032 eV/Å. Its electrons are even in number, and this run had no unpaired spins. The relaxation and the second sampling of k took 71 min of wall time on 16 CPU cores.

Its atoms are H 1 to 54, Ca 55 to 65, Rb 66 to 83 and Sn 84 to 90. These are the relaxed atoms nearest to the defect, and any others that moved far.

| Atom | From the defect (Å) | Offset x, y, z (Å) | Moved (Å) |
|---|---|---|---|
| Ca65 (the defect's) | 0.00 | 0.00 0.00 0.00 | 0.55 |
| H39 | 2.14 | 1.59 0.06 −1.43 | 0.75 |
| H31 | 2.20 | −1.63 0.06 −1.48 | 0.76 |
| H36 | 2.27 | −0.16 −2.26 −0.19 | 0.70 |
| H2 | 2.36 | −1.01 1.60 1.41 | 3.17 |
| H8 | 2.48 | 0.00 2.39 −0.67 | 1.41 |
| Sn84 | 3.25 | −0.02 3.08 1.04 | 0.39 |
| Rb79 | 3.71 | 0.08 −1.60 −3.34 | 0.34 |
| Rb76 | 3.93 | 2.68 −2.59 −1.24 | 0.64 |
| H32 | 3.94 | 1.32 −1.29 3.48 | 1.70 |
| Rb69 | 3.98 | −0.08 2.00 −3.44 | 0.21 |
| Rb67 | 4.09 | −2.95 −2.57 −1.20 | 0.61 |
| Rb68 | 4.18 | 2.91 2.61 −1.49 | 0.70 |
| Rb77 | 4.20 | −2.91 2.67 −1.43 | 0.63 |
| Rb80 | 4.22 | −0.43 −3.53 2.27 | 0.62 |
| Sn90 | 4.42 | 2.72 −2.14 2.75 | 1.30 |
| Rb72 | 4.67 | 2.97 1.47 3.30 | 0.48 |
| H4 | 4.72 | 4.61 −0.06 −1.03 | 0.60 |
| Rb81 | 4.76 | −2.93 1.57 3.41 | 0.61 |
| H12 | 4.92 | −4.70 0.11 −1.45 | 0.55 |
| H19 | 5.09 | −0.49 0.79 5.01 | 0.54 |
| H44 | 5.19 | 2.82 −1.53 −4.08 | 0.32 |
| H23 | 5.25 | 2.74 1.53 −4.21 | 0.33 |
| H6 | 5.27 | −0.71 0.10 5.22 | 0.47 |

These pairs are much closer than any of their kind in the perfect crystal: Sn–Ca at 3.25 Å.

VASP's levels round the last filled one were these, in eV.

```
 k-point     1 :       0.2300    0.3530    0.4170
  band No.  band energies     occupation
    188      -1.6238      2.00000
    189      -1.5584      2.00000
    190      -1.5035      2.00000
    191      -1.0830      2.00000
    192      -0.9302      2.00000
    193      -0.2819      2.00000
    194       1.1679      0.00000
    195       1.4966      0.00000
    196       1.7058      0.00000
    197       1.7476      0.00000
    198       1.9965      0.00000
    199       2.0684      0.00000
```

The mean potential at the atoms differs from the perfect cell's so that +0.020 eV is added to each, and the perfect cell's highest filled level, −0.388 eV, is taken away. The shares are from VASP's projections on the atoms.

| Band | Level (eV) | Filling | Atoms spanned | Largest shares |
|---|---|---|---|---|
| 193 | 0.13 | 1.00 | 2.5 | Sn84 63%, Rb71 6%, Rb77 6% |
| 194 | 1.58 | 0.00 | 5.4 | Sn88 34%, Sn85 25%, Sn90 4% |
| 195 | 1.90 | 0.00 | 14.8 | Sn88 20%, Sn89 7%, Sn84 6% |
| 196 | 2.11 | 0.00 | 14.3 | Sn85 20%, Sn88 9%, Sn89 8% |

VASP's potentials at the atoms were these, in eV.

```
       1 -40.6859       2 -38.5823       3 -35.6943       4 -39.5909       5 -38.3017
       6 -40.2312       7 -38.5281       8 -38.2522       9 -39.8962      10 -36.4183
      11 -35.8668      12 -39.5396      13 -36.1874      14 -40.6195      15 -36.3545
      16 -36.0644      17 -36.2168      18 -35.5655      19 -40.2839      20 -36.1818
      21 -36.3119      22 -38.1381      23 -35.8717      24 -36.3555      25 -35.9071
      26 -36.2515      27 -38.3028      28 -40.6561      29 -39.1925      30 -35.6673
      31 -35.8306      32 -38.5411      33 -40.3978      34 -38.6302      35 -39.0680
      36 -36.0663      37 -36.3236      38 -35.9976      39 -35.7323      40 -36.3993
      41 -40.5952      42 -36.4313      43 -35.9985      44 -35.7294      45 -35.6490
      46 -40.4343      47 -36.2159      48 -36.3680      49 -38.3176      50 -35.8472
      51 -35.9662      52 -36.0096      53 -36.1677      54 -38.4764      55 -52.8117
      56 -52.4280      57 -52.6398      58 -52.7627      59 -52.8114      60 -52.6128
      61 -52.6224      62 -52.4995      63 -52.8663      64 -52.4974      65 -53.4558
      66 -17.7221      67 -18.4669      68 -18.3587      69 -17.8683      70 -18.0923
      71 -18.5484      72 -18.5913      73 -18.1329      74 -18.0322      75 -17.9506
      76 -18.3879      77 -18.3604      78 -18.2958      79 -17.8703      80 -18.3442
      81 -18.5867      82 -18.0020      83 -17.8807      84-111.5182      85-113.3870
      86-111.8150      87-111.7377      88-112.9014      89-112.0069      90-111.9889
```

H9, 5.7 Å away, lies 4.5 V from the far atoms' median. So the alignment leaves out H9 and Sn85. H39, 2.1 Å away, lies 3.6 V from the far atoms' median. So the alignment leaves out H4, H23 and H44. H31, 2.2 Å away, lies 3.5 V from the far atoms' median. So the alignment leaves out H12 and H50.

The point-charge model gives +0.673 eV for the images. Beyond 4.64 Å the 67 remaining far atoms' potentials differ from the model's by +0.129 V, with a scatter of 0.262 V. So E_corr = 0.673 − (+2)(0.129) = +0.415 eV.

E_defect − E_perfect = −702.6520 − (−718.9860) = 16.334 eV.

With the second sampling of k the same atoms gave this.

```
   1 F= -.70272981E+03 E0= -.70272981E+03  d E =-.233048E-18
```

There the difference is −702.7298 − (−718.9841) = 16.254 eV. The error bar is √(0.080² + 0.525² + 0.001²), which is rounded to 0.53 eV.

Against the pure elements, with E_F = 0, E_f = 16.334 + (0.415) − (−6.751) + (−24.336) + (+2)(−0.553) = −1.94 ± 0.53 eV. It becomes −1.94 − (−2.03) + (−0.21) = −0.13 eV when fixed by the rival phases.

##### Charge 0

VASP printed this energy after each step of the relaxation, in eV, and then these last iterations.

```
   1 F= -.70164237E+03 E0= -.70164237E+03  d E =-.627783E-13
   1 F= -.70144767E+03 E0= -.70144767E+03  d E =-.701448E+03
   2 F= -.70175989E+03 E0= -.70175989E+03  d E =-.701760E+03
   3 F= -.70169626E+03 E0= -.70169626E+03  d E =-.701696E+03
   4 F= -.70180829E+03 E0= -.70180829E+03  d E =-.701808E+03
   5 F= -.70177172E+03 E0= -.70177172E+03  d E =-.701772E+03
   6 F= -.70182856E+03 E0= -.70182856E+03  d E =-.701829E+03
   7 F= -.70183657E+03 E0= -.70183657E+03  d E =-.701837E+03
   8 F= -.70184856E+03 E0= -.70184856E+03  d E =-.701849E+03
   9 F= -.70185188E+03 E0= -.70185188E+03  d E =-.701852E+03
  10 F= -.70186928E+03 E0= -.70186928E+03  d E =-.701869E+03
  11 F= -.70187731E+03 E0= -.70187731E+03  d E =-.701877E+03
  12 F= -.70189507E+03 E0= -.70189507E+03  d E =-.701895E+03
  13 F= -.70192011E+03 E0= -.70192011E+03  d E =-.701920E+03
  14 F= -.70193676E+03 E0= -.70193676E+03  d E =-.701937E+03
  15 F= -.70193748E+03 E0= -.70193748E+03  d E =-.701937E+03
  16 F= -.70191607E+03 E0= -.70191607E+03  d E =-.701916E+03
  17 F= -.70196416E+03 E0= -.70196416E+03  d E =-.701964E+03
  18 F= -.70196104E+03 E0= -.70196104E+03  d E =-.701961E+03
  19 F= -.70198028E+03 E0= -.70198028E+03  d E =-.701980E+03
  20 F= -.70197403E+03 E0= -.70197403E+03  d E =-.701974E+03
  21 F= -.70199219E+03 E0= -.70199219E+03  d E =-.701992E+03
  22 F= -.70199359E+03 E0= -.70199359E+03  d E =-.701994E+03
  23 F= -.70200889E+03 E0= -.70200889E+03  d E =-.702009E+03
  24 F= -.70204110E+03 E0= -.70204110E+03  d E =-.702041E+03
  25 F= -.70206643E+03 E0= -.70206643E+03  d E =-.702066E+03
  26 F= -.70211398E+03 E0= -.70211398E+03  d E =-.702114E+03
  27 F= -.70219046E+03 E0= -.70219046E+03  d E =-.702190E+03
  28 F= -.70223890E+03 E0= -.70223890E+03  d E =-.702239E+03
  29 F= -.70229624E+03 E0= -.70229624E+03  d E =-.702296E+03
  30 F= -.70224968E+03 E0= -.70224968E+03  d E =-.702250E+03
  31 F= -.70237329E+03 E0= -.70237329E+03  d E =-.702373E+03
  32 F= -.70235535E+03 E0= -.70235535E+03  d E =-.702355E+03
  33 F= -.70242045E+03 E0= -.70242045E+03  d E =-.702420E+03
  34 F= -.70240801E+03 E0= -.70240801E+03  d E =-.702408E+03
  35 F= -.70243512E+03 E0= -.70243512E+03  d E =-.702435E+03
  36 F= -.70242989E+03 E0= -.70242989E+03  d E =-.702430E+03
  37 F= -.70244263E+03 E0= -.70244263E+03  d E =-.702443E+03
  38 F= -.70243220E+03 E0= -.70243220E+03  d E =-.702432E+03
  39 F= -.70244689E+03 E0= -.70244689E+03  d E =-.702447E+03
  40 F= -.70244102E+03 E0= -.70244102E+03  d E =-.702441E+03
  41 F= -.70244992E+03 E0= -.70244992E+03  d E =-.702450E+03
  42 F= -.70244693E+03 E0= -.70244693E+03  d E =-.702447E+03
  43 F= -.70245133E+03 E0= -.70245133E+03  d E =-.702451E+03
   1 F= -.70245013E+03 E0= -.70245013E+03  d E =-.128696E-22

       N       E                     dE             d eps       ncg     rms          rms(c)
DAV:   1    -0.702685041448E+03   -0.70269E+03   -0.71256E+00   440   0.672E+00    0.240E+00
DAV:   2    -0.702493112404E+03    0.19193E+00   -0.59391E-01   448   0.229E+00    0.134E+00
DAV:   3    -0.702447377985E+03    0.45734E-01   -0.36278E-01   456   0.174E+00    0.484E-01
DAV:   4    -0.702450381693E+03   -0.30037E-02   -0.58188E-02   448   0.636E-01    0.279E-01
DAV:   5    -0.702450175305E+03    0.20639E-03   -0.54868E-03   448   0.243E-01    0.771E-02
DAV:   6    -0.702450130881E+03    0.44424E-04   -0.17726E-03   400   0.127E-01
   1 F= -.70245013E+03 E0= -.70245013E+03  d E =-.128696E-22

  free  energy   TOTEN  =      -702.45013088 eV
  energy  without entropy=     -702.45013088  energy(sigma->0) =     -702.45013088
```

At this charge every ion could keep its nominal one. It started from PET-MAD's structure, slightly shaken. In 45 steps F fell by 0.81 eV, E0 ended at −702.4501 eV, and the largest force ended at 0.087 eV/Å. Its electrons are even in number, and this run had no unpaired spins. The relaxation and the second sampling of k took 32 min of wall time on 16 CPU cores.

Its atoms are H 1 to 54, Ca 55 to 65, Rb 66 to 83 and Sn 84 to 90. These are the relaxed atoms nearest to the defect, and any others that moved far.

| Atom | From the defect (Å) | Offset x, y, z (Å) | Moved (Å) |
|---|---|---|---|
| Ca65 (the defect's) | 0.00 | 0.00 0.00 0.00 | 0.46 |
| H39 | 2.15 | 1.73 0.02 −1.28 | 0.57 |
| H31 | 2.20 | −1.45 −0.08 −1.65 | 0.92 |
| H36 | 2.23 | −0.02 −2.22 −0.05 | 0.94 |
| H2 | 2.40 | 1.04 1.48 1.58 | 1.90 |
| H8 | 2.45 | 0.20 2.37 −0.58 | 1.26 |
| Sn84 | 3.16 | −0.02 2.93 1.18 | 0.43 |
| Rb79 | 3.65 | 0.42 −1.91 −3.08 | 0.44 |
| Rb69 | 3.82 | 0.05 1.84 −3.35 | 0.23 |
| Rb76 | 4.00 | 3.22 −2.31 −0.51 | 0.40 |
| Rb67 | 4.09 | −2.95 −2.65 −1.02 | 0.41 |
| Rb77 | 4.21 | −2.77 2.88 −1.34 | 0.25 |
| Rb68 | 4.24 | 3.10 2.51 −1.43 | 0.62 |
| Rb80 | 4.28 | −0.19 −3.61 2.30 | 0.50 |
| Rb81 | 4.56 | −3.01 1.41 3.11 | 0.41 |
| Rb72 | 4.93 | 3.50 1.36 3.19 | 0.42 |
| Sn90 | 4.95 | 2.74 −2.14 3.52 | 0.60 |
| H32 | 4.97 | 1.25 −1.80 4.46 | 0.78 |
| H19 | 5.17 | −0.47 0.71 5.10 | 0.39 |
| H23 | 5.21 | 2.69 1.33 −4.25 | 0.53 |
| H44 | 5.30 | 3.08 −1.74 −3.95 | 0.33 |
| H6 | 5.33 | −0.56 −0.01 5.30 | 0.41 |
| H54 | 6.16 | 3.76 −1.26 4.72 | 1.04 |
| H43 | 6.20 | 1.52 −4.81 −3.60 | 0.45 |

These pairs are much closer than any of their kind in the perfect crystal: Sn–Ca at 3.16 Å.

VASP's levels round the last filled one were these, in eV.

```
 k-point     1 :       0.2300    0.3530    0.4170
  band No.  band energies     occupation
    189      -1.6386      2.00000
    190      -1.5237      2.00000
    191      -1.1820      2.00000
    192      -0.9707      2.00000
    193      -0.6637      2.00000
    194      -0.1872      2.00000
    195       1.7016      0.00000
    196       1.8575      0.00000
    197       1.9037      0.00000
    198       1.9350      0.00000
    199       2.0297      0.00000
    200       2.0846      0.00000
```

The mean potential at the atoms differs from the perfect cell's so that +0.016 eV is added to each, and the perfect cell's highest filled level, −0.388 eV, is taken away. The shares are from VASP's projections on the atoms.

| Band | Level (eV) | Filling | Atoms spanned | Largest shares |
|---|---|---|---|---|
| 194 | 0.22 | 1.00 | 2.5 | Sn84 62%, Rb81 6%, Rb80 6% |
| 195 | 2.11 | 0.00 | 18.7 | Sn89 13%, Rb72 10%, Sn84 8% |

E_defect − E_perfect = −702.4501 − (−718.9860) = 16.536 eV.

With the second sampling of k the same atoms gave this.

```
   1 F= -.70248169E+03 E0= -.70248169E+03  d E =-.645805E-27
```

There the difference is −702.4817 − (−718.9841) = 16.502 eV. The error bar is √(0.033² + 0.003²), which is rounded to 0.04 eV.

Against the pure elements, with E_F = 0, E_f = 16.536 − (−6.751) + (−24.336) = −1.05 ± 0.04 eV. It becomes −1.05 − (−2.03) + (−0.21) = 0.76 eV when fixed by the rival phases.

##### Its transition levels

Its lowest states cross where E_F = (−1.05 − (−1.94))/2 = 0.45 eV, from +2 to 0.

#### The Sn vacancy, on site Sn1

##### Charge 0

VASP printed this energy after each step of the relaxation, in eV, and then these last iterations.

```
   1 F= -.69348831E+03 E0= -.69348831E+03  d E =-.154336E-39  mag=     0.0004
   1 F= -.69310948E+03 E0= -.69310948E+03  d E =-.693109E+03  mag=     0.0000
   2 F= -.69371971E+03 E0= -.69371971E+03  d E =-.693720E+03  mag=     0.0000
   3 F= -.69361842E+03 E0= -.69361842E+03  d E =-.693618E+03  mag=    -0.0000
   4 F= -.69378661E+03 E0= -.69378661E+03  d E =-.693787E+03  mag=     0.0000
   5 F= -.69378221E+03 E0= -.69378221E+03  d E =-.693782E+03  mag=    -0.0000
   6 F= -.69380707E+03 E0= -.69380707E+03  d E =-.693807E+03  mag=    -0.0000
   7 F= -.69379127E+03 E0= -.69379127E+03  d E =-.693791E+03  mag=     0.0000
   8 F= -.69381795E+03 E0= -.69381795E+03  d E =-.693818E+03  mag=     0.0000
   9 F= -.69381279E+03 E0= -.69381279E+03  d E =-.693813E+03  mag=    -0.0000
  10 F= -.69382255E+03 E0= -.69382255E+03  d E =-.693823E+03  mag=     0.0000
  11 F= -.69382111E+03 E0= -.69382111E+03  d E =-.693821E+03  mag=    -0.0000
  12 F= -.69382702E+03 E0= -.69382702E+03  d E =-.693827E+03  mag=     0.0000
  13 F= -.69382329E+03 E0= -.69382329E+03  d E =-.693823E+03  mag=     0.0000
  14 F= -.69383101E+03 E0= -.69383101E+03  d E =-.693831E+03  mag=     0.0000
  15 F= -.69382803E+03 E0= -.69382803E+03  d E =-.693828E+03  mag=     0.0000
  16 F= -.69383573E+03 E0= -.69383573E+03  d E =-.693836E+03  mag=     0.0000
  17 F= -.69383559E+03 E0= -.69383559E+03  d E =-.693836E+03  mag=     0.0000
  18 F= -.69384363E+03 E0= -.69384363E+03  d E =-.693844E+03  mag=     0.0000
  19 F= -.69385322E+03 E0= -.69385322E+03  d E =-.693853E+03  mag=    -0.0000
  20 F= -.69385486E+03 E0= -.69385486E+03  d E =-.693855E+03  mag=    -0.0000
  21 F= -.69387463E+03 E0= -.69387463E+03  d E =-.693875E+03  mag=    -0.0000
  22 F= -.69387751E+03 E0= -.69387751E+03  d E =-.693878E+03  mag=    -0.0000
  23 F= -.69388576E+03 E0= -.69388576E+03  d E =-.693886E+03  mag=    -0.0000
  24 F= -.69388537E+03 E0= -.69388537E+03  d E =-.693885E+03  mag=    -0.0000
  25 F= -.69389112E+03 E0= -.69389112E+03  d E =-.693891E+03  mag=     0.0000
  26 F= -.69389051E+03 E0= -.69389051E+03  d E =-.693891E+03  mag=     0.0000
  27 F= -.69389404E+03 E0= -.69389404E+03  d E =-.693894E+03  mag=    -0.0000
  28 F= -.69389379E+03 E0= -.69389379E+03  d E =-.693894E+03  mag=    -0.0000
  29 F= -.69389696E+03 E0= -.69389696E+03  d E =-.693897E+03  mag=    -0.0000
  30 F= -.69389737E+03 E0= -.69389737E+03  d E =-.693897E+03  mag=    -0.0000
  31 F= -.69389960E+03 E0= -.69389960E+03  d E =-.693900E+03  mag=    -0.0000
  32 F= -.69390105E+03 E0= -.69390105E+03  d E =-.693901E+03  mag=     0.0000
  33 F= -.69390383E+03 E0= -.69390383E+03  d E =-.693904E+03  mag=    -0.0000
  34 F= -.69390652E+03 E0= -.69390652E+03  d E =-.693907E+03  mag=    -0.0000
  35 F= -.69391000E+03 E0= -.69391000E+03  d E =-.693910E+03  mag=    -0.0000
  36 F= -.69391329E+03 E0= -.69391329E+03  d E =-.693913E+03  mag=    -0.0000
  37 F= -.69391604E+03 E0= -.69391604E+03  d E =-.693916E+03  mag=     0.0000
  38 F= -.69391990E+03 E0= -.69391990E+03  d E =-.693920E+03  mag=    -0.0000
  39 F= -.69392345E+03 E0= -.69392345E+03  d E =-.693923E+03  mag=     0.0000
  40 F= -.69392950E+03 E0= -.69392950E+03  d E =-.693930E+03  mag=    -0.0000
  41 F= -.69393895E+03 E0= -.69393895E+03  d E =-.693939E+03  mag=     0.0000
  42 F= -.69394015E+03 E0= -.69394015E+03  d E =-.693940E+03  mag=    -0.0000
  43 F= -.69397014E+03 E0= -.69397014E+03  d E =-.693970E+03  mag=    -0.0000
  44 F= -.69399160E+03 E0= -.69399160E+03  d E =-.693992E+03  mag=     0.0000
  45 F= -.69402905E+03 E0= -.69402905E+03  d E =-.694029E+03  mag=    -0.0000
  46 F= -.69405820E+03 E0= -.69405820E+03  d E =-.694058E+03  mag=     0.0000
  47 F= -.69408251E+03 E0= -.69408251E+03  d E =-.694083E+03  mag=    -0.0000
  48 F= -.69410605E+03 E0= -.69410605E+03  d E =-.694106E+03  mag=     0.0000
  49 F= -.69411749E+03 E0= -.69411749E+03  d E =-.694117E+03  mag=    -0.0000
  50 F= -.69414240E+03 E0= -.69414240E+03  d E =-.694142E+03  mag=     0.0000
  51 F= -.69415437E+03 E0= -.69415437E+03  d E =-.694154E+03  mag=    -0.0000
  52 F= -.69417063E+03 E0= -.69417063E+03  d E =-.694171E+03  mag=     0.0000
  53 F= -.69416647E+03 E0= -.69416647E+03  d E =-.694166E+03  mag=     0.0000
  54 F= -.69418838E+03 E0= -.69418838E+03  d E =-.694188E+03  mag=    -0.0000
  55 F= -.69419339E+03 E0= -.69419339E+03  d E =-.694193E+03  mag=    -0.0000
  56 F= -.69420426E+03 E0= -.69420426E+03  d E =-.694204E+03  mag=     0.0000
  57 F= -.69420904E+03 E0= -.69420904E+03  d E =-.694209E+03  mag=    -0.0000
  58 F= -.69421646E+03 E0= -.69421646E+03  d E =-.694216E+03  mag=     0.0000
  59 F= -.69422724E+03 E0= -.69422724E+03  d E =-.694227E+03  mag=    -0.0000
   1 F= -.69422725E+03 E0= -.69422725E+03  d E =-.155393E-27  mag=    -0.0000

       N       E                     dE             d eps       ncg     rms          rms(c)
DAV:   1    -0.694227248575E+03   -0.69423E+03   -0.35247E-05   570   0.373E-02    0.415E-03
DAV:   2    -0.694227248770E+03   -0.19459E-06   -0.25726E-05   510   0.121E-02    0.495E-03
DAV:   3    -0.694227248601E+03    0.16870E-06   -0.33263E-06   510   0.465E-03    0.465E-03
DAV:   4    -0.694227247137E+03    0.14644E-05   -0.82570E-07   510   0.342E-03
   1 F= -.69422725E+03 E0= -.69422725E+03  d E =-.155393E-27  mag=    -0.0000

  free  energy   TOTEN  =      -694.22724714 eV
  energy  without entropy=     -694.22724714  energy(sigma->0) =     -694.22724714
```

It has 2 holes more than the nominal charges would give. It started from PET-MAD's structure, with the bonds round one or two ions bent to hold the extra charge, slightly shaken. In 61 steps F fell by 0.74 eV, E0 ended at −694.2273 eV, and the largest force ended at 0.100 eV/Å. The relaxation hadn't ended, with about 0.05 eV still to gain, so the energy is an upper bound. The cell's moment is 0.00 μB. The relaxation and the second sampling of k took 30 min of wall time on 60 CPU cores.

Its atoms are H 1 to 54, Ca 55 to 64, Rb 65 to 82 and Sn 83 to 89. These are the relaxed atoms nearest to the defect, and any others that moved far or hold much spin, with the moments that VASP found in their spheres.

| Atom | From the defect (Å) | Offset x, y, z (Å) | Moved (Å) | Moment (μB) |
|---|---|---|---|---|
| Sn84 | 1.68 | 0.19 −1.58 −0.53 | 1.35 | 0.00 |
| H35 | 1.75 | 0.11 −0.22 −1.73 | 0.67 | 0.00 |
| H29 | 1.77 | 1.76 −0.03 0.23 | 0.11 | 0.00 |
| Rb75 | 2.75 | 0.29 2.51 −1.10 | 1.03 | 0.00 |
| H12 | 3.12 | 1.68 −2.31 −1.27 | 0.93 | 0.00 |
| H4 | 3.31 | −0.79 −2.54 −1.97 | 0.68 | 0.00 |
| H36 | 3.64 | −2.55 2.24 −1.33 | 0.48 | 0.00 |
| Sn88 | 3.65 | −0.13 0.39 3.63 | 0.13 | 0.00 |
| Rb67 | 3.65 | −2.79 −0.40 −2.33 | 0.38 | 0.00 |
| H34 | 3.87 | 1.65 0.17 3.50 | 0.24 | 0.00 |
| Rb76 | 3.90 | 3.22 0.12 −2.20 | 0.18 | 0.00 |
| Rb71 | 3.93 | −2.73 −1.97 2.03 | 0.15 | 0.00 |
| Rb80 | 4.08 | 3.08 −1.84 1.96 | 0.12 | 0.00 |
| H2 | 4.13 | −4.11 −0.20 0.32 | 0.22 | 0.00 |
| Rb70 | 4.14 | 3.23 2.16 1.43 | 0.30 | 0.00 |
| Sn89 | 4.26 | 0.07 3.19 2.83 | 0.45 | 0.00 |
| Rb77 | 4.52 | 0.61 −1.42 −4.25 | 0.50 | 0.00 |
| H43 | 4.79 | −1.31 0.79 −4.54 | 0.43 | 0.00 |
| H32 | 5.51 | −1.29 3.70 3.88 | 0.45 | 0.00 |
| H54 | 5.61 | 1.30 3.66 4.04 | 0.52 | 0.00 |
| Rb78 | 5.81 | −2.44 3.67 −3.78 | 0.48 | 0.00 |
| H41 | 5.99 | 2.19 −2.54 4.96 | 0.31 | 0.00 |
| H33 | 6.07 | −0.47 −3.20 5.13 | 0.35 | 0.00 |
| Rb69 | 6.13 | 2.74 3.91 −3.84 | 0.39 | 0.00 |

VASP's levels round the last filled one were these, in eV. The second spin's were the same.

```
 spin component 1
 k-point     1 :       0.2300    0.3530    0.4170
  band No.  band energies     occupation
    184      -1.7310      1.00000
    185      -1.4856      1.00000
    186      -1.2202      1.00000
    187      -1.0478      1.00000
    188      -0.9168      1.00000
    189      -0.8372      1.00000
    190       1.6126      0.00000
    191       1.7495      0.00000
    192       1.8146      0.00000
    193       1.8949      0.00000
    194       1.9613      0.00000
    195       2.0580      0.00000
```

The mean potential at the atoms differs from the perfect cell's so that +0.112 eV is added to each, and the perfect cell's highest filled level, −0.388 eV, is taken away. The shares are from VASP's projections on the atoms.

| Band | Level (eV) | Filling | Atoms spanned | Largest shares |
|---|---|---|---|---|
| 189 | −0.34 | 1.00 | 5.5 | Sn87 29%, Sn83 28%, H36 11% |
| 190 | 2.11 | 0.00 | 24.7 | Sn87 11%, Rb78 7%, Rb71 6% |

E_defect − E_perfect = −694.2273 − (−718.9860) = 24.759 eV.

With the second sampling of k the same atoms gave this.

```
   1 F= -.69424764E+03 E0= -.69424764E+03  d E =-.215483E-32  mag=    -0.0000
```

There the difference is −694.2476 − (−718.9841) = 24.737 eV. The error bar is √(0.022² + 0.053²), which is rounded to 0.06 eV.

Against the pure elements, with E_F = 0, E_f = 24.759 + (−24.336) = 0.42 ± 0.06 eV. It becomes 0.42 + (−0.21) = 0.21 eV when fixed by the rival phases.

##### Charge 0, another start, started with one Sn oxidised by two

VASP printed this energy after each step of the relaxation, in eV, and then these last iterations.

```
   1 F= -.69115468E+03 E0= -.69114969E+03  d E =-.997698E-02
   1 F= -.69142864E+03 E0= -.69142475E+03  d E =-.691429E+03
   2 F= -.69198581E+03 E0= -.69198581E+03  d E =-.691986E+03
   3 F= -.69243949E+03 E0= -.69243949E+03  d E =-.692439E+03
   4 F= -.69281621E+03 E0= -.69281621E+03  d E =-.692816E+03
   5 F= -.69316143E+03 E0= -.69316143E+03  d E =-.693161E+03
   6 F= -.69347838E+03 E0= -.69347838E+03  d E =-.693478E+03
   7 F= -.69370873E+03 E0= -.69370873E+03  d E =-.693709E+03
   8 F= -.69363541E+03 E0= -.69363541E+03  d E =-.693635E+03
   9 F= -.69384938E+03 E0= -.69384938E+03  d E =-.693849E+03
  10 F= -.69389189E+03 E0= -.69389189E+03  d E =-.693892E+03
  11 F= -.69363683E+03 E0= -.69363683E+03  d E =-.693637E+03
  12 F= -.69391513E+03 E0= -.69391513E+03  d E =-.693915E+03
  13 F= -.69400001E+03 E0= -.69400001E+03  d E =-.694000E+03
  14 F= -.69399635E+03 E0= -.69399635E+03  d E =-.693996E+03
  15 F= -.69405978E+03 E0= -.69405978E+03  d E =-.694060E+03
  16 F= -.69403695E+03 E0= -.69403695E+03  d E =-.694037E+03
  17 F= -.69408406E+03 E0= -.69408406E+03  d E =-.694084E+03
  18 F= -.69410671E+03 E0= -.69410671E+03  d E =-.694107E+03
  19 F= -.69411118E+03 E0= -.69411118E+03  d E =-.694111E+03
  20 F= -.69412610E+03 E0= -.69412610E+03  d E =-.694126E+03
  21 F= -.69413168E+03 E0= -.69413168E+03  d E =-.694132E+03
  22 F= -.69414195E+03 E0= -.69414195E+03  d E =-.694142E+03
  23 F= -.69414347E+03 E0= -.69414347E+03  d E =-.694143E+03
  24 F= -.69415033E+03 E0= -.69415033E+03  d E =-.694150E+03
  25 F= -.69414918E+03 E0= -.69414918E+03  d E =-.694149E+03
  26 F= -.69415550E+03 E0= -.69415550E+03  d E =-.694155E+03
  27 F= -.69415437E+03 E0= -.69415437E+03  d E =-.694154E+03
  28 F= -.69415748E+03 E0= -.69415748E+03  d E =-.694157E+03
   1 F= -.69415690E+03 E0= -.69415690E+03  d E =-.195480E-20

       N       E                     dE             d eps       ncg     rms          rms(c)
...
DAV:   2    -0.694215159242E+03    0.18152E+00   -0.71758E-01   432   0.262E+00    0.153E+00
DAV:   3    -0.694154384279E+03    0.60775E-01   -0.36830E-01   440   0.204E+00    0.612E-01
DAV:   4    -0.694158062117E+03   -0.36778E-02   -0.88459E-02   440   0.775E-01    0.371E-01
DAV:   5    -0.694156797091E+03    0.12650E-02   -0.55669E-03   496   0.314E-01    0.970E-02
DAV:   6    -0.694156884048E+03   -0.86957E-04   -0.35308E-03   488   0.157E-01    0.632E-02
DAV:   7    -0.694156903734E+03   -0.19686E-04   -0.26554E-04   272   0.465E-02
   1 F= -.69415690E+03 E0= -.69415690E+03  d E =-.195480E-20

  free  energy   TOTEN  =      -694.15690373 eV
  energy  without entropy=     -694.15690373  energy(sigma->0) =     -694.15690373
```

It has 2 holes more than the nominal charges would give. It started from the atoms of charge −2, with that cation's neighbours drawn in. In 30 steps F fell by 3.00 eV, E0 ended at −694.1569 eV, and the largest force ended at 0.104 eV/Å. Its electrons are even in number, and this run had no unpaired spins. The relaxation and the second sampling of k took 23 min of wall time on 16 CPU cores.

Its atoms are H 1 to 54, Ca 55 to 64, Rb 65 to 82 and Sn 83 to 89. These are the relaxed atoms nearest to the defect, and any others that moved far.

| Atom | From the defect (Å) | Offset x, y, z (Å) | Moved (Å) |
|---|---|---|---|
| H29 | 1.25 | 0.73 −0.03 −1.02 | 1.77 |
| Rb75 | 3.27 | 0.07 2.73 −1.80 | 0.64 |
| Sn84 | 3.41 | 0.08 −3.37 −0.47 | 0.48 |
| Sn88 | 3.43 | −0.17 0.40 3.40 | 0.35 |
| Rb67 | 3.43 | −2.71 −0.17 −2.10 | 0.20 |
| H34 | 3.58 | 1.62 0.25 3.18 | 0.27 |
| H4 | 3.60 | −1.13 −2.95 −1.74 | 0.22 |
| H12 | 3.92 | 1.41 −3.25 −1.67 | 0.38 |
| H36 | 3.92 | −2.70 2.53 −1.29 | 0.18 |
| Rb76 | 3.96 | 3.22 −0.08 −2.30 | 0.13 |
| Rb71 | 4.00 | −2.93 −1.89 1.96 | 0.26 |
| Rb80 | 4.03 | 2.97 −1.89 1.96 | 0.31 |
| Rb77 | 4.10 | 0.39 −1.36 −3.85 | 0.26 |
| Rb70 | 4.21 | 3.12 2.28 1.66 | 0.33 |
| Rb79 | 4.24 | −3.07 2.52 1.48 | 0.33 |
| H35 | 4.57 | −1.35 1.33 −4.16 | 3.12 |
| H9 | 4.79 | 3.04 3.57 −0.99 | 1.02 |
| H49 | 5.22 | 0.06 0.42 5.20 | 0.47 |
| H39 | 5.60 | −4.56 −2.94 −1.41 | 0.36 |
| H32 | 5.64 | −1.46 3.62 4.07 | 0.40 |
| H43 | 5.91 | −0.65 −0.27 −5.87 | 2.12 |
| H23 | 5.96 | −3.09 −1.73 −4.79 | 0.35 |
| H44 | 6.02 | 0.32 3.91 −4.57 | 0.33 |
| H41 | 6.06 | 2.27 −2.48 5.03 | 0.33 |

VASP's levels round the last filled one were these, in eV.

```
 k-point     1 :       0.2300    0.3530    0.4170
  band No.  band energies     occupation
    184      -1.5664      2.00000
    185      -1.5472      2.00000
    186      -1.3403      2.00000
    187      -1.2061      2.00000
    188      -1.0959      2.00000
    189      -0.9590      2.00000
    190       1.4764      0.00000
    191       1.6520      0.00000
    192       1.7970      0.00000
    193       1.8627      0.00000
    194       1.9435      0.00000
    195       1.9936      0.00000
```

The mean potential at the atoms differs from the perfect cell's so that +0.087 eV is added to each, and the perfect cell's highest filled level, −0.388 eV, is taken away. The shares are from VASP's projections on the atoms.

| Band | Level (eV) | Filling | Atoms spanned | Largest shares |
|---|---|---|---|---|
| 189 | −0.48 | 1.00 | 5.7 | Sn87 28%, Sn83 26%, H36 14% |
| 190 | 1.95 | 0.00 | 16 | Sn83 13%, Rb80 9%, Rb76 8% |

E_defect − E_perfect = −694.1569 − (−718.9860) = 24.829 eV.

With the second sampling of k the same atoms gave this.

```
   1 F= -.69421431E+03 E0= -.69421431E+03  d E =-.339113E-25
```

There the difference is −694.2143 − (−718.9841) = 24.770 eV. The error bar is √(0.059² + 0.003²), which is rounded to 0.06 eV.

Against the pure elements, with E_F = 0, E_f = 24.829 + (−24.336) = 0.49 ± 0.06 eV. It becomes 0.49 + (−0.21) = 0.28 eV when fixed by the rival phases. The first start shown for this charge has a formation energy lower by 0.070 eV, and that one counts.

##### Charge −1

VASP printed this energy after each step of the relaxation, in eV, and then these last iterations.

```
   1 F= -.69088757E+03 E0= -.69088757E+03  d E =-.133810E-26  mag=     1.0001
   1 F= -.69142464E+03 E0= -.69142464E+03  d E =-.691425E+03  mag=     0.9999
   2 F= -.69144104E+03 E0= -.69144104E+03  d E =-.691441E+03  mag=     1.0000
   3 F= -.69169469E+03 E0= -.69169469E+03  d E =-.691695E+03  mag=     1.0000
   4 F= -.69162629E+03 E0= -.69162629E+03  d E =-.691626E+03  mag=     1.0000
   5 F= -.69179895E+03 E0= -.69179895E+03  d E =-.691799E+03  mag=     1.0000
   6 F= -.69178391E+03 E0= -.69178391E+03  d E =-.691784E+03  mag=     1.0000
   7 F= -.69184085E+03 E0= -.69184085E+03  d E =-.691841E+03  mag=     1.0000
   8 F= -.69181080E+03 E0= -.69181080E+03  d E =-.691811E+03  mag=     1.0000
   9 F= -.69186403E+03 E0= -.69186403E+03  d E =-.691864E+03  mag=     1.0000
  10 F= -.69187905E+03 E0= -.69187905E+03  d E =-.691879E+03  mag=     1.0000
  11 F= -.69188709E+03 E0= -.69188709E+03  d E =-.691887E+03  mag=     1.0000
  12 F= -.69190828E+03 E0= -.69190828E+03  d E =-.691908E+03  mag=     1.0000
  13 F= -.69195228E+03 E0= -.69195228E+03  d E =-.691952E+03  mag=     1.0000
  14 F= -.69200149E+03 E0= -.69200149E+03  d E =-.692001E+03  mag=     1.0000
  15 F= -.69192972E+03 E0= -.69192968E+03  d E =-.691930E+03  mag=     0.9997
  16 F= -.69207199E+03 E0= -.69207199E+03  d E =-.692072E+03  mag=     0.9990
  17 F= -.69216194E+03 E0= -.69216194E+03  d E =-.692162E+03  mag=     1.0011
  18 F= -.69215334E+03 E0= -.69215334E+03  d E =-.692153E+03  mag=     1.0006
  19 F= -.69223826E+03 E0= -.69223826E+03  d E =-.692238E+03  mag=     0.9996
  20 F= -.69223383E+03 E0= -.69223383E+03  d E =-.692234E+03  mag=     0.9993
  21 F= -.69227208E+03 E0= -.69227208E+03  d E =-.692272E+03  mag=     1.0003
  22 F= -.69227592E+03 E0= -.69227592E+03  d E =-.692276E+03  mag=     1.0000
  23 F= -.69228827E+03 E0= -.69228827E+03  d E =-.692288E+03  mag=     0.9999
  24 F= -.69228792E+03 E0= -.69228792E+03  d E =-.692288E+03  mag=     1.0001
  25 F= -.69229759E+03 E0= -.69229759E+03  d E =-.692298E+03  mag=     1.0001
  26 F= -.69229646E+03 E0= -.69229646E+03  d E =-.692296E+03  mag=     1.0000
  27 F= -.69230341E+03 E0= -.69230341E+03  d E =-.692303E+03  mag=     0.9999
  28 F= -.69230255E+03 E0= -.69230255E+03  d E =-.692303E+03  mag=     1.0002
  29 F= -.69230665E+03 E0= -.69230665E+03  d E =-.692307E+03  mag=     1.0000
  30 F= -.69230663E+03 E0= -.69230663E+03  d E =-.692307E+03  mag=     0.9999
  31 F= -.69230897E+03 E0= -.69230897E+03  d E =-.692309E+03  mag=     1.0000
   1 F= -.69230895E+03 E0= -.69230895E+03  d E =-.726508E-11  mag=     1.0000

       N       E                     dE             d eps       ncg     rms          rms(c)
...
DAV:   2    -0.692349825651E+03    0.14368E+00   -0.49662E-01   930   0.219E+00    0.143E+00
DAV:   3    -0.692309077333E+03    0.40748E-01   -0.27052E-01   975   0.160E+00    0.541E-01
DAV:   4    -0.692310170992E+03   -0.10937E-02   -0.49376E-02   960   0.630E-01    0.291E-01
DAV:   5    -0.692309013904E+03    0.11571E-02   -0.45414E-03  1020   0.255E-01    0.811E-02
DAV:   6    -0.692309030924E+03   -0.17019E-04   -0.22830E-03  1020   0.119E-01    0.594E-02
DAV:   7    -0.692308949811E+03    0.81112E-04   -0.26913E-04   615   0.526E-02
   1 F= -.69230895E+03 E0= -.69230895E+03  d E =-.726508E-11  mag=     1.0000

  free  energy   TOTEN  =      -692.30894981 eV
  energy  without entropy=     -692.30894981  energy(sigma->0) =     -692.30894981
```

It started from the perfect crystal's positions, with the bonds round one or two ions bent to hold the extra charge, slightly shaken. In 33 steps F fell by 1.42 eV, E0 ended at −692.3089 eV, and the largest force ended at 0.044 eV/Å. The cell's moment is 1.00 μB. The relaxation and the second sampling of k took 23 min of wall time on 60 CPU cores.

Its atoms are H 1 to 54, Ca 55 to 64, Rb 65 to 82 and Sn 83 to 89. These are the relaxed atoms nearest to the defect, and any others that moved far or hold much spin, with the moments that VASP found in their spheres.

| Atom | From the defect (Å) | Offset x, y, z (Å) | Moved (Å) | Moment (μB) |
|---|---|---|---|---|
| H35 | 1.73 | 0.08 −0.48 −1.66 | 0.95 | 0.01 |
| H29 | 2.01 | 1.97 0.18 0.34 | 0.27 | 0.00 |
| Sn84 | 2.09 | 0.10 −2.00 −0.59 | 0.93 | 0.04 |
| Rb75 | 2.37 | 0.29 2.19 −0.85 | 1.44 | 0.01 |
| H12 | 3.44 | 1.44 −2.53 −1.83 | 0.42 | 0.02 |
| H4 | 3.45 | −1.09 −2.69 −1.87 | 0.34 | 0.00 |
| Rb67 | 3.61 | −2.79 −0.23 −2.29 | 0.21 | 0.02 |
| Sn88 | 3.66 | −0.16 0.44 3.63 | 0.12 | 0.02 |
| H36 | 3.75 | −2.54 2.39 −1.38 | 0.37 | 0.00 |
| Rb76 | 3.81 | 3.14 −0.03 −2.15 | 0.11 | 0.01 |
| H34 | 3.87 | 1.62 0.24 3.50 | 0.21 | 0.00 |
| Rb71 | 3.93 | −2.81 −1.89 2.00 | 0.09 | 0.04 |
| Rb80 | 4.02 | 3.05 −1.73 1.97 | 0.17 | 0.01 |
| H2 | 4.08 | −4.07 −0.09 0.27 | 0.16 | 0.00 |
| Rb69 | 6.10 | 2.77 3.89 −3.80 | 0.38 | 0.00 |

VASP's levels round the last filled one were these, in eV.

```
 spin component 1
 k-point     1 :       0.2300    0.3530    0.4170
  band No.  band energies     occupation
    185      -1.3746      1.00000
    186      -1.1342      1.00000
    187      -1.0302      1.00000
    188      -0.8978      1.00000
    189      -0.7093      1.00000
    190       1.3972      1.00000
    191       1.5872      0.00000
    192       1.7093      0.00000
    193       1.8058      0.00000
    194       1.8508      0.00000
    195       1.8989      0.00000
    196       1.9586      0.00000
 spin component 2
 k-point     1 :       0.2300    0.3530    0.4170
  band No.  band energies     occupation
    184      -1.6279      1.00000
    185      -1.3629      1.00000
    186      -1.1043      1.00000
    187      -1.0189      1.00000
    188      -0.8736      1.00000
    189      -0.6954      1.00000
    190       1.5849      0.00000
    191       1.7167      0.00000
    192       1.7533      0.00000
    193       1.8507      0.00000
    194       1.8743      0.00000
    195       1.9523      0.00000
```

The mean potential at the atoms differs from the perfect cell's so that +0.154 eV is added to each, and the perfect cell's highest filled level, −0.388 eV, is taken away. The shares are from VASP's projections on the atoms.

| Spin | Band | Level (eV) | Filling | Atoms spanned | Largest shares |
|---|---|---|---|---|---|
| up | 190 | 1.94 | 1.00 | 15.7 | Sn84 16%, Rb71 11%, Sn88 6% |
| up | 191 | 2.13 | 0.00 | 23.3 | Ca56 7%, Ca55 6%, Ca61 6% |
| down | 189 | −0.15 | 1.00 | 4.4 | Sn87 33%, Sn83 33%, H36 11% |
| down | 190 | 2.13 | 0.00 | 22.9 | Ca56 6%, Ca55 6%, Ca61 6% |

The defect, or an ion beside it, has given up one or more of the electrons that its nominal charge would keep. The orbital that holds the electron, or part of it, spans 15.7 atoms and lies near the conduction band's edge, so the electron has gone to the band. From this start the defect doesn't localise that carrier, so this isn't counted as a charge state of its own. The carrier is taken as free, which leaves out any weaker binding.

##### Charge −2

VASP printed this energy after each step of the relaxation, in eV, and then these last iterations.

```
   1 F= -.68938836E+03 E0= -.68938620E+03  d E =-.431000E-02
   1 F= -.69013953E+03 E0= -.69013942E+03  d E =-.690140E+03
   2 F= -.69042027E+03 E0= -.69042027E+03  d E =-.690420E+03
   3 F= -.69050743E+03 E0= -.69050743E+03  d E =-.690507E+03
   4 F= -.69065240E+03 E0= -.69065240E+03  d E =-.690652E+03
   5 F= -.69070873E+03 E0= -.69070873E+03  d E =-.690709E+03
   6 F= -.69078073E+03 E0= -.69078073E+03  d E =-.690781E+03
   7 F= -.69085290E+03 E0= -.69085290E+03  d E =-.690853E+03
   8 F= -.69091280E+03 E0= -.69091280E+03  d E =-.690913E+03
   9 F= -.69097902E+03 E0= -.69097902E+03  d E =-.690979E+03
  10 F= -.69100066E+03 E0= -.69100066E+03  d E =-.691001E+03
  11 F= -.69095642E+03 E0= -.69095642E+03  d E =-.690956E+03
  12 F= -.69112325E+03 E0= -.69112325E+03  d E =-.691123E+03
  13 F= -.69118784E+03 E0= -.69118784E+03  d E =-.691188E+03
  14 F= -.69122795E+03 E0= -.69122795E+03  d E =-.691228E+03
  15 F= -.69128714E+03 E0= -.69128714E+03  d E =-.691287E+03
  16 F= -.69134294E+03 E0= -.69134294E+03  d E =-.691343E+03
  17 F= -.69134431E+03 E0= -.69134431E+03  d E =-.691344E+03
  18 F= -.69139191E+03 E0= -.69139191E+03  d E =-.691392E+03
  19 F= -.69138108E+03 E0= -.69138108E+03  d E =-.691381E+03
  20 F= -.69143233E+03 E0= -.69143233E+03  d E =-.691432E+03
  21 F= -.69143626E+03 E0= -.69143626E+03  d E =-.691436E+03
  22 F= -.69151093E+03 E0= -.69151093E+03  d E =-.691511E+03
  23 F= -.69158699E+03 E0= -.69158699E+03  d E =-.691587E+03
  24 F= -.69166936E+03 E0= -.69166936E+03  d E =-.691669E+03
  25 F= -.69174371E+03 E0= -.69174371E+03  d E =-.691744E+03
  26 F= -.69179199E+03 E0= -.69179199E+03  d E =-.691792E+03
  27 F= -.69180682E+03 E0= -.69180682E+03  d E =-.691807E+03
  28 F= -.69186171E+03 E0= -.69186171E+03  d E =-.691862E+03
  29 F= -.69187714E+03 E0= -.69187714E+03  d E =-.691877E+03
  30 F= -.69193293E+03 E0= -.69193293E+03  d E =-.691933E+03
  31 F= -.69195817E+03 E0= -.69195817E+03  d E =-.691958E+03
  32 F= -.69202894E+03 E0= -.69202894E+03  d E =-.692029E+03
  33 F= -.69209984E+03 E0= -.69209984E+03  d E =-.692100E+03
  34 F= -.69217104E+03 E0= -.69217104E+03  d E =-.692171E+03
  35 F= -.69221897E+03 E0= -.69221897E+03  d E =-.692219E+03
  36 F= -.69222568E+03 E0= -.69222568E+03  d E =-.692226E+03
  37 F= -.69232325E+03 E0= -.69232325E+03  d E =-.692323E+03
  38 F= -.69229172E+03 E0= -.69229172E+03  d E =-.692292E+03
  39 F= -.69237424E+03 E0= -.69237424E+03  d E =-.692374E+03
  40 F= -.69239059E+03 E0= -.69239059E+03  d E =-.692391E+03
  41 F= -.69241726E+03 E0= -.69241726E+03  d E =-.692417E+03
  42 F= -.69244092E+03 E0= -.69244092E+03  d E =-.692441E+03
  43 F= -.69246036E+03 E0= -.69246036E+03  d E =-.692460E+03
  44 F= -.69247472E+03 E0= -.69247472E+03  d E =-.692475E+03
  45 F= -.69248455E+03 E0= -.69248455E+03  d E =-.692485E+03
  46 F= -.69248861E+03 E0= -.69248861E+03  d E =-.692489E+03
  47 F= -.69249535E+03 E0= -.69249535E+03  d E =-.692495E+03
  48 F= -.69249853E+03 E0= -.69249853E+03  d E =-.692499E+03
  49 F= -.69250209E+03 E0= -.69250209E+03  d E =-.692502E+03
  50 F= -.69250601E+03 E0= -.69250601E+03  d E =-.692506E+03
  51 F= -.69250854E+03 E0= -.69250854E+03  d E =-.692509E+03
  52 F= -.69251175E+03 E0= -.69251175E+03  d E =-.692512E+03
  53 F= -.69251440E+03 E0= -.69251440E+03  d E =-.692514E+03
  54 F= -.69251727E+03 E0= -.69251727E+03  d E =-.692517E+03
  55 F= -.69252005E+03 E0= -.69252005E+03  d E =-.692520E+03
  56 F= -.69252264E+03 E0= -.69252264E+03  d E =-.692523E+03
  57 F= -.69252536E+03 E0= -.69252536E+03  d E =-.692525E+03
  58 F= -.69252884E+03 E0= -.69252884E+03  d E =-.692529E+03
  59 F= -.69253306E+03 E0= -.69253306E+03  d E =-.692533E+03
   1 F= -.69253306E+03 E0= -.69253306E+03  d E =-.226188E-13

       N       E                     dE             d eps       ncg     rms          rms(c)
DAV:   1    -0.692533062638E+03   -0.69253E+03   -0.40223E-05   216   0.315E-02    0.518E-03
DAV:   2    -0.692533060931E+03    0.17076E-05   -0.16180E-05   216   0.133E-02    0.442E-03
DAV:   3    -0.692533059091E+03    0.18400E-05   -0.23447E-06   208   0.543E-03    0.302E-03
DAV:   4    -0.692533057460E+03    0.16306E-05   -0.11551E-06   204   0.599E-03
   1 F= -.69253306E+03 E0= -.69253306E+03  d E =-.226188E-13

  free  energy   TOTEN  =      -692.53305746 eV
  energy  without entropy=     -692.53305746  energy(sigma->0) =     -692.53305746
```

At this charge every ion could keep its nominal one. It started from the perfect crystal's positions, slightly shaken. In 61 steps F fell by 3.14 eV, E0 ended at −692.5331 eV, and the largest force ended at 0.075 eV/Å. Its electrons are even in number, and this run had no unpaired spins. The relaxation and the second sampling of k took 60 min of wall time on 16 CPU cores.

Its atoms are H 1 to 54, Ca 55 to 64, Rb 65 to 82 and Sn 83 to 89. These are the relaxed atoms nearest to the defect, and any others that moved far.

| Atom | From the defect (Å) | Offset x, y, z (Å) | Moved (Å) |
|---|---|---|---|
| H29 | 2.06 | 1.94 0.57 0.38 | 0.58 |
| Sn84 | 2.31 | −0.16 −2.24 −0.56 | 0.71 |
| Rb75 | 2.67 | 0.34 2.36 −1.20 | 1.11 |
| H12 | 3.29 | 1.39 −2.61 −1.44 | 0.50 |
| Rb67 | 3.66 | −2.83 −0.22 −2.31 | 0.20 |
| Rb80 | 3.67 | 2.74 −1.65 1.80 | 0.53 |
| Sn88 | 3.70 | −0.23 0.36 3.68 | 0.23 |
| Rb76 | 3.73 | 3.11 −0.09 −2.06 | 0.22 |
| H36 | 3.82 | −2.63 2.46 −1.29 | 0.31 |
| H4 | 3.90 | −1.08 −3.33 −1.71 | 0.55 |
| Rb71 | 3.92 | −2.79 −1.97 1.92 | 0.18 |
| H34 | 3.95 | 1.54 0.09 3.64 | 0.43 |
| H2 | 4.12 | −4.11 −0.09 0.32 | 0.13 |
| Rb79 | 4.21 | −3.10 2.47 1.43 | 0.30 |
| Rb77 | 4.46 | 0.60 −1.61 −4.11 | 0.56 |
| Rb70 | 4.54 | 3.36 2.80 1.19 | 0.46 |
| H9 | 4.58 | 3.50 2.51 −1.56 | 0.37 |
| H35 | 4.77 | −1.48 1.37 −4.32 | 3.26 |
| H49 | 5.51 | −0.12 0.56 5.48 | 0.42 |
| H46 | 5.62 | −0.57 −2.48 5.01 | 0.39 |
| H39 | 5.71 | −4.67 −2.91 −1.52 | 0.30 |
| Rb78 | 5.94 | −2.42 3.86 −3.81 | 0.48 |
| H43 | 5.96 | −0.75 −0.32 −5.90 | 2.12 |
| Ca62 | 6.18 | 0.06 1.84 −5.90 | 0.32 |

VASP's levels round the last filled one were these, in eV.

```
 k-point     1 :       0.2300    0.3530    0.4170
  band No.  band energies     occupation
    185      -1.3969      2.00000
    186      -1.2285      2.00000
    187      -1.1180      2.00000
    188      -0.9635      2.00000
    189      -0.8771      2.00000
    190       0.3020      2.00000
    191       1.6126      0.00000
    192       1.7768      0.00000
    193       1.8585      0.00000
    194       1.8994      0.00000
    195       1.9581      0.00000
    196       2.0326      0.00000
```

The mean potential at the atoms differs from the perfect cell's so that +0.127 eV is added to each, and the perfect cell's highest filled level, −0.388 eV, is taken away. The shares are from VASP's projections on the atoms.

| Band | Level (eV) | Filling | Atoms spanned | Largest shares |
|---|---|---|---|---|
| 190 | 0.82 | 1.00 | 2.5 | Sn84 62%, Rb67 8%, Rb77 7% |
| 191 | 2.13 | 0.00 | 22.2 | Sn87 13%, Ca58 6%, Rb71 6% |

VASP's potentials at the atoms were these, in eV.

```
       1 -41.1145       2 -38.6684       3 -36.0517       4 -37.7105       5 -38.5929
       6 -40.4685       7 -38.6085       8 -38.4689       9 -35.1773      10 -36.8736
      11 -36.1032      12 -38.0761      13 -36.7420      14 -41.1141      15 -36.7456
      16 -36.3913      17 -36.7267      18 -36.1147      19 -40.4975      20 -36.7426
      21 -36.5833      22 -38.2762      23 -36.2389      24 -36.8505      25 -36.5030
      26 -36.8274      27 -38.5435      28 -40.7325      29 -35.0685      30 -36.1860
      31 -38.7673      32 -38.6089      33 -40.5428      34 -38.6976      35 -35.9936
      36 -35.4813      37 -36.6638      38 -36.3091      39 -38.5781      40 -36.3026
      41 -40.6854      42 -36.6124      43 -36.4814      44 -35.9095      45 -36.1612
      46 -40.5334      47 -36.7109      48 -36.8536      49 -38.4477      50 -36.4639
      51 -36.4426      52 -36.3962      53 -36.5703      54 -38.7083      55 -52.9316
      56 -52.5932      57 -52.8459      58 -53.2830      59 -53.2055      60 -53.1682
      61 -53.0440      62 -52.5895      63 -53.1317      64 -53.1315      65 -18.4112
      66 -18.6326      67 -18.0257      68 -18.4159      69 -17.9726      70 -18.0191
      71 -18.8350      72 -18.4701      73 -18.4726      74 -18.4756      75 -18.6215
      76 -18.1944      77 -18.1519      78 -18.1831      79 -18.6679      80 -18.3522
      81 -18.5593      82 -18.3224      83-112.0242      84-111.0554      85-112.0363
      86-111.9999      87-112.1711      88-112.1077      89-112.1064
```

H35, 4.8 Å away, lies 2.2 V from the far atoms' median. So the alignment leaves out Ca56, H35, H43, Ca62 and Rb78.

The point-charge model gives +0.673 eV for the images. Beyond 4.64 Å the 66 remaining far atoms' potentials differ from the model's by +0.043 V, with a scatter of 0.242 V. So E_corr = 0.673 − (−2)(0.043) = +0.758 eV.

E_defect − E_perfect = −692.5331 − (−718.9860) = 26.453 eV.

With the second sampling of k the same atoms gave this.

```
   1 F= -.69253697E+03 E0= -.69253697E+03  d E =-.384588E-23
```

There the difference is −692.5370 − (−718.9841) = 26.447 eV. The error bar is √(0.006² + 0.484² + 0.026²), which is rounded to 0.49 eV.

Against the pure elements, with E_F = 0, E_f = 26.453 + (0.758) + (−24.336) + (−2)(−0.553) = 3.98 ± 0.49 eV. It becomes 3.98 + (−0.21) = 3.77 eV when fixed by the rival phases.

##### Its transition levels

Its lowest states cross where E_F = (3.98 − (0.42))/2 = 1.78 eV, from 0 to −2.

#### The Sn interstitial, from void 4

##### Charge +2

VASP printed this energy after each step of the relaxation, in eV, and then these last iterations.

```
   1 F= -.74182153E+03 E0= -.74182153E+03  d E =-.590990E-11
   1 F= -.74205044E+03 E0= -.74205044E+03  d E =-.742050E+03
   2 F= -.74222277E+03 E0= -.74222277E+03  d E =-.742223E+03
   3 F= -.74241758E+03 E0= -.74241758E+03  d E =-.742418E+03
   4 F= -.74266856E+03 E0= -.74266856E+03  d E =-.742669E+03
   5 F= -.74265477E+03 E0= -.74265477E+03  d E =-.742655E+03
   6 F= -.74276895E+03 E0= -.74276895E+03  d E =-.742769E+03
   7 F= -.74279571E+03 E0= -.74279571E+03  d E =-.742796E+03
   8 F= -.74288200E+03 E0= -.74288200E+03  d E =-.742882E+03
   9 F= -.74288327E+03 E0= -.74288327E+03  d E =-.742883E+03
  10 F= -.74299798E+03 E0= -.74299798E+03  d E =-.742998E+03
  11 F= -.74299320E+03 E0= -.74299320E+03  d E =-.742993E+03
  12 F= -.74310533E+03 E0= -.74310533E+03  d E =-.743105E+03
  13 F= -.74309970E+03 E0= -.74309970E+03  d E =-.743100E+03
  14 F= -.74316971E+03 E0= -.74316971E+03  d E =-.743170E+03
  15 F= -.74317270E+03 E0= -.74317270E+03  d E =-.743173E+03
  16 F= -.74320852E+03 E0= -.74320852E+03  d E =-.743209E+03
  17 F= -.74323718E+03 E0= -.74323718E+03  d E =-.743237E+03
  18 F= -.74327839E+03 E0= -.74327839E+03  d E =-.743278E+03
  19 F= -.74326593E+03 E0= -.74326593E+03  d E =-.743266E+03
  20 F= -.74332515E+03 E0= -.74332515E+03  d E =-.743325E+03
  21 F= -.74331513E+03 E0= -.74331513E+03  d E =-.743315E+03
  22 F= -.74335228E+03 E0= -.74335228E+03  d E =-.743352E+03
  23 F= -.74331772E+03 E0= -.74331772E+03  d E =-.743318E+03
  24 F= -.74336801E+03 E0= -.74336801E+03  d E =-.743368E+03
  25 F= -.74338713E+03 E0= -.74338713E+03  d E =-.743387E+03
  26 F= -.74339985E+03 E0= -.74339985E+03  d E =-.743400E+03
  27 F= -.74342655E+03 E0= -.74342655E+03  d E =-.743427E+03
  28 F= -.74344843E+03 E0= -.74344843E+03  d E =-.743448E+03
  29 F= -.74346405E+03 E0= -.74346405E+03  d E =-.743464E+03
  30 F= -.74348044E+03 E0= -.74348044E+03  d E =-.743480E+03
  31 F= -.74348702E+03 E0= -.74348702E+03  d E =-.743487E+03
  32 F= -.74351606E+03 E0= -.74351606E+03  d E =-.743516E+03
  33 F= -.74352853E+03 E0= -.74352853E+03  d E =-.743529E+03
  34 F= -.74354835E+03 E0= -.74354835E+03  d E =-.743548E+03
  35 F= -.74355825E+03 E0= -.74355825E+03  d E =-.743558E+03
  36 F= -.74357536E+03 E0= -.74357536E+03  d E =-.743575E+03
  37 F= -.74358441E+03 E0= -.74358441E+03  d E =-.743584E+03
  38 F= -.74359415E+03 E0= -.74359415E+03  d E =-.743594E+03
  39 F= -.74359628E+03 E0= -.74359628E+03  d E =-.743596E+03
  40 F= -.74360417E+03 E0= -.74360417E+03  d E =-.743604E+03
  41 F= -.74359767E+03 E0= -.74359767E+03  d E =-.743598E+03
  42 F= -.74360947E+03 E0= -.74360947E+03  d E =-.743609E+03
  43 F= -.74360402E+03 E0= -.74360402E+03  d E =-.743604E+03
  44 F= -.74361345E+03 E0= -.74361345E+03  d E =-.743613E+03
  45 F= -.74361076E+03 E0= -.74361076E+03  d E =-.743611E+03
  46 F= -.74361644E+03 E0= -.74361644E+03  d E =-.743616E+03
  47 F= -.74361478E+03 E0= -.74361478E+03  d E =-.743615E+03
  48 F= -.74361812E+03 E0= -.74361812E+03  d E =-.743618E+03
   1 F= -.74361800E+03 E0= -.74361800E+03  d E =-.121755E-14

       N       E                     dE             d eps       ncg     rms          rms(c)
DAV:   1    -0.743715082736E+03   -0.74372E+03   -0.36138E+00   456   0.477E+00    0.171E+00
DAV:   2    -0.743637369372E+03    0.77713E-01   -0.26668E-01   448   0.162E+00    0.102E+00
DAV:   3    -0.743617184282E+03    0.20185E-01   -0.17513E-01   448   0.123E+00    0.400E-01
DAV:   4    -0.743618219178E+03   -0.10349E-02   -0.30511E-02   464   0.545E-01    0.238E-01
DAV:   5    -0.743618030774E+03    0.18840E-03   -0.24810E-03   424   0.203E-01    0.608E-02
DAV:   6    -0.743617999882E+03    0.30892E-04   -0.96525E-04   392   0.101E-01
   1 F= -.74361800E+03 E0= -.74361800E+03  d E =-.121755E-14

  free  energy   TOTEN  =      -743.61799988 eV
  energy  without entropy=     -743.61799988  energy(sigma->0) =     -743.61799988
```

At this charge every ion could keep its nominal one. It started from PET-MAD's structure, slightly shaken. In 50 steps F fell by 1.80 eV, E0 ended at −743.6180 eV, and the largest force ended at 0.064 eV/Å. Its electrons are even in number, and this run had no unpaired spins. The relaxation and the second sampling of k took 43 min of wall time on 16 CPU cores.

Its atoms are H 1 to 54, Ca 55 to 64, Rb 65 to 82 and Sn 83 to 91. These are the relaxed atoms nearest to the defect, and any others that moved far.

| Atom | From the defect (Å) | Offset x, y, z (Å) | Moved (Å) |
|---|---|---|---|
| Sn91 (the defect's) | 0.00 | 0.00 0.00 0.00 |  |
| Sn84 | 2.83 | 0.14 −0.81 −2.71 | 1.15 |
| Sn87 | 2.98 | 0.27 2.60 −1.44 | 0.67 |
| Sn86 | 3.01 | 2.11 −1.70 1.31 | 0.93 |
| H46 | 3.22 | −1.04 0.61 2.99 | 0.37 |
| H5 | 3.40 | 1.23 −1.43 2.82 | 0.55 |
| H33 | 3.40 | −0.93 −0.08 3.27 | 0.26 |
| Rb70 | 3.61 | −0.52 −3.57 −0.25 | 0.59 |
| H41 | 3.65 | 1.81 1.05 2.99 | 0.45 |
| Rb71 | 3.70 | −3.36 1.38 0.65 | 0.68 |
| H29 | 3.77 | 2.06 2.79 −1.47 | 0.48 |
| H35 | 3.77 | 0.38 2.01 −3.16 | 1.56 |
| H4 | 3.91 | −1.21 −0.27 −3.71 | 0.64 |
| Rb80 | 3.94 | 3.59 1.51 0.60 | 0.57 |
| H9 | 4.09 | −0.01 −2.56 −3.19 | 0.42 |
| H12 | 4.15 | 1.42 −0.45 −3.87 | 0.76 |
| H27 | 4.16 | 3.61 −0.94 1.85 | 1.51 |
| H14 | 5.32 | −4.03 0.71 3.40 | 0.40 |
| H1 | 5.41 | −3.63 1.18 3.83 | 0.42 |
| Sn85 | 5.55 | 2.58 −4.52 1.94 | 0.61 |
| Rb66 | 5.59 | 3.32 −2.57 −3.70 | 0.56 |
| H39 | 5.60 | −4.54 0.08 −3.28 | 0.35 |
| Rb75 | 5.62 | −3.16 −2.68 −3.79 | 0.54 |
| Rb76 | 5.81 | 3.17 2.61 −4.11 | 0.50 |

VASP's levels round the last filled one were these, in eV.

```
 k-point     1 :       0.2300    0.3530    0.4170
  band No.  band energies     occupation
    197      -1.3425      2.00000
    198      -1.3210      2.00000
    199      -1.2206      2.00000
    200      -0.9317      2.00000
    201      -0.5301      2.00000
    202      -0.2915      2.00000
    203       0.9188      0.00000
    204       1.6950      0.00000
    205       2.0224      0.00000
    206       2.1373      0.00000
    207       2.2186      0.00000
    208       2.2714      0.00000
```

The mean potential at the atoms differs from the perfect cell's so that −0.173 eV is added to each, and the perfect cell's highest filled level, −0.388 eV, is taken away. The shares are from VASP's projections on the atoms.

| Band | Level (eV) | Filling | Atoms spanned | Largest shares |
|---|---|---|---|---|
| 202 | −0.08 | 1.00 | 5.1 | Sn90 33%, Sn89 27%, Sn91 8% |
| 203 | 1.13 | 0.00 | 6.6 | Sn91 27%, Sn86 18%, Sn85 17% |
| 204 | 1.91 | 0.00 | 16.6 | Sn91 16%, Rb70 8%, Sn86 6% |

VASP's potentials at the atoms were these, in eV.

```
       1 -40.2631       2 -38.4137       3 -35.4171       4 -39.0853       5 -38.4183
       6 -40.3783       7 -38.5998       8 -38.2501       9 -38.7414      10 -36.2072
      11 -35.7411      12 -39.0727      13 -36.0056      14 -40.2138      15 -36.2292
      16 -35.9307      17 -35.5230      18 -35.5274      19 -40.4323      20 -36.0527
      21 -36.2222      22 -38.2004      23 -35.7335      24 -35.7369      25 -35.8564
      26 -36.0266      27 -38.7553      28 -40.1557      29 -38.6165      30 -35.4125
      31 -38.2096      32 -37.8589      33 -39.7092      34 -38.0569      35 -38.2823
      36 -35.0653      37 -36.2673      38 -35.7092      39 -38.1003      40 -36.3543
      41 -40.0891      42 -36.2448      43 -35.7965      44 -35.8671      45 -35.4740
      46 -39.7394      47 -36.0348      48 -36.1779      49 -37.7309      50 -35.7307
      51 -36.1620      52 -35.7547      53 -36.0956      54 -37.8510      55 -52.4524
      56 -52.4782      57 -52.2674      58 -52.6536      59 -52.3443      60 -52.5866
      61 -52.2867      62 -52.3047      63 -52.6515      64 -52.6691      65 -17.8785
      66 -18.0184      67 -17.9953      68 -17.9377      69 -17.8256      70 -18.3733
      71 -18.3915      72 -17.7487      73 -17.7480      74 -17.5811      75 -18.2409
      76 -18.1166      77 -17.8119      78 -17.7527      79 -17.9457      80 -18.3097
      81 -17.8109      82 -17.7878      83-111.6759      84-112.8172      85-112.0992
      86-112.3322      87-111.9855      88-111.6728      89-111.4254      90-111.2697
      91-112.1428
```

The point-charge model gives +0.673 eV for the images. Beyond 4.64 Å the 69 far atoms' potentials differ from the model's by −0.111 V, with a scatter of 0.197 V. So E_corr = 0.673 − (+2)(−0.111) = +0.896 eV.

E_defect − E_perfect = −743.6180 − (−718.9860) = −24.632 eV.

With the second sampling of k the same atoms gave this.

```
   1 F= -.74372129E+03 E0= -.74372129E+03  d E =-.391676E-16
```

There the difference is −743.7213 − (−718.9841) = −24.737 eV. The error bar is √(0.105² + 0.393² + 0.001²), which is rounded to 0.41 eV.

Against the pure elements, with E_F = 0, E_f = −24.632 + (0.896) − (−24.336) + (+2)(−0.553) = −0.51 ± 0.41 eV. It becomes −0.51 − (−0.21) = −0.29 eV when fixed by the rival phases.

##### Charge +1

VASP printed this energy after each step of the relaxation, in eV, and then these last iterations.

```
   1 F= -.74243764E+03 E0= -.74243764E+03  d E =-.131945E-49  mag=     1.0000
   1 F= -.74235419E+03 E0= -.74235419E+03  d E =-.742354E+03  mag=     1.0000
   2 F= -.74267753E+03 E0= -.74267753E+03  d E =-.742678E+03  mag=     1.0000
   3 F= -.74269558E+03 E0= -.74269558E+03  d E =-.742696E+03  mag=     1.0000
   4 F= -.74280199E+03 E0= -.74280199E+03  d E =-.742802E+03  mag=     1.0000
   5 F= -.74276083E+03 E0= -.74276083E+03  d E =-.742761E+03  mag=     1.0000
   6 F= -.74285024E+03 E0= -.74285024E+03  d E =-.742850E+03  mag=     1.0000
   7 F= -.74282583E+03 E0= -.74282583E+03  d E =-.742826E+03  mag=     1.0000
   8 F= -.74287169E+03 E0= -.74287169E+03  d E =-.742872E+03  mag=     1.0000
   9 F= -.74286509E+03 E0= -.74286509E+03  d E =-.742865E+03  mag=     1.0000
  10 F= -.74288016E+03 E0= -.74288016E+03  d E =-.742880E+03  mag=     1.0000
  11 F= -.74287584E+03 E0= -.74287584E+03  d E =-.742876E+03  mag=     1.0000
  12 F= -.74288642E+03 E0= -.74288642E+03  d E =-.742886E+03  mag=     1.0000
  13 F= -.74288017E+03 E0= -.74288017E+03  d E =-.742880E+03  mag=     1.0000
  14 F= -.74289008E+03 E0= -.74289008E+03  d E =-.742890E+03  mag=     1.0000
  15 F= -.74288571E+03 E0= -.74288571E+03  d E =-.742886E+03  mag=     1.0000
  16 F= -.74289379E+03 E0= -.74289379E+03  d E =-.742894E+03  mag=     1.0000
  17 F= -.74289291E+03 E0= -.74289291E+03  d E =-.742893E+03  mag=     1.0000
  18 F= -.74289632E+03 E0= -.74289632E+03  d E =-.742896E+03  mag=     1.0000
  19 F= -.74289658E+03 E0= -.74289658E+03  d E =-.742897E+03  mag=     1.0000
  20 F= -.74290042E+03 E0= -.74290042E+03  d E =-.742900E+03  mag=     1.0000
  21 F= -.74290497E+03 E0= -.74290497E+03  d E =-.742905E+03  mag=     1.0000
  22 F= -.74291442E+03 E0= -.74291442E+03  d E =-.742914E+03  mag=     1.0000
  23 F= -.74293295E+03 E0= -.74293295E+03  d E =-.742933E+03  mag=     1.0000
  24 F= -.74295140E+03 E0= -.74295140E+03  d E =-.742951E+03  mag=     1.0000
  25 F= -.74297101E+03 E0= -.74297101E+03  d E =-.742971E+03  mag=     1.0000
  26 F= -.74299558E+03 E0= -.74299558E+03  d E =-.742996E+03  mag=     1.0000
  27 F= -.74307212E+03 E0= -.74307212E+03  d E =-.743072E+03  mag=     1.0000
  28 F= -.74311669E+03 E0= -.74311669E+03  d E =-.743117E+03  mag=     1.0000
  29 F= -.74312672E+03 E0= -.74312672E+03  d E =-.743127E+03  mag=     1.0000
  30 F= -.74318489E+03 E0= -.74318489E+03  d E =-.743185E+03  mag=     1.0000
  31 F= -.74318550E+03 E0= -.74318550E+03  d E =-.743186E+03  mag=     1.0000
  32 F= -.74322864E+03 E0= -.74322864E+03  d E =-.743229E+03  mag=     1.0000
  33 F= -.74323259E+03 E0= -.74323259E+03  d E =-.743233E+03  mag=     1.0000
  34 F= -.74326609E+03 E0= -.74326609E+03  d E =-.743266E+03  mag=     1.0000
  35 F= -.74326759E+03 E0= -.74326759E+03  d E =-.743268E+03  mag=     1.0000
  36 F= -.74329085E+03 E0= -.74329085E+03  d E =-.743291E+03  mag=     1.0000
  37 F= -.74328690E+03 E0= -.74328690E+03  d E =-.743287E+03  mag=     1.0000
  38 F= -.74329947E+03 E0= -.74329947E+03  d E =-.743299E+03  mag=     1.0000
  39 F= -.74329475E+03 E0= -.74329475E+03  d E =-.743295E+03  mag=     1.0000
  40 F= -.74331133E+03 E0= -.74331133E+03  d E =-.743311E+03  mag=     1.0000
  41 F= -.74330752E+03 E0= -.74330752E+03  d E =-.743308E+03  mag=     1.0000
  42 F= -.74331562E+03 E0= -.74331562E+03  d E =-.743316E+03  mag=     1.0000
  43 F= -.74331367E+03 E0= -.74331367E+03  d E =-.743314E+03  mag=     1.0000
  44 F= -.74331860E+03 E0= -.74331860E+03  d E =-.743319E+03  mag=     1.0000
  45 F= -.74331728E+03 E0= -.74331728E+03  d E =-.743317E+03  mag=     1.0000
  46 F= -.74332141E+03 E0= -.74332141E+03  d E =-.743321E+03  mag=     1.0000
  47 F= -.74332136E+03 E0= -.74332136E+03  d E =-.743321E+03  mag=     1.0000
  48 F= -.74332348E+03 E0= -.74332348E+03  d E =-.743323E+03  mag=     1.0000
  49 F= -.74332352E+03 E0= -.74332352E+03  d E =-.743324E+03  mag=     1.0000
   1 F= -.74332532E+03 E0= -.74332532E+03  d E =-.531265E-19  mag=     1.0000

       N       E                     dE             d eps       ncg     rms          rms(c)
DAV:   1    -0.743415500091E+03   -0.74342E+03   -0.26325E+00   900   0.391E+00    0.152E+00
DAV:   2    -0.743342295457E+03    0.73205E-01   -0.22378E-01  1020   0.134E+00    0.857E-01
DAV:   3    -0.743324712105E+03    0.17583E-01   -0.13334E-01  1020   0.967E-01    0.313E-01
DAV:   4    -0.743325578867E+03   -0.86676E-03   -0.21229E-02   990   0.379E-01    0.179E-01
DAV:   5    -0.743325311254E+03    0.26761E-03   -0.20104E-03   915   0.166E-01    0.489E-02
DAV:   6    -0.743325321634E+03   -0.10380E-04   -0.73409E-04   810   0.735E-02
   1 F= -.74332532E+03 E0= -.74332532E+03  d E =-.531265E-19  mag=     1.0000

  free  energy   TOTEN  =      -743.32532163 eV
  energy  without entropy=     -743.32532163  energy(sigma->0) =     -743.32532163
```

It has 1 electron more than the nominal charges would give. It started from PET-MAD's structure, with the bonds round one or two ions bent to hold the extra charge, slightly shaken. In 51 steps F fell by 0.89 eV, E0 ended at −743.3253 eV, and the largest force ended at 0.054 eV/Å. The cell's moment is 1.00 μB. The relaxation and the second sampling of k took 16 min of wall time on 60 CPU cores.

Its atoms are H 1 to 54, Ca 55 to 64, Rb 65 to 82 and Sn 83 to 91. These are the relaxed atoms nearest to the defect, and any others that moved far or hold much spin, with the moments that VASP found in their spheres.

| Atom | From the defect (Å) | Offset x, y, z (Å) | Moved (Å) | Moment (μB) |
|---|---|---|---|---|
| Sn91 (the defect's) | 0.00 | 0.00 0.00 0.00 |  | 0.28 |
| Sn89 | 2.86 | 1.06 1.83 1.93 | 0.21 | −0.01 |
| Sn87 | 2.90 | 1.29 1.93 −1.74 | 0.72 | −0.01 |
| H46 | 3.20 | 0.13 −1.30 2.92 | 0.24 | 0.00 |
| Sn84 | 3.47 | 1.35 −2.02 −2.48 | 0.68 | 0.02 |
| H35 | 3.56 | 1.21 0.91 −3.23 | 0.86 | 0.00 |
| Rb71 | 3.59 | −3.40 −0.89 0.71 | 1.65 | 0.02 |
| H29 | 3.63 | 3.00 1.41 −1.49 | 0.36 | 0.01 |
| H4 | 3.77 | −0.15 −1.62 −3.40 | 0.26 | 0.00 |
| H34 | 3.80 | 2.85 1.77 1.78 | 0.29 | 0.01 |
| H33 | 3.83 | 0.24 −1.95 3.29 | 0.17 | 0.00 |
| Rb80 | 3.96 | 3.92 −0.49 0.29 | 0.19 | 0.01 |
| H2 | 3.99 | −3.53 1.32 −1.31 | 0.26 | 0.00 |
| Rb79 | 4.06 | −1.84 3.60 −0.43 | 0.16 | 0.02 |
| H49 | 4.10 | 1.06 1.49 3.67 | 0.52 | 0.00 |
| H1 | 4.77 | −2.64 −0.74 3.91 | 0.47 | 0.00 |
| H14 | 4.80 | −3.00 −1.28 3.53 | 0.49 | 0.00 |
| H5 | 4.93 | 2.56 −3.45 2.42 | 0.37 | 0.00 |
| H12 | 4.93 | 2.34 −1.74 −3.98 | 0.54 | 0.01 |
| H9 | 4.99 | 1.15 −3.80 −3.03 | 1.01 | 0.00 |
| Rb74 | 5.71 | 0.90 −0.42 5.63 | 0.37 | 0.00 |
| Rb76 | 5.81 | 4.02 0.89 −4.10 | 0.44 | 0.00 |
| Rb75 | 5.92 | −2.21 −3.93 −3.84 | 0.49 | 0.00 |
| H43 | 6.77 | −0.32 2.77 −6.17 | 0.30 | 0.00 |

VASP's levels round the last filled one were these, in eV.

```
 spin component 1
 k-point     1 :       0.2300    0.3530    0.4170
  band No.  band energies     occupation
    198      -1.3226      1.00000
    199      -1.0973      1.00000
    200      -0.7067      1.00000
    201      -0.6058      1.00000
    202      -0.3672      1.00000
    203       0.0808      1.00000
    204       1.9113      0.00000
    205       2.0775      0.00000
    206       2.1325      0.00000
    207       2.2063      0.00000
    208       2.2940      0.00000
    209       2.3331      0.00000
 spin component 2
 k-point     1 :       0.2300    0.3530    0.4170
  band No.  band energies     occupation
    197      -1.4263      1.00000
    198      -1.3111      1.00000
    199      -0.9657      1.00000
    200      -0.6960      1.00000
    201      -0.5262      1.00000
    202      -0.3493      1.00000
    203       1.0714      0.00000
    204       1.9646      0.00000
    205       2.0979      0.00000
    206       2.1467      0.00000
    207       2.2334      0.00000
    208       2.3120      0.00000
```

The mean potential at the atoms differs from the perfect cell's so that −0.140 eV is added to each, and the perfect cell's highest filled level, −0.388 eV, is taken away. The shares are from VASP's projections on the atoms.

| Spin | Band | Level (eV) | Filling | Atoms spanned | Largest shares |
|---|---|---|---|---|---|
| up | 203 | 0.33 | 1.00 | 3.7 | Sn91 50%, Sn84 11%, Sn90 9% |
| up | 204 | 2.16 | 0.00 | 17.1 | Sn91 13%, Sn89 12%, Sn84 10% |
| down | 202 | −0.10 | 1.00 | 7.4 | Sn83 22%, Sn88 22%, H36 13% |
| down | 203 | 1.32 | 0.00 | 3.9 | Sn91 49%, Sn90 6%, Sn84 6% |

VASP's potentials at the atoms were these, in eV.

```
       1 -40.4216       2 -38.2273       3 -35.6317       4 -38.3674       5 -37.9976
       6 -40.1127       7 -38.1540       8 -38.0953       9 -37.9695      10 -36.3880
      11 -35.8079      12 -38.2719      13 -36.2147      14 -40.3976      15 -36.4621
      16 -36.1021      17 -35.7056      18 -35.6390      19 -40.1578      20 -36.2654
      21 -36.4224      22 -37.8917      23 -35.8750      24 -36.0152      25 -36.0493
      26 -36.2440      27 -38.0304      28 -40.2687      29 -38.2035      30 -35.5820
      31 -38.3793      32 -38.2327      33 -39.7822      34 -38.4567      35 -38.1944
      36 -35.0302      37 -36.4968      38 -35.7906      39 -38.2810      40 -36.4093
      41 -40.2591      42 -36.4174      43 -35.8989      44 -36.1629      45 -35.6192
      46 -39.7791      47 -36.2362      48 -36.3587      49 -38.4659      50 -35.9049
      51 -36.4021      52 -35.9662      53 -36.3348      54 -38.2570      55 -52.6589
      56 -52.5906      57 -52.4479      58 -52.8404      59 -52.5021      60 -52.7712
      61 -52.4456      62 -52.4429      63 -52.7996      64 -52.8963      65 -17.9774
      66 -18.1223      67 -17.9677      68 -17.9732      69 -17.9766      70 -18.2872
      71 -18.0825      72 -17.9667      73 -17.8210      74 -17.7765      75 -18.1436
      76 -18.0668      77 -17.8452      78 -17.7579      79 -17.9950      80 -18.1201
      81 -17.8789      82 -17.9052      83-111.5430      84-112.0206      85-111.5369
      86-111.4647      87-111.5472      88-111.7361      89-112.0913      90-111.6998
      91-111.5173
```

H9, 5.0 Å away, lies 2.9 V from the far atoms' median. So the alignment leaves out H9.

The point-charge model gives +0.168 eV for the images. Beyond 4.64 Å the 71 remaining far atoms' potentials differ from the model's by −0.103 V, with a scatter of 0.135 V. So E_corr = 0.168 − (+1)(−0.103) = +0.271 eV.

E_defect − E_perfect = −743.3253 − (−718.9860) = −24.339 eV.

With the second sampling of k the same atoms gave this.

```
   1 F= -.74328244E+03 E0= -.74328244E+03  d E =-.383144E-15  mag=     1.0001
```

There the difference is −743.2824 − (−718.9841) = −24.298 eV. The error bar is √(0.041² + 0.135² + 0.001²), which is rounded to 0.14 eV.

Against the pure elements, with E_F = 0, E_f = −24.339 + (0.271) − (−24.336) + (+1)(−0.553) = −0.29 ± 0.14 eV. It becomes −0.29 − (−0.21) = −0.07 eV when fixed by the rival phases.

##### Charge 0

VASP printed this energy after each step of the relaxation, in eV, and then these last iterations.

```
   1 F= -.74187962E+03 E0= -.74187962E+03  d E =-.738292E-14
   1 F= -.74186746E+03 E0= -.74186746E+03  d E =-.741867E+03
   2 F= -.74201928E+03 E0= -.74201928E+03  d E =-.742019E+03
   3 F= -.74202301E+03 E0= -.74202301E+03  d E =-.742023E+03
   4 F= -.74209328E+03 E0= -.74209328E+03  d E =-.742093E+03
   5 F= -.74210611E+03 E0= -.74210611E+03  d E =-.742106E+03
   6 F= -.74216692E+03 E0= -.74216692E+03  d E =-.742167E+03
   7 F= -.74213465E+03 E0= -.74213465E+03  d E =-.742135E+03
   8 F= -.74218887E+03 E0= -.74218887E+03  d E =-.742189E+03
   9 F= -.74218679E+03 E0= -.74218679E+03  d E =-.742187E+03
  10 F= -.74219976E+03 E0= -.74219976E+03  d E =-.742200E+03
  11 F= -.74219398E+03 E0= -.74219398E+03  d E =-.742194E+03
  12 F= -.74221107E+03 E0= -.74221107E+03  d E =-.742211E+03
  13 F= -.74220375E+03 E0= -.74220375E+03  d E =-.742204E+03
  14 F= -.74221913E+03 E0= -.74221913E+03  d E =-.742219E+03
  15 F= -.74221393E+03 E0= -.74221393E+03  d E =-.742214E+03
  16 F= -.74222458E+03 E0= -.74222458E+03  d E =-.742225E+03
  17 F= -.74222337E+03 E0= -.74222337E+03  d E =-.742223E+03
  18 F= -.74222980E+03 E0= -.74222980E+03  d E =-.742230E+03
  19 F= -.74222978E+03 E0= -.74222978E+03  d E =-.742230E+03
  20 F= -.74223579E+03 E0= -.74223579E+03  d E =-.742236E+03
  21 F= -.74223717E+03 E0= -.74223717E+03  d E =-.742237E+03
  22 F= -.74224413E+03 E0= -.74224413E+03  d E =-.742244E+03
  23 F= -.74225305E+03 E0= -.74225305E+03  d E =-.742253E+03
  24 F= -.74227319E+03 E0= -.74227319E+03  d E =-.742273E+03
  25 F= -.74230801E+03 E0= -.74230801E+03  d E =-.742308E+03
  26 F= -.74234909E+03 E0= -.74234909E+03  d E =-.742349E+03
  27 F= -.74238726E+03 E0= -.74238726E+03  d E =-.742387E+03
  28 F= -.74242438E+03 E0= -.74242438E+03  d E =-.742424E+03
  29 F= -.74244512E+03 E0= -.74244512E+03  d E =-.742445E+03
  30 F= -.74249022E+03 E0= -.74249022E+03  d E =-.742490E+03
  31 F= -.74248507E+03 E0= -.74248507E+03  d E =-.742485E+03
  32 F= -.74253249E+03 E0= -.74253249E+03  d E =-.742532E+03
  33 F= -.74253666E+03 E0= -.74253666E+03  d E =-.742537E+03
  34 F= -.74258236E+03 E0= -.74258236E+03  d E =-.742582E+03
  35 F= -.74257022E+03 E0= -.74257022E+03  d E =-.742570E+03
  36 F= -.74260702E+03 E0= -.74260702E+03  d E =-.742607E+03
  37 F= -.74258927E+03 E0= -.74258927E+03  d E =-.742589E+03
  38 F= -.74262460E+03 E0= -.74262460E+03  d E =-.742625E+03
  39 F= -.74260871E+03 E0= -.74260871E+03  d E =-.742609E+03
  40 F= -.74264107E+03 E0= -.74264107E+03  d E =-.742641E+03
  41 F= -.74263762E+03 E0= -.74263762E+03  d E =-.742638E+03
  42 F= -.74264877E+03 E0= -.74264877E+03  d E =-.742649E+03
  43 F= -.74264714E+03 E0= -.74264714E+03  d E =-.742647E+03
  44 F= -.74265143E+03 E0= -.74265143E+03  d E =-.742651E+03
   1 F= -.74265060E+03 E0= -.74265060E+03  d E =-.619941E-41

       N       E                     dE             d eps       ncg     rms          rms(c)
...
DAV:   2    -0.742699411523E+03    0.19958E+00   -0.67941E-01   480   0.239E+00    0.158E+00
DAV:   3    -0.742647476127E+03    0.51935E-01   -0.41551E-01   496   0.186E+00    0.574E-01
DAV:   4    -0.742650917024E+03   -0.34409E-02   -0.73778E-02   464   0.752E-01    0.340E-01
DAV:   5    -0.742650597338E+03    0.31969E-03   -0.64256E-03   464   0.298E-01    0.989E-02
DAV:   6    -0.742650585432E+03    0.11906E-04   -0.22776E-03   440   0.138E-01    0.551E-02
DAV:   7    -0.742650596179E+03   -0.10747E-04   -0.20291E-04   264   0.419E-02
   1 F= -.74265060E+03 E0= -.74265060E+03  d E =-.619941E-41

  free  energy   TOTEN  =      -742.65059618 eV
  energy  without entropy=     -742.65059618  energy(sigma->0) =     -742.65059618
```

It has 2 electrons more than the nominal charges would give. It started from PET-MAD's structure, slightly shaken. In 46 steps F fell by 0.77 eV, E0 ended at −742.6506 eV, and the largest force ended at 0.066 eV/Å. Its electrons are even in number, and this run had no unpaired spins. The relaxation and the second sampling of k took 36 min of wall time on 16 CPU cores.

Its atoms are H 1 to 54, Ca 55 to 64, Rb 65 to 82 and Sn 83 to 91. These are the relaxed atoms nearest to the defect, and any others that moved far.

| Atom | From the defect (Å) | Offset x, y, z (Å) | Moved (Å) |
|---|---|---|---|
| Sn91 (the defect's) | 0.00 | 0.00 0.00 0.00 |  |
| Sn84 | 2.80 | 0.41 −1.26 −2.46 | 0.83 |
| Sn87 | 2.89 | 0.83 2.50 −1.19 | 0.56 |
| H46 | 3.23 | −0.17 −0.52 3.18 | 0.23 |
| Rb71 | 3.56 | −3.41 0.09 1.02 | 1.19 |
| Sn89 | 3.57 | 0.38 2.58 2.45 | 0.14 |
| H29 | 3.74 | 2.65 2.36 −1.18 | 0.52 |
| Rb80 | 3.74 | 3.64 0.46 0.77 | 0.21 |
| H33 | 3.76 | −0.18 −1.17 3.56 | 0.11 |
| H35 | 3.77 | 0.82 2.15 −2.98 | 0.36 |
| Rb70 | 3.87 | 0.19 −3.85 0.35 | 0.57 |
| H34 | 3.97 | 2.15 2.62 2.08 | 0.22 |
| H41 | 4.01 | 2.29 −0.24 3.28 | 0.30 |
| H9 | 4.12 | 0.54 −3.09 −2.66 | 0.94 |
| H12 | 4.15 | 1.82 −1.00 −3.60 | 0.51 |
| H4 | 4.20 | −0.70 −1.23 −3.95 | 1.09 |
| H5 | 4.27 | 2.16 −2.59 2.62 | 0.55 |
| Rb67 | 4.45 | −2.26 1.90 −3.33 | 0.31 |
| H2 | 4.64 | −3.95 2.26 −0.94 | 0.31 |
| Sn90 | 4.86 | −2.81 −3.23 2.30 | 0.45 |
| Sn86 | 4.99 | 3.50 −3.19 1.58 | 0.38 |
| H14 | 5.07 | −3.26 −0.46 3.86 | 0.49 |
| H1 | 5.19 | −2.96 0.11 4.26 | 0.47 |
| Rb76 | 5.41 | 3.58 1.64 −3.71 | 0.44 |

VASP's levels round the last filled one were these, in eV.

```
 k-point     1 :       0.2300    0.3530    0.4170
  band No.  band energies     occupation
    198      -1.1752      2.00000
    199      -0.7748      2.00000
    200      -0.5487      2.00000
    201      -0.4552      2.00000
    202      -0.2402      2.00000
    203       0.4350      2.00000
    204       1.8526      0.00000
    205       2.0546      0.00000
    206       2.1198      0.00000
    207       2.1362      0.00000
    208       2.2370      0.00000
    209       2.3144      0.00000
```

The mean potential at the atoms differs from the perfect cell's so that −0.122 eV is added to each, and the perfect cell's highest filled level, −0.388 eV, is taken away. The shares are from VASP's projections on the atoms.

| Band | Level (eV) | Filling | Atoms spanned | Largest shares |
|---|---|---|---|---|
| 203 | 0.70 | 1.00 | 3.3 | Sn91 53%, Sn84 7%, Rb71 7% |
| 204 | 2.12 | 0.00 | 21.8 | Sn84 11%, Rb69 9%, Sn91 7% |

E_defect − E_perfect = −742.6506 − (−718.9860) = −23.665 eV.

With the second sampling of k the same atoms gave this.

```
   1 F= -.74260676E+03 E0= -.74260676E+03  d E =-.172621E-30
```

There the difference is −742.6068 − (−718.9841) = −23.623 eV. The error bar is √(0.042² + 0.003²), which is rounded to 0.04 eV.

Against the pure elements, with E_F = 0, E_f = −23.665 − (−24.336) = 0.67 ± 0.04 eV. It becomes 0.67 − (−0.21) = 0.88 eV when fixed by the rival phases.

##### Its transition levels

Its lowest states cross where E_F = (−0.29 − (−0.51))/1 = 0.22 eV, from +2 to +1 and E_F = (0.67 − (−0.29))/1 = 0.96 eV, from +1 to 0.

#### The Sn-on-Rb antisite, on site Rb5

##### Charge +1

VASP printed this energy after each step of the relaxation, in eV, and then these last iterations.

```
   1 F= -.72631657E+03 E0= -.72631657E+03  d E =-.114726E-12
   1 F= -.72723553E+03 E0= -.72723553E+03  d E =-.727236E+03
   2 F= -.72798878E+03 E0= -.72798878E+03  d E =-.727989E+03
   3 F= -.72851626E+03 E0= -.72851626E+03  d E =-.728516E+03
   4 F= -.72858738E+03 E0= -.72858738E+03  d E =-.728587E+03
   5 F= -.72866084E+03 E0= -.72866084E+03  d E =-.728661E+03
   6 F= -.72882865E+03 E0= -.72882865E+03  d E =-.728829E+03
   7 F= -.72894112E+03 E0= -.72894112E+03  d E =-.728941E+03
   8 F= -.72917473E+03 E0= -.72917473E+03  d E =-.729175E+03
   9 F= -.72913531E+03 E0= -.72913531E+03  d E =-.729135E+03
  10 F= -.72926572E+03 E0= -.72926572E+03  d E =-.729266E+03
  11 F= -.72937051E+03 E0= -.72937051E+03  d E =-.729371E+03
  12 F= -.72935976E+03 E0= -.72935976E+03  d E =-.729360E+03
  13 F= -.72945736E+03 E0= -.72945736E+03  d E =-.729457E+03
  14 F= -.72948087E+03 E0= -.72948087E+03  d E =-.729481E+03
  15 F= -.72957256E+03 E0= -.72957256E+03  d E =-.729573E+03
  16 F= -.72953548E+03 E0= -.72953548E+03  d E =-.729535E+03
  17 F= -.72962427E+03 E0= -.72962427E+03  d E =-.729624E+03
  18 F= -.72962331E+03 E0= -.72962331E+03  d E =-.729623E+03
  19 F= -.72964271E+03 E0= -.72964271E+03  d E =-.729643E+03
  20 F= -.72963782E+03 E0= -.72963782E+03  d E =-.729638E+03
  21 F= -.72965485E+03 E0= -.72965485E+03  d E =-.729655E+03
  22 F= -.72965082E+03 E0= -.72965082E+03  d E =-.729651E+03
  23 F= -.72966359E+03 E0= -.72966359E+03  d E =-.729664E+03
  24 F= -.72966138E+03 E0= -.72966138E+03  d E =-.729661E+03
  25 F= -.72967117E+03 E0= -.72967117E+03  d E =-.729671E+03
  26 F= -.72967159E+03 E0= -.72967159E+03  d E =-.729672E+03
  27 F= -.72968821E+03 E0= -.72968821E+03  d E =-.729688E+03
  28 F= -.72971945E+03 E0= -.72971945E+03  d E =-.729719E+03
  29 F= -.72973101E+03 E0= -.72973101E+03  d E =-.729731E+03
  30 F= -.72975121E+03 E0= -.72975121E+03  d E =-.729751E+03
  31 F= -.72976439E+03 E0= -.72976439E+03  d E =-.729764E+03
  32 F= -.72978756E+03 E0= -.72978756E+03  d E =-.729788E+03
  33 F= -.72978303E+03 E0= -.72978303E+03  d E =-.729783E+03
  34 F= -.72980033E+03 E0= -.72980033E+03  d E =-.729800E+03
  35 F= -.72979653E+03 E0= -.72979653E+03  d E =-.729797E+03
  36 F= -.72980489E+03 E0= -.72980489E+03  d E =-.729805E+03
  37 F= -.72980305E+03 E0= -.72980305E+03  d E =-.729803E+03
  38 F= -.72980708E+03 E0= -.72980708E+03  d E =-.729807E+03
  39 F= -.72980654E+03 E0= -.72980654E+03  d E =-.729807E+03
  40 F= -.72980858E+03 E0= -.72980858E+03  d E =-.729809E+03
   1 F= -.72980809E+03 E0= -.72980809E+03  d E =-.456793E-14

       N       E                     dE             d eps       ncg     rms          rms(c)
...
DAV:   2    -0.729844972161E+03    0.15146E+00   -0.48220E-01   468   0.206E+00    0.112E+00
DAV:   3    -0.729805756363E+03    0.39216E-01   -0.29371E-01   496   0.162E+00    0.386E-01
DAV:   4    -0.729808375582E+03   -0.26192E-02   -0.48939E-02   464   0.563E-01    0.240E-01
DAV:   5    -0.729808163867E+03    0.21171E-03   -0.35353E-03   448   0.213E-01    0.749E-02
DAV:   6    -0.729808077709E+03    0.86158E-04   -0.18286E-03   384   0.125E-01    0.261E-02
DAV:   7    -0.729808089032E+03   -0.11324E-04   -0.14869E-04   248   0.373E-02
   1 F= -.72980809E+03 E0= -.72980809E+03  d E =-.456793E-14

  free  energy   TOTEN  =      -729.80808903 eV
  energy  without entropy=     -729.80808903  energy(sigma->0) =     -729.80808903
```

At this charge every ion could keep its nominal one. It started from the perfect crystal's positions, slightly shaken. In 42 steps F fell by 3.49 eV, E0 ended at −729.8081 eV, and the largest force ended at 0.047 eV/Å. Its electrons are even in number, and this run had no unpaired spins. The relaxation and the second sampling of k took 42 min of wall time on 16 CPU cores.

Its atoms are H 1 to 54, Ca 55 to 64, Rb 65 to 81 and Sn 82 to 90. These are the relaxed atoms nearest to the defect, and any others that moved far.

| Atom | From the defect (Å) | Offset x, y, z (Å) | Moved (Å) |
|---|---|---|---|
| Sn86 (the defect's) | 0.00 | 0.00 0.00 0.00 | 0.77 |
| H36 | 1.80 | −0.05 −0.45 1.74 | 1.06 |
| H11 | 1.85 | −0.82 −1.62 −0.39 | 0.45 |
| H17 | 1.90 | −1.81 0.56 0.04 | 1.18 |
| H43 | 2.62 | 1.69 −1.99 −0.21 | 0.20 |
| H15 | 3.31 | −1.41 0.24 −2.98 | 1.20 |
| Ca57 | 3.34 | −2.68 −1.09 −1.67 | 0.14 |
| Ca56 | 3.42 | 0.44 −2.80 −1.92 | 0.30 |
| H40 | 3.43 | 1.32 −1.13 −2.96 | 0.62 |
| H48 | 3.60 | −0.21 2.81 −2.24 | 0.42 |
| Ca62 | 3.62 | 3.17 −0.81 −1.56 | 0.23 |
| Ca64 | 3.78 | 0.65 1.01 −3.58 | 0.31 |
| H31 | 3.88 | −0.86 2.74 2.61 | 0.15 |
| Rb68 | 3.91 | 0.45 3.89 0.11 | 0.52 |
| H44 | 3.93 | 3.71 1.15 −0.61 | 0.46 |
| Rb67 | 3.97 | 0.24 −3.44 1.97 | 0.34 |
| Rb75 | 4.03 | 3.37 0.26 2.20 | 0.31 |
| Rb66 | 4.07 | −2.73 0.34 3.00 | 0.52 |
| H20 | 4.39 | −3.82 0.70 −2.03 | 1.38 |
| H16 | 4.73 | −4.16 −2.19 −0.42 | 0.31 |
| H50 | 4.87 | −2.77 3.91 −0.88 | 0.32 |
| H37 | 5.32 | 3.74 −2.96 −2.36 | 0.35 |
| H51 | 5.32 | 1.87 3.07 −3.92 | 0.42 |
| H53 | 5.51 | 1.30 −4.20 −3.33 | 0.35 |

These pairs are much closer than any of their kind in the perfect crystal: Ca–Sn at 3.34 Å, Ca–Sn at 3.42 Å, Ca–Sn at 3.62 Å and Ca–Sn at 3.78 Å.

VASP's levels round the last filled one were these, in eV.

```
 k-point     1 :       0.2300    0.3530    0.4170
  band No.  band energies     occupation
    194      -1.3498      2.00000
    195      -1.2407      2.00000
    196      -0.7702      2.00000
    197      -0.6426      2.00000
    198      -0.5543      2.00000
    199      -0.3777      2.00000
    200       1.6985      0.00000
    201       1.9793      0.00000
    202       2.0117      0.00000
    203       2.1176      0.00000
    204       2.1792      0.00000
    205       2.2022      0.00000
```

The mean potential at the atoms differs from the perfect cell's so that −0.061 eV is added to each, and the perfect cell's highest filled level, −0.388 eV, is taken away. The shares are from VASP's projections on the atoms.

| Band | Level (eV) | Filling | Atoms spanned | Largest shares |
|---|---|---|---|---|
| 199 | −0.05 | 1.00 | 6.3 | Sn83 26%, Sn87 25%, H9 12% |
| 200 | 2.02 | 0.00 | 8.5 | Sn86 27%, Ca57 12%, Ca56 11% |

VASP's potentials at the atoms were these, in eV.

```
       1 -40.3392       2 -38.3536       3 -35.6976       4 -38.1844       5 -38.0498
       6 -39.8902       7 -38.1404       8 -38.0313       9 -34.9868      10 -36.8593
      11 -38.8997      12 -38.1537      13 -36.4312      14 -40.3206      15 -36.5848
      16 -36.2729      17 -38.0919      18 -35.5783      19 -39.9275      20 -36.6567
      21 -36.2466      22 -37.8011      23 -36.1141      24 -36.4076      25 -35.9309
      26 -36.5055      27 -38.0215      28 -40.3788      29 -38.3280      30 -35.6502
      31 -38.2138      32 -37.9721      33 -39.8428      34 -38.1271      35 -37.9710
      36 -38.5098      37 -36.4456      38 -35.7788      39 -38.2459      40 -36.3334
      41 -40.3742      42 -36.5579      43 -36.4946      44 -35.7158      45 -35.4586
      46 -39.8800      47 -36.3304      48 -36.3271      49 -37.7863      50 -35.9997
      51 -36.0219      52 -36.0474      53 -36.5698      54 -37.9833      55 -52.8938
      56 -52.9309      57 -53.0393      58 -52.8677      59 -52.8475      60 -52.9532
      61 -52.7455      62 -52.4778      63 -52.6716      64 -52.6154      65 -17.9365
      66 -18.1674      67 -18.2726      68 -18.1194      69 -17.8012      70 -17.8802
      71 -18.2845      72 -18.0163      73 -17.8606      74 -17.8226      75 -18.1156
      76 -17.8409      77 -17.9169      78 -18.2435      79 -18.4032      80 -17.9836
      81 -17.8640      82-111.7114      83-111.6561      84-111.5367      85-111.4795
      86-112.3642      87-111.5529      88-111.7084      89-111.4608      90-111.3767
```

The point-charge model gives +0.168 eV for the images. Beyond 4.64 Å the 65 far atoms' potentials differ from the model's by −0.126 V, with a scatter of 0.120 V. So E_corr = 0.168 − (+1)(−0.126) = +0.294 eV.

E_defect − E_perfect = −729.8081 − (−718.9860) = −10.822 eV.

With the second sampling of k the same atoms gave this.

```
   1 F= -.72983201E+03 E0= -.72983201E+03  d E =-.159614E-22
```

There the difference is −729.8320 − (−718.9841) = −10.848 eV. The error bar is √(0.026² + 0.120² + 0.002²), which is rounded to 0.13 eV.

Against the pure elements, with E_F = 0, E_f = −10.822 + (0.294) + (−13.635) − (−24.336) + (+1)(−0.553) = −0.38 ± 0.13 eV. It becomes −0.38 + (−0.49) − (−0.21) = −0.66 eV when fixed by the rival phases.

##### Charge 0

VASP printed this energy after each step of the relaxation, in eV, and then these last iterations.

```
   1 F= -.72783014E+03 E0= -.72783014E+03  d E =-.365024E-15  mag=     1.0000
   1 F= -.72753212E+03 E0= -.72753212E+03  d E =-.727532E+03  mag=     1.0000
   2 F= -.72808407E+03 E0= -.72808407E+03  d E =-.728084E+03  mag=     1.0000
   3 F= -.72806257E+03 E0= -.72806257E+03  d E =-.728063E+03  mag=     1.0000
   4 F= -.72820994E+03 E0= -.72820994E+03  d E =-.728210E+03  mag=     1.0000
   5 F= -.72815753E+03 E0= -.72815753E+03  d E =-.728158E+03  mag=     1.0000
   6 F= -.72826648E+03 E0= -.72826648E+03  d E =-.728266E+03  mag=     1.0000
   7 F= -.72824837E+03 E0= -.72824837E+03  d E =-.728248E+03  mag=     1.0000
   8 F= -.72828587E+03 E0= -.72828587E+03  d E =-.728286E+03  mag=     1.0000
   9 F= -.72827302E+03 E0= -.72827302E+03  d E =-.728273E+03  mag=     1.0000
  10 F= -.72830524E+03 E0= -.72830524E+03  d E =-.728305E+03  mag=     1.0000
  11 F= -.72829894E+03 E0= -.72829894E+03  d E =-.728299E+03  mag=     1.0000
  12 F= -.72831560E+03 E0= -.72831560E+03  d E =-.728316E+03  mag=     1.0000
  13 F= -.72831301E+03 E0= -.72831301E+03  d E =-.728313E+03  mag=     1.0000
  14 F= -.72832314E+03 E0= -.72832314E+03  d E =-.728323E+03  mag=     1.0000
  15 F= -.72832151E+03 E0= -.72832151E+03  d E =-.728322E+03  mag=     1.0000
  16 F= -.72832837E+03 E0= -.72832837E+03  d E =-.728328E+03  mag=     1.0000
  17 F= -.72832677E+03 E0= -.72832677E+03  d E =-.728327E+03  mag=     1.0000
  18 F= -.72833102E+03 E0= -.72833102E+03  d E =-.728331E+03  mag=     1.0000
  19 F= -.72832852E+03 E0= -.72832852E+03  d E =-.728329E+03  mag=     1.0000
  20 F= -.72833319E+03 E0= -.72833319E+03  d E =-.728333E+03  mag=     1.0000
  21 F= -.72833134E+03 E0= -.72833134E+03  d E =-.728331E+03  mag=     1.0000
  22 F= -.72833460E+03 E0= -.72833460E+03  d E =-.728335E+03  mag=     1.0000
   1 F= -.72833283E+03 E0= -.72833283E+03  d E =-.136873E-12  mag=     1.0000

       N       E                     dE             d eps       ncg     rms          rms(c)
...
DAV:   2    -0.728397386981E+03    0.29408E+00   -0.87321E-01   960   0.253E+00    0.160E+00
DAV:   3    -0.728329914585E+03    0.67472E-01   -0.51060E-01   990   0.187E+00    0.565E-01
DAV:   4    -0.728333676336E+03   -0.37618E-02   -0.77339E-02   990   0.691E-01    0.330E-01
DAV:   5    -0.728332944415E+03    0.73192E-03   -0.63977E-03  1050   0.264E-01    0.766E-02
DAV:   6    -0.728332873218E+03    0.71197E-04   -0.21013E-03  1020   0.122E-01    0.482E-02
DAV:   7    -0.728332825556E+03    0.47662E-04   -0.16945E-04   615   0.420E-02
   1 F= -.72833283E+03 E0= -.72833283E+03  d E =-.136873E-12  mag=     1.0000

  free  energy   TOTEN  =      -728.33282556 eV
  energy  without entropy=     -728.33282556  energy(sigma->0) =     -728.33282556
```

It has 1 electron more than the nominal charges would give. It started from PET-MAD's structure, with the bonds round one or two ions bent to hold the extra charge, slightly shaken. In 24 steps F fell by 0.50 eV, E0 ended at −728.3328 eV, and the largest force ended at 0.052 eV/Å. The cell's moment is 1.00 μB. The relaxation and the second sampling of k took 10 min of wall time on 60 CPU cores.

Its atoms are H 1 to 54, Ca 55 to 64, Rb 65 to 81 and Sn 82 to 90. These are the relaxed atoms nearest to the defect, and any others that moved far or hold much spin, with the moments that VASP found in their spheres.

| Atom | From the defect (Å) | Offset x, y, z (Å) | Moved (Å) | Moment (μB) |
|---|---|---|---|---|
| Sn86 (the defect's) | 0.00 | 0.00 0.00 0.00 | 0.64 | 0.25 |
| H36 | 1.83 | −0.07 −0.61 1.72 | 1.18 | 0.01 |
| H17 | 1.87 | −1.79 0.51 −0.03 | 1.14 | −0.01 |
| H11 | 2.46 | −1.22 −2.14 −0.08 | 0.13 | 0.03 |
| H43 | 2.97 | 1.67 −2.44 −0.22 | 0.37 | 0.00 |
| H48 | 3.14 | −0.24 2.32 −2.10 | 0.26 | 0.00 |
| Ca56 | 3.39 | 0.09 −2.90 −1.76 | 0.13 | 0.03 |
| Ca57 | 3.39 | −2.73 −1.35 −1.50 | 0.21 | 0.02 |
| H15 | 3.47 | −1.17 −1.04 −3.09 | 1.04 | 0.00 |
| Ca64 | 3.54 | 0.51 0.46 −3.47 | 0.20 | 0.01 |
| Ca62 | 3.61 | 3.07 −1.20 −1.47 | 0.15 | 0.00 |
| H44 | 3.74 | 3.62 0.80 −0.50 | 0.49 | 0.00 |
| Rb68 | 3.82 | 0.32 3.80 0.24 | 0.41 | 0.04 |
| Rb75 | 3.83 | 3.11 0.16 2.23 | 0.44 | 0.01 |
| H20 | 4.24 | −3.73 0.58 −1.93 | 1.25 | 0.00 |
| H10 | 4.60 | −2.11 −3.47 −2.15 | 0.35 | 0.00 |
| H42 | 5.72 | 5.06 −0.86 −2.52 | 0.41 | 0.00 |
| Rb78 | 6.08 | 0.30 −0.81 6.02 | 0.38 | 0.00 |
| Rb72 | 6.51 | 0.22 −3.22 −5.65 | 0.35 | 0.00 |
| H54 | 9.16 | 1.21 −4.44 −7.92 | 0.41 | 0.00 |

These pairs are much closer than any of their kind in the perfect crystal: Ca–Sn at 3.39 Å, Ca–Sn at 3.39 Å, Ca–Sn at 3.54 Å and Ca–Sn at 3.61 Å.

VASP's levels round the last filled one were these, in eV.

```
 spin component 1
 k-point     1 :       0.2300    0.3530    0.4170
  band No.  band energies     occupation
    195      -1.3418      1.00000
    196      -0.8608      1.00000
    197      -0.7382      1.00000
    198      -0.6805      1.00000
    199      -0.4825      1.00000
    200       0.6396      1.00000
    201       1.9117      0.00000
    202       2.0126      0.00000
    203       2.0722      0.00000
    204       2.1463      0.00000
    205       2.2208      0.00000
    206       2.3213      0.00000
 spin component 2
 k-point     1 :       0.2300    0.3530    0.4170
  band No.  band energies     occupation
    194      -1.3523      1.00000
    195      -1.2532      1.00000
    196      -0.8557      1.00000
    197      -0.7364      1.00000
    198      -0.6801      1.00000
    199      -0.4814      1.00000
    200       1.5919      0.00000
    201       1.9173      0.00000
    202       2.0459      0.00000
    203       2.0842      0.00000
    204       2.1683      0.00000
    205       2.2523      0.00000
```

The mean potential at the atoms differs from the perfect cell's so that −0.085 eV is added to each, and the perfect cell's highest filled level, −0.388 eV, is taken away. The shares are from VASP's projections on the atoms.

| Spin | Band | Level (eV) | Filling | Atoms spanned | Largest shares |
|---|---|---|---|---|---|
| up | 200 | 0.94 | 1.00 | 3.3 | Sn86 53%, H11 8%, Rb68 8% |
| up | 201 | 2.21 | 0.00 | 20.3 | Sn82 11%, Sn89 8%, Sn84 8% |
| down | 199 | −0.18 | 1.00 | 5.9 | Sn87 27%, Sn83 27%, H9 13% |
| down | 200 | 1.89 | 0.00 | 4.4 | Sn86 45%, Rb68 8%, Ca57 8% |

E_defect − E_perfect = −728.3328 − (−718.9860) = −9.347 eV.

With the second sampling of k the same atoms gave this.

```
   1 F= -.72837681E+03 E0= -.72837681E+03  d E =-.139888E-38  mag=     1.0001
```

There the difference is −728.3768 − (−718.9841) = −9.393 eV. The error bar is √(0.046² + 0.004²), which is rounded to 0.05 eV.

Against the pure elements, with E_F = 0, E_f = −9.347 + (−13.635) − (−24.336) = 1.35 ± 0.05 eV. It becomes 1.35 + (−0.49) − (−0.21) = 1.08 eV when fixed by the rival phases.

##### Charge −1

VASP printed this energy after each step of the relaxation, in eV, and then these last iterations.

```
   1 F= -.72484663E+03 E0= -.72484663E+03  d E =-.130205E-09
   1 F= -.72566168E+03 E0= -.72566168E+03  d E =-.725662E+03
   2 F= -.72626913E+03 E0= -.72626913E+03  d E =-.726269E+03
   3 F= -.72666098E+03 E0= -.72666098E+03  d E =-.726661E+03
   4 F= -.72701550E+03 E0= -.72701550E+03  d E =-.727015E+03
   5 F= -.72726368E+03 E0= -.72726368E+03  d E =-.727264E+03
   6 F= -.72717119E+03 E0= -.72717119E+03  d E =-.727171E+03
   7 F= -.72742153E+03 E0= -.72742153E+03  d E =-.727422E+03
   8 F= -.72757905E+03 E0= -.72757905E+03  d E =-.727579E+03
   9 F= -.72766779E+03 E0= -.72766779E+03  d E =-.727668E+03
  10 F= -.72774267E+03 E0= -.72774267E+03  d E =-.727743E+03
  11 F= -.72778801E+03 E0= -.72778801E+03  d E =-.727788E+03
  12 F= -.72792636E+03 E0= -.72792636E+03  d E =-.727926E+03
  13 F= -.72797926E+03 E0= -.72797926E+03  d E =-.727979E+03
  14 F= -.72807801E+03 E0= -.72807801E+03  d E =-.728078E+03
  15 F= -.72807921E+03 E0= -.72807921E+03  d E =-.728079E+03
  16 F= -.72816258E+03 E0= -.72816258E+03  d E =-.728163E+03
  17 F= -.72816004E+03 E0= -.72816004E+03  d E =-.728160E+03
  18 F= -.72822754E+03 E0= -.72822754E+03  d E =-.728228E+03
  19 F= -.72822055E+03 E0= -.72822055E+03  d E =-.728221E+03
  20 F= -.72827008E+03 E0= -.72827008E+03  d E =-.728270E+03
  21 F= -.72824318E+03 E0= -.72824318E+03  d E =-.728243E+03
  22 F= -.72828975E+03 E0= -.72828975E+03  d E =-.728290E+03
  23 F= -.72829490E+03 E0= -.72829490E+03  d E =-.728295E+03
  24 F= -.72829851E+03 E0= -.72829851E+03  d E =-.728299E+03
  25 F= -.72830567E+03 E0= -.72830567E+03  d E =-.728306E+03
  26 F= -.72830954E+03 E0= -.72830954E+03  d E =-.728310E+03
  27 F= -.72831187E+03 E0= -.72831187E+03  d E =-.728312E+03
  28 F= -.72831366E+03 E0= -.72831366E+03  d E =-.728314E+03
  29 F= -.72831524E+03 E0= -.72831524E+03  d E =-.728315E+03
  30 F= -.72831715E+03 E0= -.72831715E+03  d E =-.728317E+03
  31 F= -.72831780E+03 E0= -.72831780E+03  d E =-.728318E+03
  32 F= -.72831987E+03 E0= -.72831987E+03  d E =-.728320E+03
  33 F= -.72832022E+03 E0= -.72832022E+03  d E =-.728320E+03
  34 F= -.72832200E+03 E0= -.72832200E+03  d E =-.728322E+03
  35 F= -.72832171E+03 E0= -.72832171E+03  d E =-.728322E+03
  36 F= -.72832307E+03 E0= -.72832307E+03  d E =-.728323E+03
  37 F= -.72832324E+03 E0= -.72832324E+03  d E =-.728323E+03
   1 F= -.72832456E+03 E0= -.72832456E+03  d E =-.591002E-31

       N       E                     dE             d eps       ncg     rms          rms(c)
DAV:   1    -0.728434640336E+03   -0.72843E+03   -0.34107E+00   464   0.466E+00    0.164E+00
DAV:   2    -0.728346158841E+03    0.88481E-01   -0.29257E-01   436   0.159E+00    0.922E-01
DAV:   3    -0.728323381776E+03    0.22777E-01   -0.18750E-01   456   0.124E+00    0.348E-01
DAV:   4    -0.728324805509E+03   -0.14237E-02   -0.32189E-02   448   0.467E-01    0.223E-01
DAV:   5    -0.728324610156E+03    0.19535E-03   -0.30646E-03   440   0.180E-01    0.588E-02
DAV:   6    -0.728324555118E+03    0.55038E-04   -0.12107E-03   384   0.107E-01
   1 F= -.72832456E+03 E0= -.72832456E+03  d E =-.591002E-31

  free  energy   TOTEN  =      -728.32455512 eV
  energy  without entropy=     -728.32455512  energy(sigma->0) =     -728.32455512
```

It has 2 electrons more than the nominal charges would give. It started from the perfect crystal's positions, slightly shaken. In 39 steps F fell by 3.48 eV, E0 ended at −728.3246 eV, and the largest force ended at 0.072 eV/Å. Its electrons are even in number, and this run had no unpaired spins. The relaxation and the second sampling of k took 36 min of wall time on 16 CPU cores.

Its atoms are H 1 to 54, Ca 55 to 64, Rb 65 to 81 and Sn 82 to 90. These are the relaxed atoms nearest to the defect, and any others that moved far.

| Atom | From the defect (Å) | Offset x, y, z (Å) | Moved (Å) |
|---|---|---|---|
| Sn86 (the defect's) | 0.00 | 0.00 0.00 0.00 | 1.01 |
| H36 | 1.82 | 0.05 −0.28 1.80 | 0.92 |
| H11 | 1.86 | −1.26 −1.37 −0.08 | 0.28 |
| Ca56 | 3.23 | −0.15 −2.57 −1.95 | 0.31 |
| Ca57 | 3.29 | −2.75 −0.37 −1.77 | 0.34 |
| H44 | 3.39 | 3.14 1.14 −0.58 | 0.27 |
| H15 | 3.44 | −1.01 −0.91 −3.16 | 1.09 |
| Ca62 | 3.45 | 2.87 −0.96 −1.67 | 0.36 |
| H47 | 3.67 | 2.07 0.66 −2.96 | 0.64 |
| Rb75 | 3.75 | 2.98 0.45 2.22 | 0.29 |
| Rb66 | 3.75 | −2.96 0.42 2.27 | 0.24 |
| Rb67 | 3.78 | 0.14 −3.40 1.65 | 0.65 |
| H48 | 3.79 | −0.29 2.93 −2.39 | 0.30 |
| H43 | 3.87 | 1.92 −3.07 −1.36 | 1.85 |
| Rb68 | 3.88 | 0.06 3.88 0.10 | 0.84 |
| Ca64 | 3.89 | −0.01 1.10 −3.73 | 0.48 |
| H10 | 4.21 | −2.50 −2.71 −2.03 | 0.59 |
| H40 | 4.23 | 1.58 −1.89 −3.43 | 0.71 |
| H20 | 4.29 | −2.35 1.12 −3.41 | 1.04 |
| H31 | 4.34 | −1.22 3.06 2.83 | 0.32 |
| H8 | 4.44 | −2.65 −2.69 2.33 | 0.36 |
| H16 | 4.49 | −4.33 −1.15 −0.28 | 0.47 |
| H17 | 4.59 | −3.98 1.69 −1.56 | 1.44 |
| H23 | 4.69 | −0.55 −4.57 −0.90 | 0.60 |

These pairs are much closer than any of their kind in the perfect crystal: Ca–Sn at 3.23 Å, Ca–Sn at 3.29 Å, Ca–Sn at 3.45 Å and Ca–Sn at 3.89 Å.

VASP's levels round the last filled one were these, in eV.

```
 k-point     1 :       0.2300    0.3530    0.4170
  band No.  band energies     occupation
    195      -1.1285      2.00000
    196      -1.0738      2.00000
    197      -0.8825      2.00000
    198      -0.8476      2.00000
    199      -0.6076      2.00000
    200       0.0633      2.00000
    201       1.7416      0.00000
    202       1.8909      0.00000
    203       2.0027      0.00000
    204       2.0617      0.00000
    205       2.1636      0.00000
    206       2.2108      0.00000
```

The mean potential at the atoms differs from the perfect cell's so that −0.107 eV is added to each, and the perfect cell's highest filled level, −0.388 eV, is taken away. The shares are from VASP's projections on the atoms.

| Band | Level (eV) | Filling | Atoms spanned | Largest shares |
|---|---|---|---|---|
| 200 | 0.34 | 1.00 | 2.3 | Sn86 65%, Rb66 6%, Ca62 4% |
| 201 | 2.02 | 0.00 | 18.2 | Sn82 12%, Sn87 8%, Sn89 7% |

VASP's potentials at the atoms were these, in eV.

```
       1 -40.6336       2 -38.7250       3 -35.4261       4 -38.5398       5 -38.2902
       6 -40.0930       7 -38.3871       8 -38.3184       9 -35.2982      10 -36.0168
      11 -38.1427      12 -38.5313      13 -36.1957      14 -40.6115      15 -36.1937
      16 -35.9066      17 -36.0833      18 -35.4692      19 -40.1455      20 -36.1562
      21 -36.0192      22 -38.0636      23 -35.7295      24 -36.1726      25 -35.7169
      26 -36.1495      27 -38.2683      28 -40.4433      29 -38.6023      30 -35.5754
      31 -38.5208      32 -38.2899      33 -40.1325      34 -38.4379      35 -38.2692
      36 -38.0680      37 -36.0752      38 -35.7970      39 -38.5402      40 -35.7702
      41 -40.4267      42 -36.1641      43 -35.9659      44 -35.4443      45 -35.4959
      46 -40.1446      47 -35.9942      48 -36.0983      49 -38.1011      50 -35.9614
      51 -35.7168      52 -35.7807      53 -36.2495      54 -38.2937      55 -52.4516
      56 -52.2034      57 -52.5112      58 -52.5110      59 -52.5499      60 -52.4816
      61 -52.4864      62 -52.2834      63 -52.5157      64 -52.4148      65 -17.7545
      66 -18.3851      67 -18.3941      68 -17.6708      69 -17.6761      70 -18.2563
      71 -18.7225      72 -17.7050      73 -17.9323      74 -17.8102      75 -18.2795
      76 -18.1365      77 -17.9235      78 -18.6406      79 -18.7616      80 -18.0008
      81 -17.8118      82-112.0358      83-111.9918      84-111.7751      85-111.7230
      86-111.1404      87-111.8540      88-112.0329      89-111.7977      90-111.7227
```

The point-charge model gives +0.168 eV for the images. Beyond 4.64 Å the 66 far atoms' potentials differ from the model's by −0.205 V, with a scatter of 0.286 V. So E_corr = 0.168 − (−1)(−0.205) = −0.036 eV.

E_defect − E_perfect = −728.3246 − (−718.9860) = −9.339 eV.

With the second sampling of k the same atoms gave this.

```
   1 F= -.72836688E+03 E0= -.72836688E+03  d E =-.196326E-27
```

There the difference is −728.3669 − (−718.9841) = −9.383 eV. The error bar is √(0.044² + 0.286² + 0.001²), which is rounded to 0.29 eV.

Against the pure elements, with E_F = 0, E_f = −9.339 + (−0.036) + (−13.635) − (−24.336) + (−1)(−0.553) = 1.88 ± 0.29 eV. It becomes 1.88 + (−0.49) − (−0.21) = 1.60 eV when fixed by the rival phases.

##### Its transition levels

Its lowest states cross where E_F = (1.88 − (−0.38))/2 = 1.13 eV, from +1 to −1.

#### The Sn-on-Ca antisite, on site Ca1

##### Charge +2, started with one Sn oxidised by two

VASP printed this energy after each step of the relaxation, in eV, and then these last iterations.

```
   1 F= -.73205003E+03 E0= -.73204936E+03  d E =-.134621E-02
   1 F= -.73315075E+03 E0= -.73315062E+03  d E =-.733151E+03
   2 F= -.73319354E+03 E0= -.73319354E+03  d E =-.733194E+03
   3 F= -.73358257E+03 E0= -.73358257E+03  d E =-.733583E+03
   4 F= -.73334415E+03 E0= -.73334415E+03  d E =-.733344E+03
   5 F= -.73379161E+03 E0= -.73379161E+03  d E =-.733792E+03
   6 F= -.73376365E+03 E0= -.73376365E+03  d E =-.733764E+03
   7 F= -.73387065E+03 E0= -.73387065E+03  d E =-.733871E+03
   8 F= -.73387778E+03 E0= -.73387778E+03  d E =-.733878E+03
   9 F= -.73392049E+03 E0= -.73392049E+03  d E =-.733920E+03
  10 F= -.73391530E+03 E0= -.73391530E+03  d E =-.733915E+03
  11 F= -.73397353E+03 E0= -.73397353E+03  d E =-.733974E+03
  12 F= -.73399128E+03 E0= -.73399128E+03  d E =-.733991E+03
  13 F= -.73403378E+03 E0= -.73403378E+03  d E =-.734034E+03
  14 F= -.73405720E+03 E0= -.73405720E+03  d E =-.734057E+03
  15 F= -.73410224E+03 E0= -.73410224E+03  d E =-.734102E+03
  16 F= -.73411509E+03 E0= -.73411509E+03  d E =-.734115E+03
  17 F= -.73415183E+03 E0= -.73415183E+03  d E =-.734152E+03
  18 F= -.73415343E+03 E0= -.73415343E+03  d E =-.734153E+03
  19 F= -.73417615E+03 E0= -.73417615E+03  d E =-.734176E+03
  20 F= -.73415659E+03 E0= -.73415659E+03  d E =-.734157E+03
  21 F= -.73419652E+03 E0= -.73419652E+03  d E =-.734197E+03
  22 F= -.73419349E+03 E0= -.73419349E+03  d E =-.734193E+03
  23 F= -.73421327E+03 E0= -.73421327E+03  d E =-.734213E+03
  24 F= -.73420784E+03 E0= -.73420784E+03  d E =-.734208E+03
  25 F= -.73423273E+03 E0= -.73423273E+03  d E =-.734233E+03
  26 F= -.73422820E+03 E0= -.73422820E+03  d E =-.734228E+03
  27 F= -.73425054E+03 E0= -.73425054E+03  d E =-.734251E+03
  28 F= -.73425068E+03 E0= -.73425068E+03  d E =-.734251E+03
  29 F= -.73427322E+03 E0= -.73427322E+03  d E =-.734273E+03
  30 F= -.73426879E+03 E0= -.73426879E+03  d E =-.734269E+03
  31 F= -.73429815E+03 E0= -.73429815E+03  d E =-.734298E+03
  32 F= -.73429368E+03 E0= -.73429368E+03  d E =-.734294E+03
  33 F= -.73431585E+03 E0= -.73431585E+03  d E =-.734316E+03
  34 F= -.73431331E+03 E0= -.73431331E+03  d E =-.734313E+03
  35 F= -.73432913E+03 E0= -.73432913E+03  d E =-.734329E+03
  36 F= -.73432187E+03 E0= -.73432187E+03  d E =-.734322E+03
  37 F= -.73433613E+03 E0= -.73433613E+03  d E =-.734336E+03
  38 F= -.73432525E+03 E0= -.73432525E+03  d E =-.734325E+03
  39 F= -.73434209E+03 E0= -.73434209E+03  d E =-.734342E+03
  40 F= -.73433888E+03 E0= -.73433888E+03  d E =-.734339E+03
  41 F= -.73434634E+03 E0= -.73434634E+03  d E =-.734346E+03
  42 F= -.73434641E+03 E0= -.73434641E+03  d E =-.734346E+03
  43 F= -.73434994E+03 E0= -.73434994E+03  d E =-.734350E+03
  44 F= -.73435000E+03 E0= -.73435000E+03  d E =-.734350E+03
  45 F= -.73435394E+03 E0= -.73435394E+03  d E =-.734354E+03
  46 F= -.73435328E+03 E0= -.73435328E+03  d E =-.734353E+03
  47 F= -.73435677E+03 E0= -.73435677E+03  d E =-.734357E+03
  48 F= -.73435684E+03 E0= -.73435684E+03  d E =-.734357E+03
  49 F= -.73435884E+03 E0= -.73435884E+03  d E =-.734359E+03
  50 F= -.73435818E+03 E0= -.73435818E+03  d E =-.734358E+03
  51 F= -.73436039E+03 E0= -.73436039E+03  d E =-.734360E+03
   1 F= -.73435951E+03 E0= -.73435951E+03  d E =-.267945E-41

       N       E                     dE             d eps       ncg     rms          rms(c)
DAV:   1    -0.734631545671E+03   -0.73463E+03   -0.81684E+00   448   0.692E+00    0.260E+00
DAV:   2    -0.734405077495E+03    0.22647E+00   -0.62528E-01   448   0.219E+00    0.138E+00
DAV:   3    -0.734357604988E+03    0.47473E-01   -0.40249E-01   476   0.170E+00    0.480E-01
DAV:   4    -0.734359686685E+03   -0.20817E-02   -0.55052E-02   448   0.592E-01    0.270E-01
DAV:   5    -0.734359524607E+03    0.16208E-03   -0.41442E-03   432   0.188E-01    0.604E-02
DAV:   6    -0.734359514415E+03    0.10193E-04   -0.10428E-03   416   0.909E-02
   1 F= -.73435951E+03 E0= -.73435951E+03  d E =-.267945E-41

  free  energy   TOTEN  =      -734.35951441 eV
  energy  without entropy=     -734.35951441  energy(sigma->0) =     -734.35951441
```

It has 2 holes more than the nominal charges would give. It started from the atoms of charge 0, with that cation's neighbours drawn in. In 53 steps F fell by 2.31 eV, E0 ended at −734.3595 eV, and the largest force ended at 0.067 eV/Å. Its electrons are even in number, and this run had no unpaired spins. The relaxation and the second sampling of k took 51 min of wall time on 16 CPU cores.

Its atoms are H 1 to 54, Ca 55 to 63, Rb 64 to 81 and Sn 82 to 90. These are the relaxed atoms nearest to the defect, and any others that moved far.

| Atom | From the defect (Å) | Offset x, y, z (Å) | Moved (Å) |
|---|---|---|---|
| Sn86 (the defect's) | 0.00 | 0.00 0.00 0.00 | 0.67 |
| H51 | 1.73 | 1.38 −0.69 0.78 | 1.95 |
| H48 | 1.73 | −1.18 0.78 1.00 | 2.70 |
| H30 | 1.74 | −0.26 −0.21 −1.71 | 1.31 |
| H10 | 1.92 | 0.95 1.65 −0.25 | 1.11 |
| H25 | 2.01 | −0.97 −1.72 0.34 | 1.67 |
| H11 | 3.14 | 1.06 1.56 2.51 | 1.12 |
| Ca56 | 3.50 | 2.91 1.41 1.34 | 0.39 |
| H13 | 3.51 | −1.86 2.97 0.15 | 0.25 |
| Ca57 | 3.56 | −0.09 3.21 1.54 | 0.19 |
| H53 | 3.66 | 3.65 −0.09 −0.16 | 0.35 |
| H26 | 3.66 | −3.65 0.18 −0.19 | 1.16 |
| Rb67 | 3.70 | −0.58 −0.17 3.65 | 0.55 |
| H47 | 3.81 | 1.67 −3.42 0.15 | 0.65 |
| Ca58 | 3.90 | −3.34 −1.83 0.84 | 0.38 |
| Ca63 | 4.07 | −0.45 −4.03 −0.37 | 0.67 |
| Ca62 | 4.12 | 3.41 −2.13 0.90 | 0.52 |
| H23 | 4.20 | 3.38 −0.50 2.45 | 0.69 |
| Rb71 | 4.30 | 3.15 1.25 −2.65 | 0.39 |
| H15 | 4.42 | 2.13 3.61 1.38 | 0.65 |
| Rb80 | 4.45 | −3.26 0.74 −2.93 | 0.36 |
| Rb64 | 4.77 | −0.07 3.55 −3.18 | 0.79 |
| H20 | 4.82 | 0.23 4.81 −0.23 | 0.87 |
| H32 | 5.00 | 1.45 0.23 −4.78 | 0.64 |

These pairs are much closer than any of their kind in the perfect crystal: Ca–Sn at 3.50 Å, Ca–Sn at 3.56 Å, Ca–Sn at 3.90 Å and Sn–Ca at 4.07 Å.

VASP's levels round the last filled one were these, in eV.

```
 k-point     1 :       0.2300    0.3530    0.4170
  band No.  band energies     occupation
    192      -1.0903      2.00000
    193      -0.9630      2.00000
    194      -0.6220      2.00000
    195      -0.4945      2.00000
    196      -0.2872      2.00000
    197      -0.0789      2.00000
    198       1.3453      0.00000
    199       1.7887      0.00000
    200       1.8675      0.00000
    201       2.0207      0.00000
    202       2.1020      0.00000
    203       2.1736      0.00000
```

The mean potential at the atoms differs from the perfect cell's so that +0.026 eV is added to each, and the perfect cell's highest filled level, −0.388 eV, is taken away. The shares are from VASP's projections on the atoms.

| Band | Level (eV) | Filling | Atoms spanned | Largest shares |
|---|---|---|---|---|
| 196 | 0.13 | 1.00 | 6.7 | Sn82 25%, Sn88 25%, Sn87 10% |
| 197 | 0.34 | 1.00 | 7.2 | Sn87 25%, Sn83 22%, H9 10% |
| 198 | 1.76 | 0.00 | 6 | Sn86 38%, H51 6%, H30 5% |

VASP's potentials at the atoms were these, in eV.

```
       1 -40.5258       2 -38.0629       3 -35.8515       4 -37.9440       5 -37.9387
       6 -39.8950       7 -38.0887       8 -37.8420       9 -34.8445      10 -38.5886
      11 -36.2219      12 -37.9319      13 -36.6313      14 -40.5561      15 -36.6428
      16 -36.0433      17 -36.1988      18 -35.8890      19 -39.9596      20 -36.6848
      21 -36.8186      22 -37.7046      23 -35.9773      24 -36.3397      25 -38.3731
      26 -36.4537      27 -37.9821      28 -40.1803      29 -38.0184      30 -40.0496
      31 -38.0269      32 -37.9811      33 -39.8973      34 -38.0702      35 -37.7828
      36 -34.8271      37 -36.4658      38 -35.7726      39 -37.9945      40 -36.3636
      41 -40.1468      42 -36.7236      43 -35.9874      44 -35.9257      45 -36.1835
      46 -39.9224      47 -36.6027      48 -40.0042      49 -37.6603      50 -36.1760
      51 -39.9795      52 -36.2585      53 -36.4929      54 -37.9356      55 -52.8910
      56 -52.6567      57 -52.8943      58 -53.3986      59 -53.0314      60 -52.7947
      61 -52.7277      62 -53.1639      63 -53.4787      64 -18.5744      65 -17.8185
      66 -17.6777      67 -18.2231      68 -17.8170      69 -17.8341      70 -18.1095
      71 -18.2185      72 -17.9070      73 -18.1169      74 -17.9046      75 -17.7580
      76 -17.7705      77 -18.0310      78 -17.5868      79 -18.1078      80 -18.2399
      81 -18.2764      82-111.3804      83-111.4020      84-111.4885      85-111.4560
      86-113.7654      87-111.2651      88-111.4615      89-111.4050      90-111.3946
```

The point-charge model gives +0.673 eV for the images. Beyond 4.64 Å the 65 far atoms' potentials differ from the model's by −0.098 V, with a scatter of 0.122 V. So E_corr = 0.673 − (+2)(−0.098) = +0.868 eV.

E_defect − E_perfect = −734.3595 − (−718.9860) = −15.374 eV.

With the second sampling of k the same atoms gave this.

```
   1 F= -.73431584E+03 E0= -.73431584E+03  d E =-.798146E-56
```

There the difference is −734.3158 − (−718.9841) = −15.332 eV. The error bar is √(0.042² + 0.244² + 0.003²), which is rounded to 0.25 eV.

Against the pure elements, with E_F = 0, E_f = −15.374 + (0.868) + (−6.751) − (−24.336) + (+2)(−0.553) = 1.97 ± 0.25 eV. It becomes 1.97 + (−2.03) − (−0.21) = 0.16 eV when fixed by the rival phases.

##### Charge 0

VASP printed this energy after each step of the relaxation, in eV, and then these last iterations.

```
   1 F= -.73436479E+03 E0= -.73436479E+03  d E =-.360385E-24
   1 F= -.73441475E+03 E0= -.73441475E+03  d E =-.734415E+03
   2 F= -.73446124E+03 E0= -.73446124E+03  d E =-.734461E+03
   3 F= -.73448289E+03 E0= -.73448289E+03  d E =-.734483E+03
   4 F= -.73452422E+03 E0= -.73452422E+03  d E =-.734524E+03
   5 F= -.73452815E+03 E0= -.73452815E+03  d E =-.734528E+03
   6 F= -.73455683E+03 E0= -.73455683E+03  d E =-.734557E+03
   7 F= -.73456554E+03 E0= -.73456554E+03  d E =-.734566E+03
   8 F= -.73458497E+03 E0= -.73458497E+03  d E =-.734585E+03
   9 F= -.73459200E+03 E0= -.73459200E+03  d E =-.734592E+03
  10 F= -.73461150E+03 E0= -.73461150E+03  d E =-.734611E+03
  11 F= -.73461325E+03 E0= -.73461325E+03  d E =-.734613E+03
  12 F= -.73463262E+03 E0= -.73463262E+03  d E =-.734633E+03
  13 F= -.73463631E+03 E0= -.73463631E+03  d E =-.734636E+03
  14 F= -.73465078E+03 E0= -.73465078E+03  d E =-.734651E+03
  15 F= -.73465650E+03 E0= -.73465650E+03  d E =-.734657E+03
  16 F= -.73466816E+03 E0= -.73466816E+03  d E =-.734668E+03
  17 F= -.73467055E+03 E0= -.73467055E+03  d E =-.734671E+03
  18 F= -.73467775E+03 E0= -.73467775E+03  d E =-.734678E+03
  19 F= -.73467958E+03 E0= -.73467958E+03  d E =-.734680E+03
  20 F= -.73468477E+03 E0= -.73468477E+03  d E =-.734685E+03
  21 F= -.73468715E+03 E0= -.73468715E+03  d E =-.734687E+03
  22 F= -.73469085E+03 E0= -.73469085E+03  d E =-.734691E+03
  23 F= -.73469239E+03 E0= -.73469239E+03  d E =-.734692E+03
  24 F= -.73469482E+03 E0= -.73469482E+03  d E =-.734695E+03
  25 F= -.73469582E+03 E0= -.73469582E+03  d E =-.734696E+03
  26 F= -.73469781E+03 E0= -.73469781E+03  d E =-.734698E+03
  27 F= -.73469819E+03 E0= -.73469819E+03  d E =-.734698E+03
   1 F= -.73469948E+03 E0= -.73469948E+03  d E =-.808992E-34

       N       E                     dE             d eps       ncg     rms          rms(c)
DAV:   1    -0.734965196256E+03   -0.73497E+03   -0.81852E+00   448   0.673E+00    0.258E+00
DAV:   2    -0.734746240765E+03    0.21896E+00   -0.64904E-01   464   0.212E+00    0.140E+00
DAV:   3    -0.734696798904E+03    0.49442E-01   -0.38846E-01   464   0.164E+00    0.477E-01
DAV:   4    -0.734699613843E+03   -0.28149E-02   -0.54647E-02   464   0.570E-01    0.282E-01
DAV:   5    -0.734699482211E+03    0.13163E-03   -0.49386E-03   488   0.223E-01    0.695E-02
DAV:   6    -0.734699482498E+03   -0.28719E-06   -0.16220E-03   424   0.107E-01
   1 F= -.73469948E+03 E0= -.73469948E+03  d E =-.808992E-34

  free  energy   TOTEN  =      -734.69948250 eV
  energy  without entropy=     -734.69948250  energy(sigma->0) =     -734.69948250
```

At this charge every ion could keep its nominal one. It started from PET-MAD's structure, slightly shaken. In 29 steps F fell by 0.33 eV, E0 ended at −734.6995 eV, and the largest force ended at 0.029 eV/Å. Its electrons are even in number, and this run had no unpaired spins. The relaxation and the second sampling of k took 24 min of wall time on 16 CPU cores.

Its atoms are H 1 to 54, Ca 55 to 63, Rb 64 to 81 and Sn 82 to 90. These are the relaxed atoms nearest to the defect, and any others that moved far.

| Atom | From the defect (Å) | Offset x, y, z (Å) | Moved (Å) |
|---|---|---|---|
| Sn86 (the defect's) | 0.00 | 0.00 0.00 0.00 | 0.32 |
| H51 | 1.81 | 1.58 −0.88 −0.12 | 0.97 |
| H30 | 1.84 | 0.09 0.55 −1.75 | 0.37 |
| H25 | 1.99 | −0.88 −1.63 −0.74 | 0.68 |
| H10 | 2.39 | 1.46 1.88 0.14 | 1.36 |
| H48 | 2.92 | −0.51 −2.30 1.72 | 0.44 |
| H13 | 3.35 | −1.52 2.96 0.44 | 0.28 |
| H26 | 3.35 | −3.35 0.13 0.17 | 1.18 |
| Ca58 | 3.40 | −2.64 −1.84 1.10 | 0.21 |
| Ca57 | 3.64 | 0.30 3.16 1.77 | 0.27 |
| Rb67 | 3.73 | 0.04 −0.30 3.71 | 0.24 |
| Rb80 | 3.81 | −2.82 0.70 −2.46 | 0.24 |
| Ca60 | 3.86 | −3.01 1.73 1.70 | 0.19 |
| Ca56 | 3.90 | 3.15 1.51 1.73 | 0.17 |
| Ca63 | 3.92 | −0.04 −3.92 0.10 | 0.47 |
| Rb71 | 4.04 | 3.32 1.04 −2.05 | 0.34 |
| H11 | 4.04 | 1.50 1.92 3.22 | 0.54 |
| H53 | 4.15 | 4.13 −0.04 0.46 | 0.38 |
| Rb64 | 4.17 | 0.32 3.47 −2.28 | 0.34 |
| H47 | 4.21 | 2.16 −3.58 0.54 | 0.49 |
| H20 | 4.67 | −2.51 −3.93 0.14 | 0.99 |
| H24 | 4.75 | −4.24 −2.00 −0.76 | 0.36 |
| H15 | 4.75 | 2.51 3.64 1.76 | 0.58 |
| H32 | 4.87 | 1.74 0.08 −4.54 | 0.45 |

These pairs are much closer than any of their kind in the perfect crystal: Ca–Sn at 3.40 Å, Ca–Sn at 3.64 Å, Sn–Ca at 3.86 Å and Ca–Sn at 3.90 Å.

VASP's levels round the last filled one were these, in eV.

```
 k-point     1 :       0.2300    0.3530    0.4170
  band No.  band energies     occupation
    193      -1.2500      2.00000
    194      -1.1702      2.00000
    195      -0.9031      2.00000
    196      -0.7875      2.00000
    197      -0.5765      2.00000
    198      -0.3693      2.00000
    199       1.9038      0.00000
    200       2.0005      0.00000
    201       2.0734      0.00000
    202       2.1016      0.00000
    203       2.1722      0.00000
    204       2.2458      0.00000
```

The mean potential at the atoms differs from the perfect cell's so that −0.042 eV is added to each, and the perfect cell's highest filled level, −0.388 eV, is taken away. The shares are from VASP's projections on the atoms.

| Band | Level (eV) | Filling | Atoms spanned | Largest shares |
|---|---|---|---|---|
| 198 | −0.02 | 1.00 | 9.3 | Sn87 17%, Sn82 15%, Sn83 14% |
| 199 | 2.25 | 0.00 | 21.5 | Sn84 10%, Rb70 7%, Sn82 7% |

E_defect − E_perfect = −734.6995 − (−718.9860) = −15.713 eV.

With the second sampling of k the same atoms gave this.

```
   1 F= -.73462465E+03 E0= -.73462465E+03  d E =-.273564E-17
```

There the difference is −734.6246 − (−718.9841) = −15.640 eV. The error bar is √(0.073² + 0.002²), which is rounded to 0.08 eV.

Against the pure elements, with E_F = 0, E_f = −15.713 + (−6.751) − (−24.336) = 1.87 ± 0.08 eV. It becomes 1.87 + (−2.03) − (−0.21) = 0.06 eV when fixed by the rival phases.

Another start, from the atoms of charge −1, ended at nearly the same energy, in 27 min of wall time on 16 CPU cores.

```
1 F= -.73469847E+03 E0= -.73469847E+03  d E =-.260599E-31
```

##### Charge −1

VASP printed this energy after each step of the relaxation, in eV, and then these last iterations.

```
   1 F= -.73110943E+03 E0= -.73110588E+03  d E =-.710538E-02  mag=     1.0931
   1 F= -.73131979E+03 E0= -.73131782E+03  d E =-.731320E+03  mag=     0.9511
   2 F= -.73167937E+03 E0= -.73167937E+03  d E =-.731679E+03  mag=     0.9725
   3 F= -.73203830E+03 E0= -.73203830E+03  d E =-.732038E+03  mag=     0.9379
   4 F= -.73228911E+03 E0= -.73228911E+03  d E =-.732289E+03  mag=     0.9957
   5 F= -.73249393E+03 E0= -.73249393E+03  d E =-.732494E+03  mag=     0.9978
   6 F= -.73239988E+03 E0= -.73239988E+03  d E =-.732400E+03  mag=     0.9978
   7 F= -.73262386E+03 E0= -.73262386E+03  d E =-.732624E+03  mag=     1.0011
   8 F= -.73276170E+03 E0= -.73276170E+03  d E =-.732762E+03  mag=     0.9997
   9 F= -.73285901E+03 E0= -.73285901E+03  d E =-.732859E+03  mag=     0.9946
  10 F= -.73293244E+03 E0= -.73293244E+03  d E =-.732932E+03  mag=     0.9971
  11 F= -.73297757E+03 E0= -.73297757E+03  d E =-.732978E+03  mag=     0.9983
  12 F= -.73303601E+03 E0= -.73303601E+03  d E =-.733036E+03  mag=     0.9984
  13 F= -.73304184E+03 E0= -.73304184E+03  d E =-.733042E+03  mag=     0.9980
  14 F= -.73306821E+03 E0= -.73306821E+03  d E =-.733068E+03  mag=     1.0008
  15 F= -.73307293E+03 E0= -.73307293E+03  d E =-.733073E+03  mag=     1.0006
  16 F= -.73309253E+03 E0= -.73309253E+03  d E =-.733093E+03  mag=     1.0000
  17 F= -.73309321E+03 E0= -.73309321E+03  d E =-.733093E+03  mag=     1.0003
  18 F= -.73310472E+03 E0= -.73310472E+03  d E =-.733105E+03  mag=     1.0004
  19 F= -.73310306E+03 E0= -.73310306E+03  d E =-.733103E+03  mag=     1.0007
  20 F= -.73311082E+03 E0= -.73311082E+03  d E =-.733111E+03  mag=     0.9999
  21 F= -.73310919E+03 E0= -.73310919E+03  d E =-.733109E+03  mag=     0.9997
  22 F= -.73311465E+03 E0= -.73311465E+03  d E =-.733115E+03  mag=     1.0000
  23 F= -.73311424E+03 E0= -.73311424E+03  d E =-.733114E+03  mag=     1.0002
  24 F= -.73311796E+03 E0= -.73311796E+03  d E =-.733118E+03  mag=     1.0008
  25 F= -.73311783E+03 E0= -.73311783E+03  d E =-.733118E+03  mag=     1.0001
  26 F= -.73312054E+03 E0= -.73312054E+03  d E =-.733121E+03  mag=     1.0001
  27 F= -.73311921E+03 E0= -.73311921E+03  d E =-.733119E+03  mag=     1.0002
  28 F= -.73312259E+03 E0= -.73312259E+03  d E =-.733123E+03  mag=     0.9994
  29 F= -.73312218E+03 E0= -.73312218E+03  d E =-.733122E+03  mag=     1.0000
  30 F= -.73312502E+03 E0= -.73312502E+03  d E =-.733125E+03  mag=     0.9998
  31 F= -.73312560E+03 E0= -.73312560E+03  d E =-.733126E+03  mag=     1.0007
  32 F= -.73312848E+03 E0= -.73312848E+03  d E =-.733128E+03  mag=     1.0006
  33 F= -.73313002E+03 E0= -.73313002E+03  d E =-.733130E+03  mag=     1.0005
  34 F= -.73313414E+03 E0= -.73313414E+03  d E =-.733134E+03  mag=     0.9997
  35 F= -.73313597E+03 E0= -.73313597E+03  d E =-.733136E+03  mag=     1.0008
  36 F= -.73313917E+03 E0= -.73313917E+03  d E =-.733139E+03  mag=     1.0002
  37 F= -.73313923E+03 E0= -.73313923E+03  d E =-.733139E+03  mag=     1.0000
  38 F= -.73314056E+03 E0= -.73314056E+03  d E =-.733141E+03  mag=     0.9996
  39 F= -.73314043E+03 E0= -.73314043E+03  d E =-.733140E+03  mag=     1.0001
  40 F= -.73314316E+03 E0= -.73314316E+03  d E =-.733143E+03  mag=     1.0000
  41 F= -.73314252E+03 E0= -.73314252E+03  d E =-.733143E+03  mag=     1.0002
  42 F= -.73314479E+03 E0= -.73314479E+03  d E =-.733145E+03  mag=     1.0002
   1 F= -.73314515E+03 E0= -.73314515E+03  d E =-.137846E-23  mag=     1.0000

       N       E                     dE             d eps       ncg     rms          rms(c)
DAV:   1    -0.733278239751E+03   -0.73328E+03   -0.40351E+00   960   0.475E+00    0.180E+00
DAV:   2    -0.733172471359E+03    0.10577E+00   -0.34154E-01   960   0.158E+00    0.984E-01
DAV:   3    -0.733145119725E+03    0.27352E-01   -0.18828E-01   960   0.115E+00    0.367E-01
DAV:   4    -0.733146161427E+03   -0.10417E-02   -0.29626E-02  1035   0.480E-01    0.226E-01
DAV:   5    -0.733145216165E+03    0.94526E-03   -0.24459E-03  1065   0.226E-01    0.503E-02
DAV:   6    -0.733145146402E+03    0.69763E-04   -0.14468E-03   975   0.103E-01
   1 F= -.73314515E+03 E0= -.73314515E+03  d E =-.137846E-23  mag=     1.0000

  free  energy   TOTEN  =      -733.14514640 eV
  energy  without entropy=     -733.14514640  energy(sigma->0) =     -733.14514640
```

It has 1 electron more than the nominal charges would give. It started from the perfect crystal's positions, with the bonds round one or two ions bent to hold the extra charge, slightly shaken. In 44 steps F fell by 2.04 eV, E0 ended at −733.1451 eV, and the largest force ended at 0.035 eV/Å. The cell's moment is 1.00 μB. The relaxation and the second sampling of k took 28 min of wall time on 60 CPU cores.

Its atoms are H 1 to 54, Ca 55 to 63, Rb 64 to 81 and Sn 82 to 90. These are the relaxed atoms nearest to the defect, and any others that moved far or hold much spin, with the moments that VASP found in their spheres.

| Atom | From the defect (Å) | Offset x, y, z (Å) | Moved (Å) | Moment (μB) |
|---|---|---|---|---|
| Sn86 (the defect's) | 0.00 | 0.00 0.00 0.00 | 0.41 | 0.27 |
| H51 | 1.85 | 1.01 −1.44 −0.57 | 0.34 | 0.00 |
| H30 | 1.87 | 0.05 0.62 −1.77 | 0.48 | 0.00 |
| H48 | 2.71 | −0.66 −2.10 1.58 | 0.32 | 0.00 |
| H25 | 3.03 | −1.70 −2.32 −0.93 | 0.35 | 0.02 |
| H10 | 3.11 | 1.42 2.76 −0.07 | 2.00 | 0.02 |
| H13 | 3.43 | −1.83 2.88 0.24 | 0.12 | 0.00 |
| Ca58 | 3.52 | −2.88 −1.75 0.99 | 0.18 | 0.02 |
| Rb67 | 3.62 | −0.22 −0.10 3.61 | 0.21 | 0.00 |
| Ca56 | 3.66 | 2.79 1.76 1.59 | 0.15 | 0.02 |
| H26 | 3.73 | −3.73 0.17 0.15 | 1.26 | 0.00 |
| H53 | 3.75 | 3.74 0.16 0.31 | 0.27 | 0.00 |
| Ca62 | 3.78 | 3.12 −1.81 1.15 | 0.12 | 0.01 |
| Ca63 | 3.80 | −0.18 −3.80 −0.03 | 0.35 | 0.01 |
| Rb71 | 3.94 | 3.00 1.36 −2.16 | 0.40 | 0.01 |
| H11 | 4.05 | 1.21 2.16 3.20 | 0.44 | 0.00 |
| H47 | 4.08 | 1.97 −3.54 0.50 | 0.34 | 0.00 |
| H15 | 4.85 | 2.24 3.94 1.74 | 0.62 | 0.00 |
| H24 | 5.20 | −4.73 −1.89 −1.03 | 0.53 | 0.00 |
| H42 | 5.86 | −4.22 3.96 0.97 | 0.30 | 0.00 |
| H37 | 5.91 | −5.58 1.44 1.28 | 0.33 | 0.00 |
| Ca55 | 5.92 | 5.91 −0.17 −0.19 | 0.30 | 0.00 |

These pairs are much closer than any of their kind in the perfect crystal: Ca–Sn at 3.52 Å, Ca–Sn at 3.66 Å, Sn–Ca at 3.78 Å and Sn–Ca at 3.80 Å.

VASP's levels round the last filled one were these, in eV.

```
 spin component 1
 k-point     1 :       0.2300    0.3530    0.4170
  band No.  band energies     occupation
    194      -1.1480      1.00000
    195      -0.9651      1.00000
    196      -0.8786      1.00000
    197      -0.7182      1.00000
    198      -0.4982      1.00000
    199       0.1754      1.00000
    200       1.8119      0.00000
    201       1.9801      0.00000
    202       2.0119      0.00000
    203       2.1573      0.00000
    204       2.2002      0.00000
    205       2.2457      0.00000
 spin component 2
 k-point     1 :       0.2300    0.3530    0.4170
  band No.  band energies     occupation
    193      -1.3385      1.00000
    194      -1.0489      1.00000
    195      -0.9620      1.00000
    196      -0.8780      1.00000
    197      -0.7174      1.00000
    198      -0.4969      1.00000
    199       1.1472      0.00000
    200       1.8138      0.00000
    201       1.9906      0.00000
    202       2.0205      0.00000
    203       2.1652      0.00000
    204       2.2058      0.00000
```

The mean potential at the atoms differs from the perfect cell's so that −0.059 eV is added to each, and the perfect cell's highest filled level, −0.388 eV, is taken away. The shares are from VASP's projections on the atoms.

| Spin | Band | Level (eV) | Filling | Atoms spanned | Largest shares |
|---|---|---|---|---|---|
| up | 199 | 0.50 | 1.00 | 3.3 | Sn86 54%, H25 6%, H10 5% |
| up | 200 | 2.14 | 0.00 | 18.8 | Sn84 10%, Sn82 8%, Sn87 8% |
| down | 198 | −0.17 | 1.00 | 9.6 | Sn82 16%, Sn87 16%, Sn88 14% |
| down | 199 | 1.48 | 0.00 | 3.2 | Sn86 54%, Ca58 6%, Ca56 5% |

VASP's potentials at the atoms were these, in eV.

```
       1 -40.6138       2 -38.5381       3 -35.7455       4 -38.4594       5 -38.3025
       6 -40.4549       7 -38.4568       8 -38.2679       9 -35.2588      10 -35.9829
      11 -35.7704      12 -38.4442      13 -36.1094      14 -40.5865      15 -36.0526
      16 -35.9447      17 -35.6365      18 -35.7327      19 -40.4990      20 -36.4237
      21 -36.4523      22 -38.1281      23 -35.8626      24 -35.9157      25 -35.8667
      26 -36.2899      27 -38.3482      28 -40.4910      29 -38.5266      30 -37.8256
      31 -38.4792      32 -38.3242      33 -40.1380      34 -38.4382      35 -38.2858
      36 -35.1832      37 -36.2723      38 -35.7973      39 -38.4410      40 -35.9561
      41 -40.4609      42 -36.5677      43 -35.9305      44 -35.9454      45 -35.6275
      46 -40.1567      47 -36.3892      48 -35.9906      49 -38.0675      50 -35.9228
      51 -38.0422      52 -36.0342      53 -36.3230      54 -38.2996      55 -52.6025
      56 -52.2142      57 -52.4423      58 -52.7409      59 -52.6202      60 -52.5126
      61 -52.3784      62 -52.9721      63 -52.4290      64 -17.9327      65 -18.3136
      66 -17.9143      67 -18.0127      68 -17.8959      69 -18.3134      70 -18.7203
      71 -17.9747      72 -18.0352      73 -17.8979      74 -18.2861      75 -18.0368
      76 -18.0939      77 -17.7272      78 -18.1807      79 -18.7349      80 -18.2066
      81 -18.1552      82-111.8140      83-111.9236      84-111.8259      85-111.7956
      86-111.8187      87-111.8087      88-111.9200      89-111.8010      90-111.7529
```

H30, 1.9 Å away, lies 2.4 V from the far atoms' median. So the alignment leaves out H6.

The point-charge model gives +0.168 eV for the images. Beyond 4.64 Å the 64 remaining far atoms' potentials differ from the model's by −0.099 V, with a scatter of 0.149 V. So E_corr = 0.168 − (−1)(−0.099) = +0.069 eV.

E_defect − E_perfect = −733.1451 − (−718.9860) = −14.159 eV.

With the second sampling of k the same atoms gave this.

```
   1 F= -.73313479E+03 E0= -.73313479E+03  d E =-.658245E-12  mag=     1.0000
```

There the difference is −733.1348 − (−718.9841) = −14.151 eV. The error bar is √(0.009² + 0.149² + 0.001²), which is rounded to 0.15 eV.

Against the pure elements, with E_F = 0, E_f = −14.159 + (0.069) + (−6.751) − (−24.336) + (−1)(−0.553) = 4.05 ± 0.15 eV. It becomes 4.05 + (−2.03) − (−0.21) = 2.24 eV when fixed by the rival phases.

##### Charge −1, another start, from the atoms of charge 0

VASP printed this energy after each step of the relaxation, in eV, and then these last iterations.

```
   1 F= -.73278990E+03 E0= -.73278729E+03  d E =-.523366E-02  mag=     0.9999
   1 F= -.73269923E+03 E0= -.73269923E+03  d E =-.732699E+03  mag=     1.0000
   2 F= -.73284370E+03 E0= -.73284310E+03  d E =-.732844E+03  mag=     0.9969
   3 F= -.73288105E+03 E0= -.73288105E+03  d E =-.732881E+03  mag=     0.9907
   4 F= -.73288311E+03 E0= -.73288311E+03  d E =-.732883E+03  mag=     1.0003
   5 F= -.73290036E+03 E0= -.73290036E+03  d E =-.732900E+03  mag=     0.9990
   6 F= -.73290521E+03 E0= -.73290521E+03  d E =-.732905E+03  mag=     1.0037
   7 F= -.73291554E+03 E0= -.73291554E+03  d E =-.732916E+03  mag=     1.0060
   8 F= -.73291837E+03 E0= -.73291837E+03  d E =-.732918E+03  mag=     0.9998
   9 F= -.73292857E+03 E0= -.73292857E+03  d E =-.732929E+03  mag=     0.9973
  10 F= -.73293285E+03 E0= -.73293285E+03  d E =-.732933E+03  mag=     1.0008
  11 F= -.73294265E+03 E0= -.73294265E+03  d E =-.732943E+03  mag=     0.9995
  12 F= -.73295569E+03 E0= -.73295569E+03  d E =-.732956E+03  mag=     0.9995
  13 F= -.73297511E+03 E0= -.73297511E+03  d E =-.732975E+03  mag=     0.9993
  14 F= -.73299577E+03 E0= -.73299577E+03  d E =-.732996E+03  mag=     0.9985
  15 F= -.73301154E+03 E0= -.73301154E+03  d E =-.733012E+03  mag=     0.9991
  16 F= -.73301010E+03 E0= -.73301010E+03  d E =-.733010E+03  mag=     0.9999
  17 F= -.73301850E+03 E0= -.73301850E+03  d E =-.733019E+03  mag=     1.0013
  18 F= -.73300733E+03 E0= -.73300733E+03  d E =-.733007E+03  mag=     0.9983
  19 F= -.73303089E+03 E0= -.73303089E+03  d E =-.733031E+03  mag=     1.0005
  20 F= -.73302407E+03 E0= -.73302407E+03  d E =-.733024E+03  mag=     0.9986
  21 F= -.73304097E+03 E0= -.73304097E+03  d E =-.733041E+03  mag=     1.0001
  22 F= -.73303584E+03 E0= -.73303584E+03  d E =-.733036E+03  mag=     0.9997
  23 F= -.73304579E+03 E0= -.73304579E+03  d E =-.733046E+03  mag=     0.9991
  24 F= -.73304094E+03 E0= -.73304094E+03  d E =-.733041E+03  mag=     1.0005
  25 F= -.73304812E+03 E0= -.73304812E+03  d E =-.733048E+03  mag=     0.9999
  26 F= -.73304692E+03 E0= -.73304692E+03  d E =-.733047E+03  mag=     1.0000
  27 F= -.73304969E+03 E0= -.73304969E+03  d E =-.733050E+03  mag=     1.0000
   1 F= -.73304949E+03 E0= -.73304949E+03  d E =-.259501E-24  mag=     1.0000

       N       E                     dE             d eps       ncg     rms          rms(c)
...
DAV:   2    -0.733094763118E+03    0.13430E+00   -0.57449E-01   944   0.242E+00    0.161E+00
DAV:   3    -0.733048530475E+03    0.46233E-01   -0.31386E-01  1040   0.205E+00    0.648E-01
DAV:   4    -0.733051327824E+03   -0.27973E-02   -0.72741E-02  1000   0.916E-01    0.370E-01
DAV:   5    -0.733049613159E+03    0.17147E-02   -0.73758E-03  1136   0.417E-01    0.115E-01
DAV:   6    -0.733049591658E+03    0.21501E-04   -0.50496E-03   912   0.202E-01    0.757E-02
DAV:   7    -0.733049490990E+03    0.10067E-03   -0.55743E-04   640   0.755E-02
   1 F= -.73304949E+03 E0= -.73304949E+03  d E =-.259501E-24  mag=     1.0000

  free  energy   TOTEN  =      -733.04949099 eV
  energy  without entropy=     -733.04949099  energy(sigma->0) =     -733.04949099
```

It has 1 electron more than the nominal charges would give. It started from an earlier relaxed structure of charge 0, whose atoms had ended in other places. In 29 steps F fell by 0.26 eV, E0 ended at −733.0495 eV, and the largest force ended at 0.050 eV/Å. The cell's moment is 1.00 μB. The relaxation and the second sampling of k took 50 min of wall time on 16 CPU cores.

Its atoms are H 1 to 54, Ca 55 to 63, Rb 64 to 81 and Sn 82 to 90. These are the relaxed atoms nearest to the defect, and any others that moved far or hold much spin, with the moments that VASP found in their spheres.

| Atom | From the defect (Å) | Offset x, y, z (Å) | Moved (Å) | Moment (μB) |
|---|---|---|---|---|
| Sn86 (the defect's) | 0.00 | 0.00 0.00 0.00 | 0.34 | 0.00 |
| H51 | 1.81 | 1.54 −0.94 −0.17 | 0.91 | 0.00 |
| H30 | 1.83 | 0.06 0.54 −1.75 | 0.33 | 0.00 |
| H25 | 2.02 | −0.90 −1.65 −0.75 | 0.69 | 0.00 |
| H10 | 2.31 | 1.43 1.81 0.14 | 1.38 | 0.00 |
| H48 | 2.99 | −0.57 −2.37 1.73 | 0.48 | 0.00 |
| H13 | 3.26 | −1.53 2.85 0.33 | 0.22 | 0.00 |
| Ca58 | 3.38 | −2.65 −1.86 0.98 | 0.33 | 0.00 |
| H26 | 3.40 | −3.40 0.12 0.13 | 1.20 | 0.00 |
| Ca57 | 3.58 | 0.25 3.15 1.68 | 0.37 | 0.00 |
| Rb67 | 3.77 | 0.00 −0.30 3.76 | 0.21 | 0.01 |
| Rb80 | 3.83 | −2.87 0.39 −2.50 | 0.52 | 0.00 |
| Ca60 | 3.86 | −3.03 1.68 1.69 | 0.21 | 0.00 |
| Ca56 | 3.88 | 3.10 1.51 1.77 | 0.16 | 0.00 |
| Ca63 | 3.95 | −0.04 −3.95 0.10 | 0.42 | 0.00 |
| H11 | 4.03 | 1.43 1.96 3.21 | 0.52 | 0.00 |
| Rb71 | 4.04 | 3.31 1.08 −2.06 | 0.36 | 0.00 |
| H53 | 4.06 | 4.03 −0.02 0.46 | 0.32 | 0.00 |
| Rb64 | 4.22 | 0.22 3.50 −2.35 | 0.41 | 0.00 |
| H47 | 4.25 | 2.15 −3.62 0.57 | 0.45 | 0.00 |
| H20 | 4.63 | −2.38 −3.97 0.04 | 1.20 | 0.00 |
| H15 | 4.74 | 2.45 3.64 1.79 | 0.57 | 0.00 |
| H24 | 4.81 | −4.30 −2.02 −0.71 | 0.34 | 0.00 |
| H32 | 4.83 | 1.74 0.06 −4.51 | 0.46 | 0.00 |

These pairs are much closer than any of their kind in the perfect crystal: Ca–Sn at 3.38 Å, Ca–Sn at 3.58 Å, Sn–Ca at 3.86 Å and Ca–Sn at 3.88 Å.

VASP's levels round the last filled one were these, in eV.

```
 spin component 1
 k-point     1 :       0.2300    0.3530    0.4170
  band No.  band energies     occupation
    194      -1.1668      1.00000
    195      -0.8820      1.00000
    196      -0.8061      1.00000
    197      -0.5020      1.00000
    198      -0.2536      1.00000
    199       1.4540      1.00000
    200       1.8722      0.00000
    201       1.9217      0.00000
    202       2.0408      0.00000
    203       2.0905      0.00000
    204       2.1991      0.00000
    205       2.2522      0.00000
 spin component 2
 k-point     1 :       0.2300    0.3530    0.4170
  band No.  band energies     occupation
    193      -1.2787      1.00000
    194      -1.1248      1.00000
    195      -0.8568      1.00000
    196      -0.7974      1.00000
    197      -0.4908      1.00000
    198      -0.2256      1.00000
    199       1.8774      0.00000
    200       1.9108      0.00000
    201       1.9772      0.00000
    202       2.0759      0.00000
    203       2.1339      0.00000
    204       2.2285      0.00000
```

The mean potential at the atoms differs from the perfect cell's so that −0.038 eV is added to each, and the perfect cell's highest filled level, −0.388 eV, is taken away. The shares are from VASP's projections on the atoms.

| Spin | Band | Level (eV) | Filling | Atoms spanned | Largest shares |
|---|---|---|---|---|---|
| up | 199 | 1.80 | 1.00 | 13.2 | Sn82 16%, Sn88 16%, Sn84 7% |
| up | 200 | 2.22 | 0.00 | 27.4 | Sn86 9%, Rb77 6%, Ca57 5% |
| down | 198 | 0.12 | 1.00 | 5.5 | Sn82 29%, Sn88 29%, H36 9% |
| down | 199 | 2.23 | 0.00 | 29.6 | Sn82 7%, Sn84 6%, Sn88 6% |

VASP's potentials at the atoms were these, in eV.

```
       1 -40.6468       2 -37.7161       3 -35.9160       4 -38.2759       5 -38.2203
       6 -40.3178       7 -38.1626       8 -37.5531       9 -35.1299      10 -36.8912
      11 -35.8562      12 -38.2687      13 -36.3697      14 -40.6469      15 -36.3706
      16 -35.9211      17 -36.3456      18 -35.6686      19 -40.3752      20 -36.3192
      21 -36.4288      22 -37.6408      23 -36.0364      24 -36.4520      25 -37.5959
      26 -36.4636      27 -38.3075      28 -40.5673      29 -38.2572      30 -38.4076
      31 -37.5233      32 -38.3038      33 -40.1321      34 -38.3590      35 -38.1070
      36 -35.0338      37 -36.4644      38 -35.8083      39 -37.8769      40 -36.1639
      41 -40.5408      42 -36.6878      43 -36.1270      44 -36.0459      45 -35.8684
      46 -40.1471      47 -36.5449      48 -36.0844      49 -37.9766      50 -36.0392
      51 -38.5094      52 -36.1264      53 -36.4496      54 -38.2095      55 -52.7439
      56 -52.4082      57 -52.5856      58 -52.9104      59 -52.7960      60 -52.6846
      61 -52.6179      62 -52.9878      63 -52.8140      64 -18.2145      65 -18.1967
      66 -17.8255      67 -18.0182      68 -17.8663      69 -18.1934      70 -18.3638
      71 -18.2004      72 -18.0286      73 -18.0668      74 -18.2231      75 -17.8744
      76 -18.1116      77 -17.9306      78 -18.0326      79 -18.3466      80 -18.3777
      81 -18.2849      82-111.3487      83-111.7748      84-111.6698      85-111.7219
      86-112.2660      87-111.6099      88-111.4266      89-111.7438      90-111.7122
```

The point-charge model gives +0.168 eV for the images. Beyond 4.64 Å the 64 far atoms' potentials differ from the model's by −0.167 V, with a scatter of 0.219 V. So E_corr = 0.168 − (−1)(−0.167) = +0.002 eV.

E_defect − E_perfect = −733.0495 − (−718.9860) = −14.063 eV.

With the second sampling of k the same atoms gave this.

```
   1 F= -.73300829E+03 E0= -.73300829E+03  d E =-.133232E-13  mag=     1.0000
```

There the difference is −733.0083 − (−718.9841) = −14.024 eV. The error bar is √(0.039² + 0.219² + 0.002²), which is rounded to 0.22 eV.

Against the pure elements, with E_F = 0, E_f = −14.063 + (0.002) + (−6.751) − (−24.336) + (−1)(−0.553) = 4.08 ± 0.22 eV. It becomes 4.08 + (−2.03) − (−0.21) = 2.26 eV when fixed by the rival phases. The first start shown for this charge has a formation energy lower by 0.029 eV, and that one counts.

##### Charge −2

VASP printed this energy after each step of the relaxation, in eV, and then these last iterations.

```
   1 F= -.72917283E+03 E0= -.72916353E+03  d E =-.186002E-01
   1 F= -.72904649E+03 E0= -.72904325E+03  d E =-.729046E+03
   2 F= -.72934168E+03 E0= -.72933525E+03  d E =-.729342E+03
   3 F= -.72960699E+03 E0= -.72960319E+03  d E =-.729607E+03
   4 F= -.72987023E+03 E0= -.72986702E+03  d E =-.729870E+03
   5 F= -.73007319E+03 E0= -.73007037E+03  d E =-.730073E+03
   6 F= -.73026373E+03 E0= -.73026096E+03  d E =-.730264E+03
   7 F= -.73042643E+03 E0= -.73042417E+03  d E =-.730426E+03
   8 F= -.73066896E+03 E0= -.73066861E+03  d E =-.730669E+03
   9 F= -.73093042E+03 E0= -.73093042E+03  d E =-.730930E+03
  10 F= -.73132705E+03 E0= -.73132705E+03  d E =-.731327E+03
  11 F= -.73158447E+03 E0= -.73158447E+03  d E =-.731584E+03
  12 F= -.73168662E+03 E0= -.73168662E+03  d E =-.731687E+03
  13 F= -.73186602E+03 E0= -.73186602E+03  d E =-.731866E+03
  14 F= -.73188937E+03 E0= -.73188937E+03  d E =-.731889E+03
  15 F= -.73197383E+03 E0= -.73197383E+03  d E =-.731974E+03
  16 F= -.73193186E+03 E0= -.73193186E+03  d E =-.731932E+03
  17 F= -.73202750E+03 E0= -.73202750E+03  d E =-.732027E+03
  18 F= -.73209060E+03 E0= -.73209060E+03  d E =-.732091E+03
  19 F= -.73217295E+03 E0= -.73217295E+03  d E =-.732173E+03
  20 F= -.73225315E+03 E0= -.73225315E+03  d E =-.732253E+03
  21 F= -.73229347E+03 E0= -.73229347E+03  d E =-.732293E+03
  22 F= -.73234529E+03 E0= -.73234529E+03  d E =-.732345E+03
  23 F= -.73239824E+03 E0= -.73239824E+03  d E =-.732398E+03
  24 F= -.73245881E+03 E0= -.73245881E+03  d E =-.732459E+03
  25 F= -.73251521E+03 E0= -.73251521E+03  d E =-.732515E+03
  26 F= -.73257438E+03 E0= -.73257438E+03  d E =-.732574E+03
  27 F= -.73261827E+03 E0= -.73261827E+03  d E =-.732618E+03
  28 F= -.73265481E+03 E0= -.73265481E+03  d E =-.732655E+03
  29 F= -.73266437E+03 E0= -.73266437E+03  d E =-.732664E+03
  30 F= -.73267234E+03 E0= -.73267234E+03  d E =-.732672E+03
  31 F= -.73267548E+03 E0= -.73267548E+03  d E =-.732675E+03
  32 F= -.73268435E+03 E0= -.73268435E+03  d E =-.732684E+03
  33 F= -.73270634E+03 E0= -.73270634E+03  d E =-.732706E+03
  34 F= -.73270718E+03 E0= -.73270718E+03  d E =-.732707E+03
  35 F= -.73271601E+03 E0= -.73271601E+03  d E =-.732716E+03
  36 F= -.73271678E+03 E0= -.73271678E+03  d E =-.732717E+03
  37 F= -.73272138E+03 E0= -.73272138E+03  d E =-.732721E+03
  38 F= -.73272235E+03 E0= -.73272235E+03  d E =-.732722E+03
  39 F= -.73272579E+03 E0= -.73272579E+03  d E =-.732726E+03
  40 F= -.73272603E+03 E0= -.73272603E+03  d E =-.732726E+03
  41 F= -.73272926E+03 E0= -.73272926E+03  d E =-.732729E+03
  42 F= -.73272994E+03 E0= -.73272994E+03  d E =-.732730E+03
  43 F= -.73273276E+03 E0= -.73273276E+03  d E =-.732733E+03
  44 F= -.73273359E+03 E0= -.73273359E+03  d E =-.732734E+03
  45 F= -.73273622E+03 E0= -.73273622E+03  d E =-.732736E+03
  46 F= -.73273696E+03 E0= -.73273696E+03  d E =-.732737E+03
  47 F= -.73273890E+03 E0= -.73273890E+03  d E =-.732739E+03
  48 F= -.73274010E+03 E0= -.73274010E+03  d E =-.732740E+03
  49 F= -.73274218E+03 E0= -.73274218E+03  d E =-.732742E+03
  50 F= -.73274191E+03 E0= -.73274191E+03  d E =-.732742E+03
  51 F= -.73274445E+03 E0= -.73274445E+03  d E =-.732744E+03
  52 F= -.73274553E+03 E0= -.73274553E+03  d E =-.732746E+03
  53 F= -.73274729E+03 E0= -.73274729E+03  d E =-.732747E+03
  54 F= -.73274606E+03 E0= -.73274606E+03  d E =-.732746E+03
  55 F= -.73274864E+03 E0= -.73274864E+03  d E =-.732749E+03
  56 F= -.73274820E+03 E0= -.73274820E+03  d E =-.732748E+03
   1 F= -.73274973E+03 E0= -.73274973E+03  d E =-.141351E-18

       N       E                     dE             d eps       ncg     rms          rms(c)
...
DAV:   2    -0.732780851120E+03    0.13003E+00   -0.42700E-01   436   0.192E+00    0.104E+00
DAV:   3    -0.732747220662E+03    0.33630E-01   -0.26754E-01   448   0.147E+00    0.379E-01
DAV:   4    -0.732749803504E+03   -0.25828E-02   -0.46675E-02   448   0.575E-01    0.243E-01
DAV:   5    -0.732749724596E+03    0.78909E-04   -0.38435E-03   424   0.217E-01    0.650E-02
DAV:   6    -0.732749713813E+03    0.10783E-04   -0.18796E-03   432   0.128E-01    0.323E-02
DAV:   7    -0.732749734342E+03   -0.20529E-04   -0.14111E-04   248   0.365E-02
   1 F= -.73274973E+03 E0= -.73274973E+03  d E =-.141351E-18

  free  energy   TOTEN  =      -732.74973434 eV
  energy  without entropy=     -732.74973434  energy(sigma->0) =     -732.74973434
```

It has 2 electrons more than the nominal charges would give. It started from the perfect crystal's positions, slightly shaken. In 58 steps F fell by 3.58 eV, E0 ended at −732.7497 eV, and the largest force ended at 0.033 eV/Å. Its electrons are even in number, and this run had no unpaired spins. The relaxation and the second sampling of k took 150 min of wall time on 16 CPU cores.

Its atoms are H 1 to 54, Ca 55 to 63, Rb 64 to 81 and Sn 82 to 90. These are the relaxed atoms nearest to the defect, and any others that moved far.

| Atom | From the defect (Å) | Offset x, y, z (Å) | Moved (Å) |
|---|---|---|---|
| Sn86 (the defect's) | 0.00 | 0.00 0.00 0.00 | 0.85 |
| H30 | 1.83 | −0.07 0.18 −1.81 | 0.31 |
| H10 | 1.86 | 0.94 1.60 0.00 | 1.49 |
| H25 | 3.37 | −1.74 −2.72 −0.97 | 0.29 |
| Ca57 | 3.40 | −0.26 2.79 1.93 | 0.11 |
| H48 | 3.44 | −1.11 −2.77 1.71 | 0.66 |
| Ca56 | 3.45 | 2.83 1.25 1.51 | 0.30 |
| Rb67 | 3.54 | −0.05 −0.93 3.42 | 0.50 |
| Ca62 | 3.66 | 2.84 −2.22 0.66 | 0.60 |
| H51 | 3.70 | 1.66 −3.14 −1.03 | 1.10 |
| H11 | 3.72 | 1.26 1.55 3.13 | 0.48 |
| H26 | 3.75 | −3.72 −0.46 0.18 | 1.23 |
| Ca60 | 3.78 | −3.21 1.03 1.72 | 0.12 |
| Rb80 | 3.82 | −2.96 −0.33 −2.39 | 0.75 |
| H53 | 3.87 | 3.86 −0.21 0.20 | 0.48 |
| Ca63 | 4.03 | −0.13 −4.03 0.08 | 0.34 |
| H23 | 4.04 | 2.96 −0.84 2.62 | 0.35 |
| H13 | 4.16 | −2.49 3.05 1.36 | 1.48 |
| Rb81 | 4.16 | 0.07 −2.58 −3.27 | 0.42 |
| H47 | 4.25 | 1.39 −3.65 1.67 | 1.62 |
| H40 | 5.04 | 4.23 2.71 0.43 | 0.48 |
| H52 | 5.23 | 4.57 −2.38 −0.91 | 0.35 |
| H24 | 5.40 | −4.68 −2.45 −1.11 | 0.61 |
| H37 | 5.66 | −5.44 1.18 1.04 | 0.49 |

These pairs are much closer than any of their kind in the perfect crystal: Ca–Sn at 3.40 Å, Ca–Sn at 3.45 Å, Sn–Ca at 3.66 Å and Sn–Ca at 3.78 Å.

VASP's levels round the last filled one were these, in eV.

```
 k-point     1 :       0.2300    0.3530    0.4170
  band No.  band energies     occupation
    194      -1.1542      2.00000
    195      -1.1147      2.00000
    196      -0.9347      2.00000
    197      -0.8590      2.00000
    198      -0.6488      2.00000
    199       0.1024      2.00000
    200       1.6492      0.00000
    201       1.8032      0.00000
    202       1.9659      0.00000
    203       2.0291      0.00000
    204       2.1340      0.00000
    205       2.2222      0.00000
```

The mean potential at the atoms differs from the perfect cell's so that −0.066 eV is added to each, and the perfect cell's highest filled level, −0.388 eV, is taken away. The shares are from VASP's projections on the atoms.

| Band | Level (eV) | Filling | Atoms spanned | Largest shares |
|---|---|---|---|---|
| 199 | 0.42 | 1.00 | 2.2 | Sn86 67%, Ca62 4%, Rb71 3% |
| 200 | 1.97 | 0.00 | 16.9 | Sn89 10%, Sn84 9%, Sn87 9% |

VASP's potentials at the atoms were these, in eV.

```
       1 -40.7748       2 -38.7112       3 -35.7826       4 -38.6518       5 -38.4973
       6 -40.5138       7 -38.6632       8 -38.4170       9 -35.3113      10 -37.9943
      11 -35.8182      12 -38.6301      13 -36.2274      14 -40.7471      15 -35.9766
      16 -35.6974      17 -35.5962      18 -35.6935      19 -40.5637      20 -36.1755
      21 -36.2805      22 -38.3223      23 -35.7299      24 -35.8430      25 -35.4976
      26 -36.2443      27 -38.5107      28 -40.4260      29 -38.7131      30 -38.0600
      31 -38.6476      32 -38.6114      33 -40.2658      34 -38.6880      35 -38.4090
      36 -35.3141      37 -36.1430      38 -35.6989      39 -38.5873      40 -35.8457
      41 -40.3987      42 -36.2895      43 -35.9855      44 -35.2328      45 -35.4510
      46 -40.2608      47 -35.7741      48 -35.3962      49 -38.2672      50 -35.7730
      51 -35.5807      52 -36.0219      53 -36.3130      54 -38.5846      55 -52.4149
      56 -52.3380      57 -52.2635      58 -52.3743      59 -52.3155      60 -52.3488
      61 -52.2824      62 -52.5774      63 -52.0935      64 -17.8012      65 -18.3090
      66 -18.1951      67 -17.8418      68 -17.6686      69 -18.5352      70 -18.9086
      71 -18.1805      72 -18.1518      73 -17.7582      74 -18.0544      75 -17.9898
      76 -18.1278      77 -17.5899      78 -18.4074      79 -18.9212      80 -18.0279
      81 -18.1681      82-111.9838      83-112.0932      84-112.0383      85-111.9725
      86-111.0995      87-111.9864      88-112.0653      89-112.0474      90-112.0303
```

H30, 1.8 Å away, lies 3.2 V from the far atoms' median. So the alignment leaves out H6.

The point-charge model gives +0.673 eV for the images. Beyond 4.64 Å the 62 remaining far atoms' potentials differ from the model's by −0.100 V, with a scatter of 0.247 V. So E_corr = 0.673 − (−2)(−0.100) = +0.472 eV.

E_defect − E_perfect = −732.7497 − (−718.9860) = −13.764 eV.

With the second sampling of k the same atoms gave this.

```
   1 F= -.73271821E+03 E0= -.73271821E+03  d E =-.101932E-24
```

There the difference is −732.7182 − (−718.9841) = −13.734 eV. The error bar is √(0.030² + 0.494² + 0.001²), which is rounded to 0.50 eV.

Against the pure elements, with E_F = 0, E_f = −13.764 + (0.472) + (−6.751) − (−24.336) + (−2)(−0.553) = 5.40 ± 0.50 eV. It becomes 5.40 + (−2.03) − (−0.21) = 3.59 eV when fixed by the rival phases.

##### Its transition levels

Its lowest states cross where E_F = (5.40 − (1.87))/2 = 1.76 eV, from 0 to −2.

#### The Sn-on-H antisite, on site H11

##### Charge +2

VASP printed this energy after each step of the relaxation, in eV, and then these last iterations.

```
   1 F= -.73050608E+03 E0= -.73050608E+03  d E =-.290478E-07  mag=     0.9891
   1 F= -.73414398E+03 E0= -.73414398E+03  d E =-.734144E+03  mag=     1.0000
   2 F= -.73571509E+03 E0= -.73571509E+03  d E =-.735715E+03  mag=     1.0000
   3 F= -.73691011E+03 E0= -.73691011E+03  d E =-.736910E+03  mag=     1.0000
   4 F= -.73766440E+03 E0= -.73766440E+03  d E =-.737664E+03  mag=     0.9999
   5 F= -.73824210E+03 E0= -.73824210E+03  d E =-.738242E+03  mag=     1.0000
   6 F= -.73845027E+03 E0= -.73845027E+03  d E =-.738450E+03  mag=     1.0000
   7 F= -.73882476E+03 E0= -.73882476E+03  d E =-.738825E+03  mag=     0.9999
   8 F= -.73884359E+03 E0= -.73884359E+03  d E =-.738844E+03  mag=     1.0000
   9 F= -.73909999E+03 E0= -.73909999E+03  d E =-.739100E+03  mag=     1.0000
  10 F= -.73906022E+03 E0= -.73906022E+03  d E =-.739060E+03  mag=     1.0001
  11 F= -.73920609E+03 E0= -.73920609E+03  d E =-.739206E+03  mag=     1.0000
  12 F= -.73928758E+03 E0= -.73928758E+03  d E =-.739288E+03  mag=     1.0000
  13 F= -.73933061E+03 E0= -.73933061E+03  d E =-.739331E+03  mag=     1.0000
  14 F= -.73940081E+03 E0= -.73940081E+03  d E =-.739401E+03  mag=     0.9999
  15 F= -.73947982E+03 E0= -.73947982E+03  d E =-.739480E+03  mag=     0.9999
  16 F= -.73957126E+03 E0= -.73957126E+03  d E =-.739571E+03  mag=     0.9999
  17 F= -.73963782E+03 E0= -.73963782E+03  d E =-.739638E+03  mag=     1.0000
  18 F= -.73977308E+03 E0= -.73977308E+03  d E =-.739773E+03  mag=     0.9999
  19 F= -.73986685E+03 E0= -.73986685E+03  d E =-.739867E+03  mag=     1.0000
  20 F= -.73990687E+03 E0= -.73990687E+03  d E =-.739907E+03  mag=     1.0000
  21 F= -.73996674E+03 E0= -.73996674E+03  d E =-.739967E+03  mag=     1.0000
  22 F= -.73995511E+03 E0= -.73995511E+03  d E =-.739955E+03  mag=     1.0000
  23 F= -.74006868E+03 E0= -.74006868E+03  d E =-.740069E+03  mag=     1.0000
  24 F= -.74006369E+03 E0= -.74006369E+03  d E =-.740064E+03  mag=     1.0000
  25 F= -.74013053E+03 E0= -.74013053E+03  d E =-.740131E+03  mag=     1.0000
  26 F= -.74013198E+03 E0= -.74013198E+03  d E =-.740132E+03  mag=     1.0000
  27 F= -.74016949E+03 E0= -.74016949E+03  d E =-.740169E+03  mag=     1.0000
  28 F= -.74016334E+03 E0= -.74016334E+03  d E =-.740163E+03  mag=     1.0000
  29 F= -.74020652E+03 E0= -.74020652E+03  d E =-.740207E+03  mag=     1.0000
  30 F= -.74020723E+03 E0= -.74020723E+03  d E =-.740207E+03  mag=     1.0000
  31 F= -.74025947E+03 E0= -.74025947E+03  d E =-.740259E+03  mag=     1.0000
  32 F= -.74029185E+03 E0= -.74029185E+03  d E =-.740292E+03  mag=     1.0000
  33 F= -.74031734E+03 E0= -.74031734E+03  d E =-.740317E+03  mag=     1.0000
  34 F= -.74033881E+03 E0= -.74033881E+03  d E =-.740339E+03  mag=     1.0000
  35 F= -.74034988E+03 E0= -.74034988E+03  d E =-.740350E+03  mag=     1.0000
  36 F= -.74035905E+03 E0= -.74035905E+03  d E =-.740359E+03  mag=     1.0000
  37 F= -.74036166E+03 E0= -.74036166E+03  d E =-.740362E+03  mag=     1.0000
  38 F= -.74037027E+03 E0= -.74037027E+03  d E =-.740370E+03  mag=     1.0000
  39 F= -.74036935E+03 E0= -.74036935E+03  d E =-.740369E+03  mag=     1.0000
  40 F= -.74038028E+03 E0= -.74038028E+03  d E =-.740380E+03  mag=     1.0000
  41 F= -.74037890E+03 E0= -.74037890E+03  d E =-.740379E+03  mag=     1.0000
  42 F= -.74038397E+03 E0= -.74038397E+03  d E =-.740384E+03  mag=     1.0000
  43 F= -.74038236E+03 E0= -.74038236E+03  d E =-.740382E+03  mag=     1.0000
  44 F= -.74038733E+03 E0= -.74038733E+03  d E =-.740387E+03  mag=     1.0000
  45 F= -.74038517E+03 E0= -.74038517E+03  d E =-.740385E+03  mag=     1.0000
  46 F= -.74038945E+03 E0= -.74038945E+03  d E =-.740389E+03  mag=     1.0000
  47 F= -.74038836E+03 E0= -.74038836E+03  d E =-.740388E+03  mag=     1.0000
  48 F= -.74039171E+03 E0= -.74039171E+03  d E =-.740392E+03  mag=     1.0000
  49 F= -.74039132E+03 E0= -.74039132E+03  d E =-.740391E+03  mag=     1.0000
  50 F= -.74039398E+03 E0= -.74039398E+03  d E =-.740394E+03  mag=     1.0000
  51 F= -.74039345E+03 E0= -.74039345E+03  d E =-.740393E+03  mag=     1.0000
  52 F= -.74039622E+03 E0= -.74039622E+03  d E =-.740396E+03  mag=     1.0000
  53 F= -.74039515E+03 E0= -.74039515E+03  d E =-.740395E+03  mag=     1.0000
  54 F= -.74039744E+03 E0= -.74039744E+03  d E =-.740397E+03  mag=     1.0000
   1 F= -.74039601E+03 E0= -.74039601E+03  d E =-.152685E-15  mag=     1.0000

       N       E                     dE             d eps       ncg     rms          rms(c)
DAV:   1    -0.740591731187E+03   -0.74059E+03   -0.56430E+00   990   0.578E+00    0.219E+00
DAV:   2    -0.740432607019E+03    0.15912E+00   -0.49164E-01   960   0.204E+00    0.119E+00
DAV:   3    -0.740394278357E+03    0.38329E-01   -0.28076E-01  1080   0.152E+00    0.462E-01
DAV:   4    -0.740396479326E+03   -0.22010E-02   -0.43594E-02  1020   0.516E-01    0.262E-01
DAV:   5    -0.740396047211E+03    0.43212E-03   -0.37254E-03   990   0.191E-01    0.629E-02
DAV:   6    -0.740396010367E+03    0.36844E-04   -0.14526E-03   855   0.103E-01
   1 F= -.74039601E+03 E0= -.74039601E+03  d E =-.152685E-15  mag=     1.0000

  free  energy   TOTEN  =      -740.39601037 eV
  energy  without entropy=     -740.39601037  energy(sigma->0) =     -740.39601037
```

It started from the perfect crystal's positions, slightly shaken. In 56 steps F fell by 9.89 eV, E0 ended at −740.3960 eV, and the largest force ended at 0.057 eV/Å. The cell's moment is 1.00 μB. The relaxation and the second sampling of k took 25 min of wall time on 60 CPU cores.

Its atoms are H 1 to 53, Ca 54 to 63, Rb 64 to 81 and Sn 82 to 90. These are the relaxed atoms nearest to the defect, and any others that moved far or hold much spin, with the moments that VASP found in their spheres.

| Atom | From the defect (Å) | Offset x, y, z (Å) | Moved (Å) | Moment (μB) |
|---|---|---|---|---|
| Sn86 (the defect's) | 0.00 | 0.00 0.00 0.00 | 1.79 | 0.28 |
| H9 | 1.78 | 0.68 −0.68 1.50 | 1.54 | −0.01 |
| H16 | 1.85 | 1.67 0.01 −0.79 | 1.03 | −0.01 |
| H35 | 3.21 | −2.14 −1.87 1.48 | 0.59 | 0.00 |
| H41 | 3.28 | 0.11 0.73 −3.20 | 0.65 | 0.00 |
| Ca60 | 3.30 | 0.39 −1.53 −2.90 | 0.34 | 0.02 |
| Rb68 | 3.39 | 1.22 2.81 −1.44 | 1.16 | 0.02 |
| Rb75 | 3.58 | 0.45 −3.42 0.96 | 1.65 | 0.03 |
| Rb74 | 3.59 | −2.78 1.09 1.99 | 0.94 | 0.01 |
| Ca61 | 3.73 | −2.19 0.81 −2.91 | 0.50 | 0.00 |
| H12 | 3.98 | 1.75 3.36 1.22 | 0.70 | 0.00 |
| Sn83 | 3.98 | 0.19 3.36 2.13 | 0.89 | 0.02 |
| Rb76 | 3.99 | −2.73 −2.68 −1.15 | 0.49 | 0.01 |
| H42 | 4.06 | −3.73 −0.19 −1.58 | 0.44 | 0.00 |
| H4 | 4.08 | −0.64 3.98 0.63 | 0.68 | 0.00 |
| Rb65 | 4.14 | 3.65 1.14 1.59 | 0.54 | 0.00 |
| H37 | 4.15 | −1.74 −1.38 −3.51 | 0.39 | 0.00 |
| H8 | 4.16 | 3.54 −1.75 1.28 | 0.44 | 0.00 |
| H49 | 4.18 | −0.14 −3.60 −2.13 | 0.71 | 0.00 |
| H13 | 4.27 | 2.52 −1.64 −3.03 | 2.16 | 0.00 |
| Rb69 | 4.30 | 0.31 0.04 4.29 | 0.64 | 0.00 |
| H29 | 4.53 | −0.89 −2.71 3.52 | 0.98 | 0.00 |
| H17 | 4.74 | 3.81 2.28 −1.67 | 0.34 | 0.00 |
| Sn87 | 4.81 | −2.63 −2.54 3.12 | 0.79 | 0.09 |

These pairs are much closer than any of their kind in the perfect crystal: Sn–Ca at 3.30 Å and Sn–Ca at 3.73 Å.

VASP's levels round the last filled one were these, in eV.

```
 spin component 1
 k-point     1 :       0.2300    0.3530    0.4170
  band No.  band energies     occupation
    197      -1.2465      1.00000
    198      -1.1251      1.00000
    199      -0.6266      1.00000
    200      -0.5390      1.00000
    201      -0.4213      1.00000
    202      -0.2450      1.00000
    203       1.8472      0.00000
    204       1.9705      0.00000
    205       2.0091      0.00000
    206       2.0704      0.00000
    207       2.1920      0.00000
    208       2.3096      0.00000
 spin component 2
 k-point     1 :       0.2300    0.3530    0.4170
  band No.  band energies     occupation
    196      -1.3627      1.00000
    197      -1.2281      1.00000
    198      -0.8588      1.00000
    199      -0.6147      1.00000
    200      -0.4809      1.00000
    201      -0.2787      1.00000
    202       0.4536      0.00000
    203       1.8846      0.00000
    204       2.0007      0.00000
    205       2.0684      0.00000
    206       2.0888      0.00000
    207       2.2318      0.00000
```

The mean potential at the atoms differs from the perfect cell's so that −0.129 eV is added to each, and the perfect cell's highest filled level, −0.388 eV, is taken away. The shares are from VASP's projections on the atoms.

| Spin | Band | Level (eV) | Filling | Atoms spanned | Largest shares |
|---|---|---|---|---|---|
| up | 202 | 0.01 | 1.00 | 9.3 | Sn88 19%, Sn82 16%, Sn90 14% |
| up | 203 | 2.11 | 0.00 | 14.7 | Sn86 18%, Ca60 12%, Sn87 6% |
| down | 201 | −0.02 | 1.00 | 6.7 | Sn88 26%, Sn82 23%, Sn90 12% |
| down | 202 | 0.71 | 0.00 | 3.7 | Sn86 48%, Sn87 16%, Sn83 8% |

VASP's potentials at the atoms were these, in eV.

```
       1 -40.3842       2 -38.1847       3 -35.4965       4 -38.1318       5 -37.9081
       6 -39.8559       7 -38.1223       8 -37.9988       9 -38.5856      10 -36.2581
      11 -35.9677      12 -38.4229      13 -36.8330      14 -40.3673      15 -36.4022
      16 -38.5403      17 -35.8800      18 -35.4982      19 -39.9095      20 -36.5541
      21 -36.4874      22 -37.8512      23 -35.9287      24 -36.0863      25 -35.9546
      26 -36.4854      27 -37.9666      28 -40.3025      29 -38.3807      30 -35.4669
      31 -38.2433      32 -37.8988      33 -39.6482      34 -38.0060      35 -38.1608
      36 -34.9908      37 -36.6879      38 -38.0304      39 -36.2231      40 -40.2600
      41 -36.6427      42 -36.0929      43 -36.2073      44 -35.3033      45 -39.7177
      46 -36.3589      47 -36.2218      48 -37.6157      49 -36.3304      50 -36.4242
      51 -35.9103      52 -36.2729      53 -37.9088      54 -52.7424      55 -52.6678
      56 -52.8885      57 -52.9470      58 -52.6807      59 -52.8224      60 -53.1958
      61 -52.9262      62 -52.6278      63 -52.6416      64 -17.8060      65 -18.0092
      66 -18.0387      67 -18.1474      68 -17.8942      69 -18.1873      70 -18.1906
      71 -17.9315      72 -17.7380      73 -17.5147      74 -18.0685      75 -18.2638
      76 -18.1023      77 -17.6671      78 -17.8818      79 -18.1573      80 -17.7946
      81 -17.7580      82-111.5004      83-111.8270      84-111.4621      85-111.3936
      86-112.1674      87-111.8217      88-111.5569      89-111.3727      90-111.3195
```

The point-charge model gives +0.673 eV for the images. Beyond 4.64 Å the 67 far atoms' potentials differ from the model's by −0.115 V, with a scatter of 0.143 V. So E_corr = 0.673 − (+2)(−0.115) = +0.902 eV.

E_defect − E_perfect = −740.3960 − (−718.9860) = −21.410 eV.

With the second sampling of k the same atoms gave this.

```
   1 F= -.74046548E+03 E0= -.74046548E+03  d E =-.114326E-11  mag=     1.0000
```

There the difference is −740.4655 − (−718.9841) = −21.481 eV. The error bar is √(0.071² + 0.287² + 0.004²), which is rounded to 0.30 eV.

Against the pure elements, with E_F = 0, E_f = −21.410 + (0.902) − (−24.336) + (−3.399) + (+2)(−0.553) = −0.68 ± 0.30 eV. It becomes −0.68 − (−0.21) + (0.06) = −0.41 eV when fixed by the rival phases.

##### Charge +1

VASP printed this energy after each step of the relaxation, in eV, and then these last iterations.

```
   1 F= -.73032232E+03 E0= -.73032211E+03  d E =-.402917E-03
   1 F= -.73380431E+03 E0= -.73380431E+03  d E =-.733804E+03
   2 F= -.73531087E+03 E0= -.73531087E+03  d E =-.735311E+03
   3 F= -.73649157E+03 E0= -.73649157E+03  d E =-.736492E+03
   4 F= -.73716525E+03 E0= -.73716525E+03  d E =-.737165E+03
   5 F= -.73772379E+03 E0= -.73772379E+03  d E =-.737724E+03
   6 F= -.73815198E+03 E0= -.73815198E+03  d E =-.738152E+03
   7 F= -.73837715E+03 E0= -.73837715E+03  d E =-.738377E+03
   8 F= -.73861447E+03 E0= -.73861447E+03  d E =-.738614E+03
   9 F= -.73883726E+03 E0= -.73883726E+03  d E =-.738837E+03
  10 F= -.73897699E+03 E0= -.73897699E+03  d E =-.738977E+03
  11 F= -.73905976E+03 E0= -.73905976E+03  d E =-.739060E+03
  12 F= -.73918365E+03 E0= -.73918365E+03  d E =-.739184E+03
  13 F= -.73928238E+03 E0= -.73928238E+03  d E =-.739282E+03
  14 F= -.73940481E+03 E0= -.73940481E+03  d E =-.739405E+03
  15 F= -.73940181E+03 E0= -.73940181E+03  d E =-.739402E+03
  16 F= -.73951180E+03 E0= -.73951180E+03  d E =-.739512E+03
  17 F= -.73952908E+03 E0= -.73952908E+03  d E =-.739529E+03
  18 F= -.73960411E+03 E0= -.73960411E+03  d E =-.739604E+03
  19 F= -.73957691E+03 E0= -.73957691E+03  d E =-.739577E+03
  20 F= -.73965619E+03 E0= -.73965619E+03  d E =-.739656E+03
  21 F= -.73970951E+03 E0= -.73970951E+03  d E =-.739710E+03
  22 F= -.73976406E+03 E0= -.73976406E+03  d E =-.739764E+03
  23 F= -.73980513E+03 E0= -.73980513E+03  d E =-.739805E+03
  24 F= -.73985025E+03 E0= -.73985025E+03  d E =-.739850E+03
  25 F= -.73990652E+03 E0= -.73990652E+03  d E =-.739907E+03
  26 F= -.73993389E+03 E0= -.73993389E+03  d E =-.739934E+03
  27 F= -.73997090E+03 E0= -.73997090E+03  d E =-.739971E+03
  28 F= -.73998961E+03 E0= -.73998961E+03  d E =-.739990E+03
  29 F= -.74003015E+03 E0= -.74003015E+03  d E =-.740030E+03
  30 F= -.74005026E+03 E0= -.74005026E+03  d E =-.740050E+03
  31 F= -.74007990E+03 E0= -.74007990E+03  d E =-.740080E+03
  32 F= -.74010510E+03 E0= -.74010510E+03  d E =-.740105E+03
  33 F= -.74012789E+03 E0= -.74012789E+03  d E =-.740128E+03
  34 F= -.74013493E+03 E0= -.74013493E+03  d E =-.740135E+03
  35 F= -.74016003E+03 E0= -.74016003E+03  d E =-.740160E+03
  36 F= -.74016369E+03 E0= -.74016369E+03  d E =-.740164E+03
  37 F= -.74018199E+03 E0= -.74018199E+03  d E =-.740182E+03
  38 F= -.74018964E+03 E0= -.74018964E+03  d E =-.740190E+03
  39 F= -.74019839E+03 E0= -.74019839E+03  d E =-.740198E+03
  40 F= -.74020302E+03 E0= -.74020302E+03  d E =-.740203E+03
  41 F= -.74020903E+03 E0= -.74020903E+03  d E =-.740209E+03
  42 F= -.74021181E+03 E0= -.74021181E+03  d E =-.740212E+03
  43 F= -.74021701E+03 E0= -.74021701E+03  d E =-.740217E+03
  44 F= -.74021839E+03 E0= -.74021839E+03  d E =-.740218E+03
  45 F= -.74022190E+03 E0= -.74022190E+03  d E =-.740222E+03
  46 F= -.74022341E+03 E0= -.74022341E+03  d E =-.740223E+03
  47 F= -.74022631E+03 E0= -.74022631E+03  d E =-.740226E+03
  48 F= -.74022709E+03 E0= -.74022709E+03  d E =-.740227E+03
  49 F= -.74022948E+03 E0= -.74022948E+03  d E =-.740229E+03
  50 F= -.74023010E+03 E0= -.74023010E+03  d E =-.740230E+03
  51 F= -.74023197E+03 E0= -.74023197E+03  d E =-.740232E+03
  52 F= -.74023191E+03 E0= -.74023191E+03  d E =-.740232E+03
  53 F= -.74023375E+03 E0= -.74023375E+03  d E =-.740234E+03
  54 F= -.74023415E+03 E0= -.74023415E+03  d E =-.740234E+03
   1 F= -.74023550E+03 E0= -.74023550E+03  d E =-.209875E-14

       N       E                     dE             d eps       ncg     rms          rms(c)
DAV:   1    -0.740338623153E+03   -0.74034E+03   -0.33384E+00   448   0.461E+00    0.166E+00
DAV:   2    -0.740254777127E+03    0.83846E-01   -0.27104E-01   464   0.154E+00    0.981E-01
DAV:   3    -0.740234375366E+03    0.20402E-01   -0.16375E-01   472   0.120E+00    0.360E-01
DAV:   4    -0.740235651892E+03   -0.12765E-02   -0.27452E-02   472   0.464E-01    0.213E-01
DAV:   5    -0.740235513190E+03    0.13870E-03   -0.25720E-03   432   0.180E-01    0.615E-02
DAV:   6    -0.740235500772E+03    0.12418E-04   -0.63471E-04   344   0.835E-02
   1 F= -.74023550E+03 E0= -.74023550E+03  d E =-.209875E-14

  free  energy   TOTEN  =      -740.23550077 eV
  energy  without entropy=     -740.23550077  energy(sigma->0) =     -740.23550077
```

It started from the perfect crystal's positions, slightly shaken. In 56 steps F fell by 9.91 eV, E0 ended at −740.2355 eV, and the largest force ended at 0.043 eV/Å. Its electrons are even in number, and this run had no unpaired spins. The relaxation and the second sampling of k took 41 min of wall time on 16 CPU cores.

Its atoms are H 1 to 53, Ca 54 to 63, Rb 64 to 81 and Sn 82 to 90. These are the relaxed atoms nearest to the defect, and any others that moved far.

| Atom | From the defect (Å) | Offset x, y, z (Å) | Moved (Å) |
|---|---|---|---|
| Sn86 (the defect's) | 0.00 | 0.00 0.00 0.00 | 1.57 |
| H9 | 1.78 | 0.56 −0.13 1.69 | 1.34 |
| H16 | 1.84 | 1.67 0.52 −0.56 | 1.03 |
| Ca60 | 3.10 | 0.17 −1.36 −2.78 | 0.43 |
| H35 | 3.15 | −2.22 −1.38 1.77 | 0.48 |
| H41 | 3.20 | −0.03 0.91 −3.07 | 0.63 |
| Rb68 | 3.47 | 0.94 3.21 −0.91 | 1.10 |
| Rb75 | 3.52 | 0.22 −3.03 1.78 | 1.73 |
| Ca61 | 3.61 | −2.31 1.11 −2.54 | 0.51 |
| Rb74 | 3.68 | −2.87 1.56 1.71 | 0.43 |
| Rb76 | 3.75 | −2.85 −2.30 −0.82 | 0.48 |
| H13 | 3.92 | 2.31 −1.29 −2.89 | 1.99 |
| H37 | 3.93 | −1.98 −1.01 −3.24 | 0.40 |
| H8 | 4.04 | 3.41 −1.29 1.72 | 0.33 |
| H42 | 4.10 | −3.93 0.19 −1.15 | 0.50 |
| Rb65 | 4.13 | 3.39 1.52 1.82 | 0.43 |
| H49 | 4.35 | −0.87 −3.37 −2.60 | 1.56 |
| H12 | 4.46 | 1.44 3.80 1.84 | 0.70 |
| Rb69 | 4.58 | 0.05 0.63 4.54 | 0.48 |
| H29 | 4.65 | −1.17 −2.06 4.01 | 0.75 |
| H4 | 4.74 | −0.88 4.52 1.13 | 0.51 |
| Sn87 | 4.83 | −2.86 −1.81 3.44 | 0.41 |
| Sn83 | 4.89 | −0.13 4.06 2.72 | 0.66 |
| Sn82 | 4.93 | 3.08 −1.75 3.44 | 0.36 |

These pairs are much closer than any of their kind in the perfect crystal: Sn–Ca at 3.10 Å and Sn–Ca at 3.61 Å.

VASP's levels round the last filled one were these, in eV.

```
 k-point     1 :       0.2300    0.3530    0.4170
  band No.  band energies     occupation
    197      -1.2266      2.00000
    198      -0.8181      2.00000
    199      -0.7339      2.00000
    200      -0.5220      2.00000
    201      -0.3241      2.00000
    202       0.0622      2.00000
    203       1.9103      0.00000
    204       1.9891      0.00000
    205       2.0713      0.00000
    206       2.1435      0.00000
    207       2.2066      0.00000
    208       2.2976      0.00000
```

The mean potential at the atoms differs from the perfect cell's so that −0.117 eV is added to each, and the perfect cell's highest filled level, −0.388 eV, is taken away. The shares are from VASP's projections on the atoms.

| Band | Level (eV) | Filling | Atoms spanned | Largest shares |
|---|---|---|---|---|
| 202 | 0.33 | 1.00 | 2.8 | Sn86 58%, Rb75 8%, Rb68 8% |
| 203 | 2.18 | 0.00 | 26.6 | Sn83 8%, Sn87 7%, Sn88 6% |

VASP's potentials at the atoms were these, in eV.

```
       1 -40.4663       2 -38.2752       3 -35.4478       4 -38.1658       5 -38.0236
       6 -40.0394       7 -38.2019       8 -38.1167       9 -38.1391      10 -36.2472
      11 -36.0563      12 -38.3821      13 -36.7206      14 -40.4457      15 -36.4044
      16 -38.1276      17 -35.9292      18 -35.5583      19 -40.0935      20 -36.4750
      21 -36.4058      22 -37.9393      23 -35.9218      24 -36.0771      25 -36.0242
      26 -36.4054      27 -38.0911      28 -40.4396      29 -38.4006      30 -35.5428
      31 -38.2743      32 -37.9189      33 -39.8515      34 -38.1013      35 -38.1064
      36 -34.9498      37 -36.5199      38 -38.1591      39 -36.1901      40 -40.3805
      41 -36.4637      42 -36.1419      43 -36.2259      44 -35.4260      45 -39.9056
      46 -36.2977      47 -36.2460      48 -37.7219      49 -36.3330      50 -36.4954
      51 -35.8342      52 -36.2741      53 -37.9593      54 -52.5412      55 -52.7024
      56 -52.8901      57 -52.7542      58 -52.6226      59 -52.7163      60 -52.8418
      61 -52.8601      62 -52.6071      63 -52.7118      64 -17.9245      65 -18.1595
      66 -17.9883      67 -18.1778      68 -17.8557      69 -18.2644      70 -18.2392
      71 -17.9180      72 -17.7551      73 -17.5807      74 -17.9889      75 -18.1451
      76 -18.1691      77 -17.7583      78 -17.8902      79 -18.3905      80 -17.8199
      81 -17.8004      82-111.5869      83-111.7457      84-111.5952      85-111.5440
      86-111.2216      87-111.7251      88-111.6453      89-111.4424      90-111.3235
```

The point-charge model gives +0.168 eV for the images. Beyond 4.64 Å the 69 far atoms' potentials differ from the model's by −0.157 V, with a scatter of 0.154 V. So E_corr = 0.168 − (+1)(−0.157) = +0.325 eV.

E_defect − E_perfect = −740.2355 − (−718.9860) = −21.250 eV.

With the second sampling of k the same atoms gave this.

```
   1 F= -.74028348E+03 E0= -.74028348E+03  d E =-.299009E-14
```

There the difference is −740.2835 − (−718.9841) = −21.299 eV. The error bar is √(0.050² + 0.154² + 0.002²), which is rounded to 0.16 eV.

Against the pure elements, with E_F = 0, E_f = −21.250 + (0.325) − (−24.336) + (−3.399) + (+1)(−0.553) = −0.54 ± 0.16 eV. It becomes −0.54 − (−0.21) + (0.06) = −0.27 eV when fixed by the rival phases.

##### Charge 0

VASP printed this energy after each step of the relaxation, in eV, and then these last iterations.

```
   1 F= -.73807300E+03 E0= -.73807300E+03  d E =-.777681E-10  mag=     1.0001
   1 F= -.73830433E+03 E0= -.73830433E+03  d E =-.738304E+03  mag=     1.0000
   2 F= -.73859367E+03 E0= -.73859367E+03  d E =-.738594E+03  mag=     1.0000
   3 F= -.73867398E+03 E0= -.73867398E+03  d E =-.738674E+03  mag=     1.0000
   4 F= -.73888698E+03 E0= -.73888698E+03  d E =-.738887E+03  mag=     1.0000
   5 F= -.73888425E+03 E0= -.73888425E+03  d E =-.738884E+03  mag=     1.0000
   6 F= -.73899983E+03 E0= -.73899983E+03  d E =-.739000E+03  mag=     1.0000
   7 F= -.73898364E+03 E0= -.73898364E+03  d E =-.738984E+03  mag=     1.0000
   8 F= -.73904458E+03 E0= -.73904458E+03  d E =-.739045E+03  mag=     1.0000
   9 F= -.73904012E+03 E0= -.73904012E+03  d E =-.739040E+03  mag=     1.0000
  10 F= -.73907063E+03 E0= -.73907063E+03  d E =-.739071E+03  mag=     1.0000
  11 F= -.73906277E+03 E0= -.73906277E+03  d E =-.739063E+03  mag=     1.0000
  12 F= -.73908325E+03 E0= -.73908325E+03  d E =-.739083E+03  mag=     1.0000
  13 F= -.73907807E+03 E0= -.73907807E+03  d E =-.739078E+03  mag=     1.0000
  14 F= -.73909248E+03 E0= -.73909248E+03  d E =-.739092E+03  mag=     1.0000
  15 F= -.73909190E+03 E0= -.73909190E+03  d E =-.739092E+03  mag=     1.0000
  16 F= -.73910014E+03 E0= -.73910014E+03  d E =-.739100E+03  mag=     1.0000
  17 F= -.73910193E+03 E0= -.73910193E+03  d E =-.739102E+03  mag=     1.0000
  18 F= -.73910957E+03 E0= -.73910957E+03  d E =-.739110E+03  mag=     1.0000
  19 F= -.73910847E+03 E0= -.73910847E+03  d E =-.739108E+03  mag=     1.0000
  20 F= -.73911989E+03 E0= -.73911989E+03  d E =-.739120E+03  mag=     1.0000
  21 F= -.73911866E+03 E0= -.73911866E+03  d E =-.739119E+03  mag=     1.0000
  22 F= -.73912743E+03 E0= -.73912743E+03  d E =-.739127E+03  mag=     1.0000
  23 F= -.73912695E+03 E0= -.73912695E+03  d E =-.739127E+03  mag=     1.0000
  24 F= -.73913278E+03 E0= -.73913278E+03  d E =-.739133E+03  mag=     1.0000
  25 F= -.73913228E+03 E0= -.73913228E+03  d E =-.739132E+03  mag=     1.0000
  26 F= -.73913629E+03 E0= -.73913629E+03  d E =-.739136E+03  mag=     1.0000
  27 F= -.73913551E+03 E0= -.73913551E+03  d E =-.739136E+03  mag=     1.0000
  28 F= -.73913818E+03 E0= -.73913818E+03  d E =-.739138E+03  mag=     1.0000
   1 F= -.73913815E+03 E0= -.73913815E+03  d E =-.900555E-59  mag=     1.0000

       N       E                     dE             d eps       ncg     rms          rms(c)
...
DAV:   2    -0.739183356684E+03    0.17176E+00   -0.61361E-01  1020   0.227E+00    0.181E+00
DAV:   3    -0.739138391479E+03    0.44965E-01   -0.37056E-01   990   0.172E+00    0.618E-01
DAV:   4    -0.739139241912E+03   -0.85043E-03   -0.64744E-02  1020   0.736E-01    0.361E-01
DAV:   5    -0.739138196123E+03    0.10458E-02   -0.54654E-03  1020   0.268E-01    0.100E-01
DAV:   6    -0.739138268189E+03   -0.72066E-04   -0.19526E-03  1065   0.119E-01    0.660E-02
DAV:   7    -0.739138152559E+03    0.11563E-03   -0.31722E-04   705   0.562E-02
   1 F= -.73913815E+03 E0= -.73913815E+03  d E =-.900555E-59  mag=     1.0000

  free  energy   TOTEN  =      -739.13815256 eV
  energy  without entropy=     -739.13815256  energy(sigma->0) =     -739.13815256
```

It started from PET-MAD's structure, slightly shaken. In 30 steps F fell by 1.07 eV, E0 ended at −739.1381 eV, and the largest force ended at 0.038 eV/Å. The cell's moment is 1.00 μB. The relaxation and the second sampling of k took 13 min of wall time on 60 CPU cores.

Its atoms are H 1 to 53, Ca 54 to 63, Rb 64 to 81 and Sn 82 to 90. These are the relaxed atoms nearest to the defect, and any others that moved far or hold much spin, with the moments that VASP found in their spheres.

| Atom | From the defect (Å) | Offset x, y, z (Å) | Moved (Å) | Moment (μB) |
|---|---|---|---|---|
| Sn86 (the defect's) | 0.00 | 0.00 0.00 0.00 | 1.89 | 0.10 |
| H35 | 1.85 | 0.86 −0.93 −1.35 | 2.85 | 0.00 |
| H9 | 1.86 | 1.64 0.28 0.83 | 1.10 | 0.00 |
| H42 | 2.79 | −1.95 −0.69 −1.87 | 0.24 | 0.00 |
| Ca61 | 3.22 | −0.44 0.43 −3.16 | 0.28 | 0.01 |
| Rb74 | 3.24 | −0.74 1.98 2.45 | 1.40 | 0.00 |
| Rb75 | 3.57 | 2.44 −2.55 0.58 | 0.61 | 0.00 |
| Sn87 | 3.57 | −0.56 −1.91 2.97 | 0.17 | 0.17 |
| Rb68 | 3.62 | 2.81 1.93 −1.22 | 0.45 | 0.03 |
| Rb76 | 3.63 | −0.88 −3.29 −1.26 | 0.39 | 0.01 |
| Rb66 | 3.85 | −3.38 −1.69 0.73 | 0.32 | 0.01 |
| H41 | 3.90 | 1.81 0.46 −3.43 | 0.50 | 0.00 |
| H29 | 3.91 | 1.23 −1.91 3.19 | 0.19 | 0.00 |
| Rb77 | 3.96 | −3.41 1.73 −1.03 | 0.20 | 0.00 |
| H36 | 4.03 | −3.55 0.90 1.67 | 0.34 | 0.00 |
| Ca60 | 4.23 | 2.27 −1.71 −3.13 | 0.31 | 0.00 |
| H43 | 4.26 | −1.64 2.43 −3.10 | 1.61 | 0.00 |
| H16 | 4.34 | 3.86 −1.18 −1.60 | 0.49 | 0.00 |
| H49 | 4.70 | 1.76 −3.76 −2.21 | 0.69 | 0.00 |
| H39 | 5.04 | −2.16 0.09 −4.55 | 0.44 | 0.00 |
| H46 | 5.21 | 0.06 1.79 −4.89 | 1.11 | 0.00 |
| Ca62 | 5.69 | −0.19 3.93 −4.11 | 0.41 | 0.00 |
| Ca58 | 5.92 | 2.39 1.89 −5.08 | 0.46 | 0.00 |
| H52 | 6.02 | −2.52 −2.81 −4.70 | 0.43 | 0.00 |

These pairs are much closer than any of their kind in the perfect crystal: Sn–Ca at 3.22 Å.

VASP's levels round the last filled one were these, in eV.

```
 spin component 1
 k-point     1 :       0.2300    0.3530    0.4170
  band No.  band energies     occupation
    198      -0.8585      1.00000
    199      -0.7603      1.00000
    200      -0.6296      1.00000
    201      -0.4570      1.00000
    202      -0.3331      1.00000
    203       1.2527      1.00000
    204       1.9105      0.00000
    205       2.0159      0.00000
    206       2.0983      0.00000
    207       2.1852      0.00000
    208       2.2305      0.00000
    209       2.3618      0.00000
 spin component 2
 k-point     1 :       0.2300    0.3530    0.4170
  band No.  band energies     occupation
    197      -1.2614      1.00000
    198      -0.8191      1.00000
    199      -0.7503      1.00000
    200      -0.5707      1.00000
    201      -0.4517      1.00000
    202      -0.0831      1.00000
    203       1.7971      0.00000
    204       1.9390      0.00000
    205       2.0385      0.00000
    206       2.1208      0.00000
    207       2.2073      0.00000
    208       2.2596      0.00000
```

The mean potential at the atoms differs from the perfect cell's so that −0.147 eV is added to each, and the perfect cell's highest filled level, −0.388 eV, is taken away. The shares are from VASP's projections on the atoms.

| Spin | Band | Level (eV) | Filling | Atoms spanned | Largest shares |
|---|---|---|---|---|---|
| up | 203 | 1.49 | 1.00 | 5.6 | Sn87 32%, Sn86 25%, Sn89 6% |
| up | 204 | 2.15 | 0.00 | 24.8 | Rb70 7%, Sn84 7%, Sn83 7% |
| down | 202 | 0.16 | 1.00 | 4.2 | Sn86 41%, Sn87 25%, Rb75 5% |
| down | 203 | 2.04 | 0.00 | 9.8 | Sn87 24%, Sn86 16%, Sn89 6% |

E_defect − E_perfect = −739.1381 − (−718.9860) = −20.152 eV.

With the second sampling of k the same atoms gave this.

```
   1 F= -.73915283E+03 E0= -.73915283E+03  d E =-.134248E-11  mag=     1.0000
```

There the difference is −739.1528 − (−718.9841) = −20.169 eV. The error bar is √(0.017² + 0.002²), which is rounded to 0.02 eV.

Against the pure elements, with E_F = 0, E_f = −20.152 − (−24.336) + (−3.399) = 0.78 ± 0.02 eV. It becomes 0.78 − (−0.21) + (0.06) = 1.05 eV when fixed by the rival phases.

##### Charge −1

VASP printed this energy after each step of the relaxation, in eV, and then these last iterations.

```
   1 F= -.72915114E+03 E0= -.72914737E+03  d E =-.753357E-02
   1 F= -.73185129E+03 E0= -.73185129E+03  d E =-.731851E+03
   2 F= -.73329614E+03 E0= -.73329614E+03  d E =-.733296E+03
   3 F= -.73424380E+03 E0= -.73424380E+03  d E =-.734244E+03
   4 F= -.73455242E+03 E0= -.73455242E+03  d E =-.734552E+03
   5 F= -.73476734E+03 E0= -.73476734E+03  d E =-.734767E+03
   6 F= -.73491001E+03 E0= -.73491001E+03  d E =-.734910E+03
   7 F= -.73513102E+03 E0= -.73513102E+03  d E =-.735131E+03
   8 F= -.73544464E+03 E0= -.73544464E+03  d E =-.735445E+03
   9 F= -.73567806E+03 E0= -.73567806E+03  d E =-.735678E+03
  10 F= -.73591712E+03 E0= -.73591712E+03  d E =-.735917E+03
  11 F= -.73620473E+03 E0= -.73620473E+03  d E =-.736205E+03
  12 F= -.73644107E+03 E0= -.73644107E+03  d E =-.736441E+03
  13 F= -.73664282E+03 E0= -.73664282E+03  d E =-.736643E+03
  14 F= -.73689960E+03 E0= -.73689960E+03  d E =-.736900E+03
  15 F= -.73700990E+03 E0= -.73700990E+03  d E =-.737010E+03
  16 F= -.73718034E+03 E0= -.73718034E+03  d E =-.737180E+03
  17 F= -.73720890E+03 E0= -.73720890E+03  d E =-.737209E+03
  18 F= -.73734580E+03 E0= -.73734580E+03  d E =-.737346E+03
  19 F= -.73737852E+03 E0= -.73737852E+03  d E =-.737379E+03
  20 F= -.73745351E+03 E0= -.73745351E+03  d E =-.737454E+03
  21 F= -.73745570E+03 E0= -.73745570E+03  d E =-.737456E+03
  22 F= -.73750768E+03 E0= -.73750768E+03  d E =-.737508E+03
  23 F= -.73750719E+03 E0= -.73750719E+03  d E =-.737507E+03
  24 F= -.73753878E+03 E0= -.73753878E+03  d E =-.737539E+03
  25 F= -.73754779E+03 E0= -.73754779E+03  d E =-.737548E+03
  26 F= -.73757372E+03 E0= -.73757372E+03  d E =-.737574E+03
  27 F= -.73757910E+03 E0= -.73757910E+03  d E =-.737579E+03
  28 F= -.73760031E+03 E0= -.73760031E+03  d E =-.737600E+03
  29 F= -.73759315E+03 E0= -.73759315E+03  d E =-.737593E+03
  30 F= -.73761574E+03 E0= -.73761574E+03  d E =-.737616E+03
  31 F= -.73761023E+03 E0= -.73761023E+03  d E =-.737610E+03
  32 F= -.73763839E+03 E0= -.73763839E+03  d E =-.737638E+03
  33 F= -.73763753E+03 E0= -.73763753E+03  d E =-.737638E+03
  34 F= -.73766221E+03 E0= -.73766221E+03  d E =-.737662E+03
  35 F= -.73766898E+03 E0= -.73766898E+03  d E =-.737669E+03
  36 F= -.73769252E+03 E0= -.73769252E+03  d E =-.737693E+03
  37 F= -.73770290E+03 E0= -.73770290E+03  d E =-.737703E+03
  38 F= -.73773225E+03 E0= -.73773225E+03  d E =-.737732E+03
  39 F= -.73775168E+03 E0= -.73775168E+03  d E =-.737752E+03
  40 F= -.73778617E+03 E0= -.73778617E+03  d E =-.737786E+03
  41 F= -.73783119E+03 E0= -.73783119E+03  d E =-.737831E+03
  42 F= -.73786340E+03 E0= -.73786340E+03  d E =-.737863E+03
  43 F= -.73787606E+03 E0= -.73787606E+03  d E =-.737876E+03
  44 F= -.73789388E+03 E0= -.73789388E+03  d E =-.737894E+03
  45 F= -.73786825E+03 E0= -.73786825E+03  d E =-.737868E+03
  46 F= -.73794741E+03 E0= -.73794741E+03  d E =-.737947E+03
  47 F= -.73795253E+03 E0= -.73795253E+03  d E =-.737953E+03
  48 F= -.73798621E+03 E0= -.73798621E+03  d E =-.737986E+03
  49 F= -.73798291E+03 E0= -.73798291E+03  d E =-.737983E+03
  50 F= -.73801279E+03 E0= -.73801279E+03  d E =-.738013E+03
  51 F= -.73801658E+03 E0= -.73801658E+03  d E =-.738017E+03
  52 F= -.73804126E+03 E0= -.73804126E+03  d E =-.738041E+03
  53 F= -.73804237E+03 E0= -.73804237E+03  d E =-.738042E+03
  54 F= -.73805490E+03 E0= -.73805490E+03  d E =-.738055E+03
  55 F= -.73804557E+03 E0= -.73804557E+03  d E =-.738046E+03
  56 F= -.73807431E+03 E0= -.73807431E+03  d E =-.738074E+03
  57 F= -.73805966E+03 E0= -.73805966E+03  d E =-.738060E+03
  58 F= -.73808574E+03 E0= -.73808574E+03  d E =-.738086E+03
  59 F= -.73806784E+03 E0= -.73806784E+03  d E =-.738068E+03
   1 F= -.73806784E+03 E0= -.73806784E+03  d E =-.191920E-29
   1 F= -.73808574E+03 E0= -.73808574E+03  d E =-.135179E-25

       N       E                     dE             d eps       ncg     rms          rms(c)
...
DAV:   3    -0.738051444489E+03    0.59037E+00   -0.52898E+00   464   0.595E+00    0.190E+00
DAV:   4    -0.738086186512E+03   -0.34742E-01   -0.82375E-01   456   0.236E+00    0.112E+00
DAV:   5    -0.738085855997E+03    0.33052E-03   -0.70075E-02   504   0.761E-01    0.271E-01
DAV:   6    -0.738085494658E+03    0.36134E-03   -0.24305E-02   512   0.419E-01    0.142E-01
DAV:   7    -0.738085735118E+03   -0.24046E-03   -0.27348E-03   544   0.123E-01    0.757E-02
DAV:   8    -0.738085737403E+03   -0.22854E-05   -0.48763E-04   344   0.733E-02
   1 F= -.73808574E+03 E0= -.73808574E+03  d E =-.135179E-25

  free  energy   TOTEN  =      -738.08573740 eV
  energy  without entropy=     -738.08573740  energy(sigma->0) =     -738.08573740
```

It started from the perfect crystal's positions, slightly shaken. In 62 steps F fell by 8.93 eV, E0 ended at −738.0857 eV, and the largest force ended at 0.171 eV/Å. Its electrons are even in number, and this run had no unpaired spins. The relaxation and the second sampling of k took 68 min of wall time on 16 CPU cores.

Its atoms are H 1 to 53, Ca 54 to 63, Rb 64 to 81 and Sn 82 to 90. These are the relaxed atoms nearest to the defect, and any others that moved far.

| Atom | From the defect (Å) | Offset x, y, z (Å) | Moved (Å) |
|---|---|---|---|
| Sn86 (the defect's) | 0.00 | 0.00 0.00 0.00 | 1.53 |
| H9 | 1.88 | 1.54 0.09 −1.08 | 3.15 |
| Ca60 | 3.17 | 0.44 −1.55 −2.73 | 0.19 |
| Rb68 | 3.32 | 1.29 2.93 −0.90 | 1.29 |
| H35 | 3.39 | −2.27 −1.67 1.89 | 0.38 |
| Ca61 | 3.43 | −2.14 0.64 −2.60 | 0.45 |
| Rb75 | 3.47 | 0.63 −3.24 1.06 | 1.35 |
| Rb74 | 3.48 | −2.48 1.28 2.07 | 0.49 |
| Rb76 | 3.72 | −2.54 −2.63 −0.65 | 0.52 |
| H37 | 3.92 | −1.90 −1.63 −3.02 | 0.47 |
| Rb65 | 3.92 | 3.52 0.99 1.42 | 0.53 |
| H42 | 4.00 | −3.80 −0.27 −1.21 | 0.42 |
| H16 | 4.03 | 2.53 −2.14 −2.30 | 1.90 |
| H41 | 4.08 | −0.40 0.08 −4.06 | 1.07 |
| H49 | 4.19 | −0.24 −3.71 −1.93 | 0.87 |
| Ca56 | 4.26 | 3.45 −0.01 −2.49 | 0.32 |
| H12 | 4.49 | 1.94 3.61 1.82 | 0.47 |
| H29 | 4.51 | −0.76 −2.21 3.86 | 0.41 |
| H8 | 4.51 | 3.79 −1.88 1.56 | 0.46 |
| Rb69 | 4.56 | 0.53 0.20 4.52 | 0.37 |
| H17 | 4.56 | 3.83 2.11 −1.32 | 0.37 |
| H20 | 4.56 | 2.42 1.72 −3.47 | 0.93 |
| Sn83 | 4.67 | 0.48 3.63 2.90 | 0.36 |
| H13 | 4.89 | 2.20 −0.83 −4.29 | 0.62 |

These pairs are much closer than any of their kind in the perfect crystal: Sn–Ca at 3.17 Å and Sn–Ca at 3.43 Å.

VASP's levels round the last filled one were these, in eV.

```
 k-point     1 :       0.2300    0.3530    0.4170
  band No.  band energies     occupation
    198      -0.9817      2.00000
    199      -0.8964      2.00000
    200      -0.7865      2.00000
    201      -0.5339      2.00000
    202       0.4623      2.00000
    203       0.8085      2.00000
    204       1.7785      0.00000
    205       1.9432      0.00000
    206       2.0614      0.00000
    207       2.1710      0.00000
    208       2.2293      0.00000
    209       2.3820      0.00000
```

The mean potential at the atoms differs from the perfect cell's so that −0.134 eV is added to each, and the perfect cell's highest filled level, −0.388 eV, is taken away. The shares are from VASP's projections on the atoms.

| Band | Level (eV) | Filling | Atoms spanned | Largest shares |
|---|---|---|---|---|
| 202 | 0.72 | 1.00 | 2.7 | Sn86 60%, Ca61 6%, Rb75 5% |
| 203 | 1.06 | 1.00 | 3.3 | Sn86 52%, Rb68 12%, Rb75 10% |
| 204 | 2.03 | 0.00 | 18.7 | Sn87 10%, Sn82 9%, Sn84 8% |

VASP's potentials at the atoms were these, in eV.

```
       1 -40.5464       2 -38.4665       3 -35.5964       4 -38.3182       5 -38.2656
       6 -40.2065       7 -38.4926       8 -38.2526       9 -37.6337      10 -36.2012
      11 -35.8787      12 -38.4567      13 -35.8170      14 -40.4941      15 -36.3136
      16 -35.9825      17 -35.6488      18 -35.5789      19 -40.1909      20 -36.1908
      21 -36.2941      22 -38.1323      23 -36.0060      24 -35.8922      25 -35.8965
      26 -36.1833      27 -38.3207      28 -40.6873      29 -38.5833      30 -35.5381
      31 -38.3970      32 -38.1650      33 -40.1701      34 -38.2828      35 -38.3020
      36 -35.2641      37 -36.0900      38 -38.4256      39 -36.2086      40 -40.6675
      41 -35.9979      42 -35.9711      43 -36.0765      44 -35.4798      45 -40.2449
      46 -36.1987      47 -36.0757      48 -37.9906      49 -35.8556      50 -36.2896
      51 -35.8430      52 -36.1972      53 -38.1411      54 -52.6112      55 -52.5826
      56 -52.4662      57 -52.5960      58 -52.4581      59 -52.4303      60 -52.1324
      61 -52.4456      62 -52.5455      63 -52.5475      64 -17.9649      65 -18.1757
      66 -18.2746      67 -18.0242      68 -17.4786      69 -18.3942      70 -18.6448
      71 -18.0579      72 -17.7747      73 -17.8375      74 -18.0378      75 -18.1288
      76 -17.8394      77 -17.7125      78 -18.1282      79 -18.7522      80 -17.6936
      81 -18.0129      82-111.8053      83-111.8434      84-111.8331      85-111.7779
      86-110.1758      87-111.7899      88-111.8761      89-111.7266      90-111.6899
```

The point-charge model gives +0.168 eV for the images. Beyond 4.64 Å the 67 far atoms' potentials differ from the model's by −0.226 V, with a scatter of 0.248 V. So E_corr = 0.168 − (−1)(−0.226) = −0.058 eV.

E_defect − E_perfect = −738.0857 − (−718.9860) = −19.100 eV.

With the second sampling of k the same atoms gave this.

```
   1 F= -.73813535E+03 E0= -.73813535E+03  d E =-.906227E-15
```

There the difference is −738.1354 − (−718.9841) = −19.151 eV. The error bar is √(0.051² + 0.248² + 0.030²), which is rounded to 0.26 eV.

Against the pure elements, with E_F = 0, E_f = −19.100 + (−0.058) − (−24.336) + (−3.399) + (−1)(−0.553) = 2.33 ± 0.26 eV. It becomes 2.33 − (−0.21) + (0.06) = 2.60 eV when fixed by the rival phases.

##### Its transition levels

Its lowest states cross where E_F = (−0.54 − (−0.68))/1 = 0.14 eV, from +2 to +1, E_F = (0.78 − (−0.54))/1 = 1.33 eV, from +1 to 0 and E_F = (2.33 − (0.78))/1 = 1.55 eV, from 0 to −1. This leaves out charge +3, for which no run reached a usable energy, and which could add a level or replace one.

#### The H vacancy, on site H9

##### Charge +1

VASP printed this energy after each step of the relaxation, in eV, and then these last iterations.

```
   1 F= -.71589830E+03 E0= -.71589830E+03  d E =-.320122E-42
   1 F= -.71601528E+03 E0= -.71601528E+03  d E =-.716015E+03
   2 F= -.71607962E+03 E0= -.71607962E+03  d E =-.716080E+03
   3 F= -.71622996E+03 E0= -.71622996E+03  d E =-.716230E+03
   4 F= -.71620524E+03 E0= -.71620524E+03  d E =-.716205E+03
   5 F= -.71632042E+03 E0= -.71632042E+03  d E =-.716320E+03
   6 F= -.71628738E+03 E0= -.71628738E+03  d E =-.716287E+03
   7 F= -.71634033E+03 E0= -.71634033E+03  d E =-.716340E+03
   8 F= -.71633846E+03 E0= -.71633846E+03  d E =-.716338E+03
   9 F= -.71634872E+03 E0= -.71634872E+03  d E =-.716349E+03
  10 F= -.71634783E+03 E0= -.71634783E+03  d E =-.716348E+03
  11 F= -.71635523E+03 E0= -.71635523E+03  d E =-.716355E+03
  12 F= -.71635191E+03 E0= -.71635191E+03  d E =-.716352E+03
  13 F= -.71636054E+03 E0= -.71636054E+03  d E =-.716361E+03
  14 F= -.71635521E+03 E0= -.71635521E+03  d E =-.716355E+03
  15 F= -.71636353E+03 E0= -.71636353E+03  d E =-.716364E+03
  16 F= -.71636039E+03 E0= -.71636039E+03  d E =-.716360E+03
  17 F= -.71636512E+03 E0= -.71636512E+03  d E =-.716365E+03
   1 F= -.71636444E+03 E0= -.71636444E+03  d E =-.113777E-41

       N       E                     dE             d eps       ncg     rms          rms(c)
...
DAV:   2    -0.716405167251E+03    0.16949E+00   -0.55654E-01   464   0.230E+00    0.120E+00
DAV:   3    -0.716362092082E+03    0.43075E-01   -0.30640E-01   496   0.178E+00    0.449E-01
DAV:   4    -0.716365012827E+03   -0.29207E-02   -0.51835E-02   448   0.621E-01    0.265E-01
DAV:   5    -0.716364447911E+03    0.56492E-03   -0.44027E-03   464   0.254E-01    0.672E-02
DAV:   6    -0.716364434602E+03    0.13309E-04   -0.19039E-03   408   0.126E-01    0.378E-02
DAV:   7    -0.716364442126E+03   -0.75237E-05   -0.13203E-04   248   0.384E-02
   1 F= -.71636444E+03 E0= -.71636444E+03  d E =-.113777E-41

  free  energy   TOTEN  =      -716.36444213 eV
  energy  without entropy=     -716.36444213  energy(sigma->0) =     -716.36444213
```

At this charge every ion could keep its nominal one. It started from the perfect crystal's positions, slightly shaken. In 19 steps F fell by 0.47 eV, E0 ended at −716.3644 eV, and the largest force ended at 0.054 eV/Å. Its electrons are even in number, and this run had no unpaired spins. The relaxation and the second sampling of k took 22 min of wall time on 16 CPU cores.

Its atoms are H 1 to 53, Ca 54 to 63, Rb 64 to 81 and Sn 82 to 89. These are the relaxed atoms nearest to the defect, and any others that moved far.

| Atom | From the defect (Å) | Offset x, y, z (Å) | Moved (Å) |
|---|---|---|---|
| Rb77 | 2.84 | −0.05 1.19 −2.58 | 0.09 |
| Sn87 | 3.06 | 0.08 2.95 0.80 | 0.34 |
| Rb66 | 3.12 | −0.09 −3.00 −0.84 | 0.37 |
| Rb78 | 3.14 | −0.02 −0.25 3.13 | 0.33 |
| Rb65 | 3.26 | −3.18 0.62 −0.31 | 0.22 |
| Rb74 | 3.30 | 3.21 0.70 −0.33 | 0.29 |
| H38 | 3.40 | 1.29 3.10 −0.55 | 0.25 |
| H31 | 3.44 | −1.24 3.18 −0.42 | 0.26 |
| H11 | 3.45 | −1.51 −1.33 −2.80 | 0.12 |
| H2 | 3.57 | −1.43 −2.71 1.83 | 0.11 |
| H42 | 3.57 | 1.38 −1.38 −2.99 | 0.09 |
| H35 | 3.71 | 2.98 −2.18 −0.34 | 0.13 |
| H8 | 3.72 | −2.86 −2.36 −0.24 | 0.17 |
| Sn86 | 3.91 | 2.60 −2.55 1.41 | 0.20 |

VASP's levels round the last filled one were these, in eV.

```
 k-point     1 :       0.2300    0.3530    0.4170
  band No.  band energies     occupation
    190      -1.5726      2.00000
    191      -1.4436      2.00000
    192      -1.0811      2.00000
    193      -0.8098      2.00000
    194      -0.7490      2.00000
    195      -0.6106      2.00000
    196       1.5932      0.00000
    197       1.8662      0.00000
    198       1.9181      0.00000
    199       2.0112      0.00000
    200       2.1120      0.00000
    201       2.1837      0.00000
```

The mean potential at the atoms differs from the perfect cell's so that −0.041 eV is added to each, and the perfect cell's highest filled level, −0.388 eV, is taken away. The shares are from VASP's projections on the atoms.

| Band | Level (eV) | Filling | Atoms spanned | Largest shares |
|---|---|---|---|---|
| 195 | −0.26 | 1.00 | 7 | Sn83 25%, Sn86 23%, H9 9% |
| 196 | 1.94 | 0.00 | 12.4 | Sn82 17%, Sn87 13%, Rb65 11% |

VASP's potentials at the atoms were these, in eV.

```
       1 -40.4783       2 -38.6303       3 -35.7850       4 -38.4365       5 -38.1859
       6 -39.9646       7 -38.2925       8 -38.3786       9 -35.2613      10 -36.7749
      11 -35.9654      12 -38.3638      13 -36.1230      14 -40.4561      15 -36.6239
      16 -36.1981      17 -36.0047      18 -35.6960      19 -40.0117      20 -36.5226
      21 -36.4406      22 -37.9356      23 -36.0209      24 -36.2382      25 -36.1265
      26 -36.5288      27 -38.1756      28 -40.4401      29 -38.5024      30 -35.8136
      31 -38.5189      32 -38.1403      33 -40.0089      34 -38.3259      35 -38.2124
      36 -36.7067      37 -35.8611      38 -38.5444      39 -36.1083      40 -40.4267
      41 -36.5798      42 -36.2274      43 -35.9796      44 -35.7345      45 -40.0577
      46 -36.4991      47 -36.4807      48 -37.9925      49 -35.9650      50 -36.2227
      51 -36.1126      52 -36.5262      53 -38.1841      54 -52.8952      55 -52.6244
      56 -52.5430      57 -52.9112      58 -52.8386      59 -52.9407      60 -52.5723
      61 -52.4908      62 -52.9108      63 -52.8442      64 -18.0060      65 -18.5333
      66 -18.3986      67 -18.1486      68 -18.0333      69 -18.1312      70 -18.4803
      71 -18.1113      72 -17.9845      73 -17.9751      74 -18.4009      75 -18.0142
      76 -18.1309      77 -18.3112      78 -18.5071      79 -18.5569      80 -18.1535
      81 -18.0516      82-112.0315      83-111.8685      84-111.6495      85-111.6131
      86-111.7826      87-112.0607      88-111.6539      89-111.5814
```

The point-charge model gives +0.168 eV for the images. Beyond 4.64 Å the 74 far atoms' potentials differ from the model's by −0.012 V, with a scatter of 0.049 V. So E_corr = 0.168 − (+1)(−0.012) = +0.180 eV.

E_defect − E_perfect = −716.3644 − (−718.9860) = 2.622 eV.

With the second sampling of k the same atoms gave this.

```
   1 F= -.71642622E+03 E0= -.71642622E+03  d E =-.175515E-50
```

There the difference is −716.4262 − (−718.9841) = 2.558 eV. The error bar is √(0.064² + 0.049² + 0.003²), which is rounded to 0.08 eV.

Against the pure elements, with E_F = 0, E_f = 2.622 + (0.180) + (−3.399) + (+1)(−0.553) = −1.15 ± 0.08 eV. It becomes −1.15 + (0.06) = −1.10 eV when fixed by the rival phases.

##### Charge 0, from the atoms of charge −1

VASP printed this energy after each step of the relaxation, in eV, and then these last iterations.

```
   1 F= -.71455875E+03 E0= -.71455875E+03  d E =-.158302E-26  mag=     1.0001
   1 F= -.71459319E+03 E0= -.71459319E+03  d E =-.714593E+03  mag=     1.0000
   2 F= -.71476960E+03 E0= -.71476960E+03  d E =-.714770E+03  mag=     1.0000
   3 F= -.71477750E+03 E0= -.71477750E+03  d E =-.714778E+03  mag=     1.0000
   4 F= -.71474962E+03 E0= -.71474962E+03  d E =-.714750E+03  mag=     1.0000
   5 F= -.71506196E+03 E0= -.71506196E+03  d E =-.715062E+03  mag=     1.0000
   6 F= -.71490978E+03 E0= -.71490978E+03  d E =-.714910E+03  mag=     1.0000
   7 F= -.71514368E+03 E0= -.71514368E+03  d E =-.715144E+03  mag=     1.0000
   8 F= -.71507199E+03 E0= -.71507199E+03  d E =-.715072E+03  mag=     1.0000
   9 F= -.71517819E+03 E0= -.71517819E+03  d E =-.715178E+03  mag=     1.0000
  10 F= -.71516430E+03 E0= -.71516430E+03  d E =-.715164E+03  mag=     1.0000
  11 F= -.71520351E+03 E0= -.71520351E+03  d E =-.715204E+03  mag=     1.0000
  12 F= -.71520055E+03 E0= -.71520055E+03  d E =-.715201E+03  mag=     1.0000
  13 F= -.71522249E+03 E0= -.71522249E+03  d E =-.715222E+03  mag=     1.0000
  14 F= -.71521117E+03 E0= -.71521117E+03  d E =-.715211E+03  mag=     1.0000
  15 F= -.71523409E+03 E0= -.71523409E+03  d E =-.715234E+03  mag=     1.0000
  16 F= -.71523011E+03 E0= -.71523011E+03  d E =-.715230E+03  mag=     1.0000
  17 F= -.71524281E+03 E0= -.71524281E+03  d E =-.715243E+03  mag=     1.0000
  18 F= -.71524068E+03 E0= -.71524068E+03  d E =-.715241E+03  mag=     1.0000
  19 F= -.71524826E+03 E0= -.71524826E+03  d E =-.715248E+03  mag=     1.0000
  20 F= -.71524605E+03 E0= -.71524605E+03  d E =-.715246E+03  mag=     1.0000
  21 F= -.71525204E+03 E0= -.71525204E+03  d E =-.715252E+03  mag=     1.0000
  22 F= -.71525126E+03 E0= -.71525126E+03  d E =-.715251E+03  mag=     1.0000
  23 F= -.71525359E+03 E0= -.71525359E+03  d E =-.715254E+03  mag=     1.0000
   1 F= -.71525287E+03 E0= -.71525287E+03  d E =-.192053E-41  mag=     1.0000

       N       E                     dE             d eps       ncg     rms          rms(c)
...
DAV:   2    -0.715299999842E+03    0.20959E+00   -0.70244E-01   944   0.247E+00    0.170E+00
DAV:   3    -0.715250537201E+03    0.49463E-01   -0.40373E-01   968   0.189E+00    0.625E-01
DAV:   4    -0.715253437968E+03   -0.29008E-02   -0.66876E-02   896   0.728E-01    0.341E-01
DAV:   5    -0.715252886179E+03    0.55179E-03   -0.60035E-03   936   0.263E-01    0.932E-02
DAV:   6    -0.715252912384E+03   -0.26206E-04   -0.18102E-03   872   0.120E-01    0.568E-02
DAV:   7    -0.715252873313E+03    0.39071E-04   -0.20917E-04   528   0.463E-02
   1 F= -.71525287E+03 E0= -.71525287E+03  d E =-.192053E-41  mag=     1.0000

  free  energy   TOTEN  =      -715.25287331 eV
  energy  without entropy=     -715.25287331  energy(sigma->0) =     -715.25287331
```

It has 1 electron more than the nominal charges would give. It started from an earlier relaxed structure of charge −1, whose atoms had ended in other places. In 25 steps F fell by 0.69 eV, E0 ended at −715.2529 eV, and the largest force ended at 0.054 eV/Å. The cell's moment is 1.00 μB. The relaxation and the second sampling of k took 59 min of wall time on 16 CPU cores.

Its atoms are H 1 to 53, Ca 54 to 63, Rb 64 to 81 and Sn 82 to 89. These are the relaxed atoms nearest to the defect, and any others that moved far or hold much spin, with the moments that VASP found in their spheres.

| Atom | From the defect (Å) | Offset x, y, z (Å) | Moved (Å) | Moment (μB) |
|---|---|---|---|---|
| Rb77 | 2.82 | 0.29 1.12 −2.57 | 0.38 | 0.04 |
| Sn87 | 2.94 | −0.10 2.82 0.82 | 0.45 | 0.06 |
| Rb78 | 2.98 | −0.24 −0.33 2.95 | 0.28 | 0.04 |
| Rb66 | 3.09 | −0.11 −2.99 −0.80 | 0.36 | 0.01 |
| Rb65 | 3.23 | −3.16 0.53 −0.44 | 0.32 | 0.05 |
| Rb74 | 3.28 | 3.16 0.81 0.26 | 0.53 | 0.03 |
| H11 | 3.40 | −1.53 −1.25 −2.76 | 0.19 | 0.00 |
| H38 | 3.40 | 1.27 3.14 −0.35 | 0.09 | 0.00 |
| H31 | 3.41 | −1.27 3.11 −0.55 | 0.39 | 0.00 |
| H2 | 3.70 | −1.41 −2.92 1.78 | 0.32 | 0.00 |
| H8 | 3.72 | −2.87 −2.35 −0.23 | 0.17 | 0.00 |
| H35 | 3.76 | 3.05 −2.17 −0.29 | 0.04 | 0.00 |
| H42 | 3.77 | 1.41 −1.80 −3.00 | 0.41 | 0.00 |
| Sn86 | 4.00 | 2.67 −2.61 1.43 | 0.11 | 0.00 |
| Sn82 | 4.43 | −3.18 −2.67 1.54 | 0.09 | 0.10 |
| H15 | 4.97 | −0.64 −0.18 −4.92 | 0.43 | 0.00 |
| H23 | 5.67 | −0.54 −4.41 −3.52 | 0.51 | 0.00 |
| Rb76 | 5.79 | 3.26 −4.01 −2.63 | 0.34 | 0.00 |
| H17 | 6.02 | −3.97 1.77 −4.17 | 1.29 | 0.00 |
| H46 | 6.02 | 1.94 0.81 −5.64 | 0.70 | 0.00 |
| H6 | 6.23 | −0.35 2.92 5.49 | 0.92 | 0.00 |
| H39 | 6.33 | 1.55 −1.93 −5.83 | 0.94 | 0.00 |
| H19 | 6.48 | −0.28 3.65 5.34 | 0.85 | 0.00 |
| Ca62 | 6.63 | 3.09 2.70 −5.21 | 0.38 | 0.00 |
| Ca63 | 6.64 | −0.10 1.26 −6.52 | 0.49 | 0.00 |

VASP's levels round the last filled one were these, in eV.

```
 spin component 1
 k-point     1 :       0.2300    0.3530    0.4170
  band No.  band energies     occupation
    191      -1.4679      1.00000
    192      -0.9199      1.00000
    193      -0.8385      1.00000
    194      -0.7863      1.00000
    195      -0.6032      1.00000
    196       1.2320      1.00000
    197       1.8022      0.00000
    198       1.8622      0.00000
    199       1.9783      0.00000
    200       2.0435      0.00000
    201       2.1108      0.00000
    202       2.1941      0.00000
 spin component 2
 k-point     1 :       0.2300    0.3530    0.4170
  band No.  band energies     occupation
    190      -1.5217      1.00000
    191      -1.4371      1.00000
    192      -0.9155      1.00000
    193      -0.7968      1.00000
    194      -0.6113      1.00000
    195      -0.5546      1.00000
    196       1.7597      0.00000
    197       1.8434      0.00000
    198       1.8915      0.00000
    199       1.9943      0.00000
    200       2.0976      0.00000
    201       2.1699      0.00000
```

The mean potential at the atoms differs from the perfect cell's so that −0.017 eV is added to each, and the perfect cell's highest filled level, −0.388 eV, is taken away. The shares are from VASP's projections on the atoms.

| Spin | Band | Level (eV) | Filling | Atoms spanned | Largest shares |
|---|---|---|---|---|---|
| up | 196 | 1.60 | 1.00 | 7.2 | Sn82 25%, Sn87 20%, Rb65 11% |
| up | 197 | 2.17 | 0.00 | 20.6 | Rb77 10%, Ca57 8%, Ca56 8% |
| down | 195 | −0.18 | 1.00 | 6 | Sn82 28%, Sn87 27%, Sn83 6% |
| down | 196 | 2.13 | 0.00 | 19.9 | Sn87 10%, Sn82 10%, Rb77 10% |

E_defect − E_perfect = −715.2529 − (−718.9860) = 3.733 eV.

With the second sampling of k the same atoms gave this.

```
   1 F= -.71520130E+03 E0= -.71520130E+03  d E =-.650176E-15  mag=     1.0000
```

There the difference is −715.2013 − (−718.9841) = 3.783 eV. The error bar is √(0.050² + 0.002²), which is rounded to 0.05 eV.

Against the pure elements, with E_F = 0, E_f = 3.733 + (−3.399) = 0.33 ± 0.05 eV. It becomes 0.33 + (0.06) = 0.39 eV when fixed by the rival phases.

##### Charge 0, another start

VASP printed this energy after each step of the relaxation, in eV, and then these last iterations.

```
   1 F= -.71478188E+03 E0= -.71478188E+03  d E =-.753770E-13  mag=     1.0021
   1 F= -.71471391E+03 E0= -.71471391E+03  d E =-.714714E+03  mag=     1.0000
   2 F= -.71486017E+03 E0= -.71486017E+03  d E =-.714860E+03  mag=     1.0000
   3 F= -.71486913E+03 E0= -.71486913E+03  d E =-.714869E+03  mag=     1.0000
   4 F= -.71489441E+03 E0= -.71489441E+03  d E =-.714894E+03  mag=     1.0000
   5 F= -.71489594E+03 E0= -.71489594E+03  d E =-.714896E+03  mag=     1.0000
   6 F= -.71491350E+03 E0= -.71491350E+03  d E =-.714914E+03  mag=     1.0000
   7 F= -.71490674E+03 E0= -.71490674E+03  d E =-.714907E+03  mag=     1.0000
   8 F= -.71492139E+03 E0= -.71492139E+03  d E =-.714921E+03  mag=     1.0000
   9 F= -.71491804E+03 E0= -.71491804E+03  d E =-.714918E+03  mag=     1.0000
  10 F= -.71492321E+03 E0= -.71492321E+03  d E =-.714923E+03  mag=     1.0000
  11 F= -.71492069E+03 E0= -.71492069E+03  d E =-.714921E+03  mag=     1.0000
  12 F= -.71492435E+03 E0= -.71492435E+03  d E =-.714924E+03  mag=     1.0000
  13 F= -.71492145E+03 E0= -.71492145E+03  d E =-.714921E+03  mag=     1.0000
  14 F= -.71492528E+03 E0= -.71492528E+03  d E =-.714925E+03  mag=     1.0000
   1 F= -.71492435E+03 E0= -.71492435E+03  d E =-.773480E-45  mag=     1.0000

       N       E                     dE             d eps       ncg     rms          rms(c)
...
DAV:   2    -0.714968675904E+03    0.18012E+00   -0.56944E-01   930   0.210E+00    0.127E+00
DAV:   3    -0.714923024733E+03    0.45651E-01   -0.31649E-01   960   0.160E+00    0.459E-01
DAV:   4    -0.714925295091E+03   -0.22704E-02   -0.50545E-02   900   0.577E-01    0.267E-01
DAV:   5    -0.714924363939E+03    0.93115E-03   -0.54342E-03   840   0.286E-01    0.707E-02
DAV:   6    -0.714924390012E+03   -0.26073E-04   -0.22592E-03   870   0.124E-01    0.511E-02
DAV:   7    -0.714924351995E+03    0.38017E-04   -0.21270E-04   570   0.481E-02
   1 F= -.71492435E+03 E0= -.71492435E+03  d E =-.773480E-45  mag=     1.0000

  free  energy   TOTEN  =      -714.92435200 eV
  energy  without entropy=     -714.92435200  energy(sigma->0) =     -714.92435200
```

It has 1 electron more than the nominal charges would give. It started from PET-MAD's structure, slightly shaken. In 16 steps F fell by 0.14 eV, E0 ended at −714.9244 eV, and the largest force ended at 0.059 eV/Å. The cell's moment is 1.00 μB. The relaxation and the second sampling of k took 8 min of wall time on 60 CPU cores.

Its atoms are H 1 to 53, Ca 54 to 63, Rb 64 to 81 and Sn 82 to 89. These are the relaxed atoms nearest to the defect, and any others that moved far or hold much spin, with the moments that VASP found in their spheres.

| Atom | From the defect (Å) | Offset x, y, z (Å) | Moved (Å) | Moment (μB) |
|---|---|---|---|---|
| Rb77 | 2.78 | −0.05 1.14 −2.54 | 0.04 | 0.05 |
| Rb66 | 2.93 | −0.08 −2.82 −0.80 | 0.16 | 0.03 |
| Rb78 | 2.98 | −0.11 −0.30 2.96 | 0.19 | 0.04 |
| Sn87 | 3.07 | 0.05 2.94 0.88 | 0.27 | 0.03 |
| Rb65 | 3.24 | −3.15 0.68 −0.29 | 0.16 | 0.05 |
| Rb74 | 3.24 | 3.15 0.74 −0.23 | 0.20 | 0.03 |
| H31 | 3.43 | −1.23 3.18 −0.39 | 0.21 | 0.00 |
| H38 | 3.45 | 1.31 3.16 −0.42 | 0.11 | 0.00 |
| H11 | 3.55 | −1.52 −1.38 −2.90 | 0.03 | 0.00 |
| H2 | 3.58 | −1.39 −2.79 1.76 | 0.17 | 0.00 |
| H8 | 3.65 | −2.86 −2.26 −0.27 | 0.05 | 0.00 |
| H42 | 3.66 | 1.40 −1.44 −3.06 | 0.03 | 0.00 |
| H35 | 3.80 | 3.09 −2.19 −0.29 | 0.03 | 0.00 |
| Sn86 | 4.01 | 2.72 −2.57 1.44 | 0.08 | 0.00 |

VASP's levels round the last filled one were these, in eV.

```
 spin component 1
 k-point     1 :       0.2300    0.3530    0.4170
  band No.  band energies     occupation
    191      -1.4098      1.00000
    192      -0.8516      1.00000
    193      -0.7895      1.00000
    194      -0.7509      1.00000
    195      -0.5673      1.00000
    196       1.3397      1.00000
    197       1.8184      0.00000
    198       1.8867      0.00000
    199       2.0067      0.00000
    200       2.0400      0.00000
    201       2.1105      0.00000
    202       2.1376      0.00000
 spin component 2
 k-point     1 :       0.2300    0.3530    0.4170
  band No.  band energies     occupation
    190      -1.4863      1.00000
    191      -1.3879      1.00000
    192      -0.8185      1.00000
    193      -0.7637      1.00000
    194      -0.6248      1.00000
    195      -0.5397      1.00000
    196       1.7867      0.00000
    197       1.8506      0.00000
    198       1.9575      0.00000
    199       2.0238      0.00000
    200       2.0935      0.00000
    201       2.1332      0.00000
```

The mean potential at the atoms differs from the perfect cell's so that −0.003 eV is added to each, and the perfect cell's highest filled level, −0.388 eV, is taken away. The shares are from VASP's projections on the atoms.

| Spin | Band | Level (eV) | Filling | Atoms spanned | Largest shares |
|---|---|---|---|---|---|
| up | 196 | 1.72 | 1.00 | 9.3 | Sn82 21%, Sn87 14%, Rb77 11% |
| up | 197 | 2.20 | 0.00 | 26.2 | Ca55 6%, Ca63 5%, Ca60 5% |
| down | 195 | −0.16 | 1.00 | 8.2 | Sn83 22%, Sn86 21%, H9 12% |
| down | 196 | 2.17 | 0.00 | 29.9 | Rb77 6%, Ca54 5%, Sn82 5% |

E_defect − E_perfect = −714.9244 − (−718.9860) = 4.062 eV.

With the second sampling of k the same atoms gave this.

```
   1 F= -.71484336E+03 E0= -.71484336E+03  d E =-.568059E-15  mag=     1.0000
```

There the difference is −714.8434 − (−718.9841) = 4.141 eV. The error bar is √(0.079² + 0.002²), which is rounded to 0.08 eV.

Against the pure elements, with E_F = 0, E_f = 4.062 + (−3.399) = 0.66 ± 0.08 eV. It becomes 0.66 + (0.06) = 0.72 eV when fixed by the rival phases. The first start shown for this charge has a formation energy lower by 0.329 eV, and that one counts.

##### Charge −1

VASP printed this energy after each step of the relaxation, in eV, and then these last iterations.

```
   1 F= -.71291715E+03 E0= -.71291715E+03  d E =-.711071E-06
   1 F= -.71287772E+03 E0= -.71287772E+03  d E =-.712878E+03
   2 F= -.71303832E+03 E0= -.71303832E+03  d E =-.713038E+03
   3 F= -.71304998E+03 E0= -.71304998E+03  d E =-.713050E+03
   4 F= -.71311697E+03 E0= -.71311697E+03  d E =-.713117E+03
   5 F= -.71312927E+03 E0= -.71312927E+03  d E =-.713129E+03
   6 F= -.71314272E+03 E0= -.71314272E+03  d E =-.713143E+03
   7 F= -.71315225E+03 E0= -.71315225E+03  d E =-.713152E+03
   8 F= -.71315905E+03 E0= -.71315905E+03  d E =-.713159E+03
   9 F= -.71316498E+03 E0= -.71316498E+03  d E =-.713165E+03
  10 F= -.71316874E+03 E0= -.71316874E+03  d E =-.713169E+03
  11 F= -.71317373E+03 E0= -.71317373E+03  d E =-.713174E+03
  12 F= -.71317796E+03 E0= -.71317796E+03  d E =-.713178E+03
  13 F= -.71318121E+03 E0= -.71318121E+03  d E =-.713181E+03
  14 F= -.71318787E+03 E0= -.71318787E+03  d E =-.713188E+03
  15 F= -.71319674E+03 E0= -.71319674E+03  d E =-.713197E+03
  16 F= -.71322359E+03 E0= -.71322359E+03  d E =-.713224E+03
  17 F= -.71323940E+03 E0= -.71323940E+03  d E =-.713239E+03
  18 F= -.71330149E+03 E0= -.71330149E+03  d E =-.713301E+03
  19 F= -.71333162E+03 E0= -.71333162E+03  d E =-.713332E+03
  20 F= -.71338408E+03 E0= -.71338408E+03  d E =-.713384E+03
  21 F= -.71341375E+03 E0= -.71341375E+03  d E =-.713414E+03
  22 F= -.71348007E+03 E0= -.71348007E+03  d E =-.713480E+03
  23 F= -.71350294E+03 E0= -.71350294E+03  d E =-.713503E+03
  24 F= -.71354775E+03 E0= -.71354775E+03  d E =-.713548E+03
  25 F= -.71355933E+03 E0= -.71355933E+03  d E =-.713559E+03
  26 F= -.71359216E+03 E0= -.71359216E+03  d E =-.713592E+03
  27 F= -.71359148E+03 E0= -.71359148E+03  d E =-.713591E+03
  28 F= -.71358436E+03 E0= -.71358436E+03  d E =-.713584E+03
  29 F= -.71349947E+03 E0= -.71349947E+03  d E =-.713499E+03
  30 F= -.71370149E+03 E0= -.71370149E+03  d E =-.713701E+03
  31 F= -.71370477E+03 E0= -.71370477E+03  d E =-.713705E+03
  32 F= -.71374618E+03 E0= -.71374618E+03  d E =-.713746E+03
  33 F= -.71374604E+03 E0= -.71374604E+03  d E =-.713746E+03
  34 F= -.71377736E+03 E0= -.71377736E+03  d E =-.713777E+03
  35 F= -.71377185E+03 E0= -.71377185E+03  d E =-.713772E+03
  36 F= -.71380462E+03 E0= -.71380462E+03  d E =-.713805E+03
  37 F= -.71380095E+03 E0= -.71380095E+03  d E =-.713801E+03
  38 F= -.71381794E+03 E0= -.71381794E+03  d E =-.713818E+03
  39 F= -.71381004E+03 E0= -.71381004E+03  d E =-.713810E+03
  40 F= -.71382497E+03 E0= -.71382497E+03  d E =-.713825E+03
  41 F= -.71381962E+03 E0= -.71381962E+03  d E =-.713820E+03
  42 F= -.71382867E+03 E0= -.71382867E+03  d E =-.713829E+03
  43 F= -.71382533E+03 E0= -.71382533E+03  d E =-.713825E+03
  44 F= -.71383172E+03 E0= -.71383172E+03  d E =-.713832E+03
  45 F= -.71383135E+03 E0= -.71383135E+03  d E =-.713831E+03
  46 F= -.71383493E+03 E0= -.71383493E+03  d E =-.713835E+03
  47 F= -.71383574E+03 E0= -.71383574E+03  d E =-.713836E+03
  48 F= -.71383824E+03 E0= -.71383824E+03  d E =-.713838E+03
  49 F= -.71383873E+03 E0= -.71383873E+03  d E =-.713839E+03
  50 F= -.71384110E+03 E0= -.71384110E+03  d E =-.713841E+03
  51 F= -.71384131E+03 E0= -.71384131E+03  d E =-.713841E+03
  52 F= -.71384219E+03 E0= -.71384219E+03  d E =-.713842E+03
  53 F= -.71384319E+03 E0= -.71384319E+03  d E =-.713843E+03
   1 F= -.71384357E+03 E0= -.71384357E+03  d E =-.146710E-36

       N       E                     dE             d eps       ncg     rms          rms(c)
DAV:   1    -0.714045882000E+03   -0.71405E+03   -0.61514E+00   448   0.622E+00    0.235E+00
DAV:   2    -0.713881411521E+03    0.16447E+00   -0.51976E-01   456   0.212E+00    0.137E+00
DAV:   3    -0.713841506933E+03    0.39905E-01   -0.32980E-01   488   0.168E+00    0.499E-01
DAV:   4    -0.713843789763E+03   -0.22828E-02   -0.56272E-02   448   0.644E-01    0.286E-01
DAV:   5    -0.713843576938E+03    0.21283E-03   -0.50876E-03   432   0.248E-01    0.814E-02
DAV:   6    -0.713843574364E+03    0.25739E-05   -0.16100E-03   384   0.116E-01
   1 F= -.71384357E+03 E0= -.71384357E+03  d E =-.146710E-36

  free  energy   TOTEN  =      -713.84357436 eV
  energy  without entropy=     -713.84357436  energy(sigma->0) =     -713.84357436
```

It has 2 electrons more than the nominal charges would give. It started from the perfect crystal's positions, slightly shaken. In 55 steps F fell by 0.93 eV, E0 ended at −713.8436 eV, and the largest force ended at 0.042 eV/Å. Its electrons are even in number, and this run had no unpaired spins. The relaxation and the second sampling of k took 33 min of wall time on 16 CPU cores.

Its atoms are H 1 to 53, Ca 54 to 63, Rb 64 to 81 and Sn 82 to 89. These are the relaxed atoms nearest to the defect, and any others that moved far.

| Atom | From the defect (Å) | Offset x, y, z (Å) | Moved (Å) |
|---|---|---|---|
| Sn87 | 2.49 | 0.01 2.42 0.60 | 0.85 |
| Rb66 | 2.78 | −0.21 −2.69 −0.68 | 0.21 |
| Rb77 | 2.98 | 0.40 0.97 −2.79 | 0.57 |
| Rb78 | 3.13 | −0.20 −0.17 3.12 | 0.37 |
| Rb65 | 3.35 | −3.15 0.91 −0.69 | 0.53 |
| Rb74 | 3.35 | 3.18 1.00 0.29 | 0.65 |
| H2 | 3.43 | −1.45 −2.52 1.83 | 0.13 |
| H11 | 3.46 | −1.47 −1.28 −2.85 | 0.15 |
| H35 | 3.64 | 3.04 −1.98 −0.31 | 0.25 |
| H38 | 3.77 | 1.34 3.52 −0.03 | 0.48 |
| H31 | 3.77 | −1.33 3.53 0.10 | 0.43 |
| H8 | 3.82 | −3.05 −2.28 −0.17 | 0.23 |
| Sn86 | 3.84 | 2.63 −2.41 1.42 | 0.28 |
| H42 | 3.85 | 1.43 −1.85 −3.06 | 0.42 |
| Sn82 | 3.88 | −3.07 −1.76 1.58 | 0.90 |
| H43 | 4.71 | 3.05 1.19 −3.39 | 0.36 |
| Ca55 | 5.12 | −0.22 −2.44 −4.50 | 0.33 |
| H15 | 5.17 | −0.67 −0.34 −5.11 | 0.45 |
| H29 | 5.26 | 4.36 −2.26 1.88 | 0.41 |
| Ca61 | 5.39 | 2.92 −0.84 −4.45 | 0.34 |
| H16 | 5.50 | −4.43 −1.16 −3.04 | 0.32 |
| Rb70 | 5.64 | −0.62 −4.53 3.31 | 0.67 |
| H12 | 5.72 | −4.59 3.40 −0.19 | 0.32 |
| Rb76 | 5.75 | 3.26 −3.98 −2.57 | 0.31 |

VASP's levels round the last filled one were these, in eV.

```
 k-point     1 :       0.2300    0.3530    0.4170
  band No.  band energies     occupation
    191      -1.2989      2.00000
    192      -0.8523      2.00000
    193      -0.8020      2.00000
    194      -0.6051      2.00000
    195       0.2369      2.00000
    196       0.8940      2.00000
    197       1.7095      0.00000
    198       1.8453      0.00000
    199       1.9176      0.00000
    200       1.9819      0.00000
    201       2.0963      0.00000
    202       2.1875      0.00000
```

The mean potential at the atoms differs from the perfect cell's so that +0.024 eV is added to each, and the perfect cell's highest filled level, −0.388 eV, is taken away. The shares are from VASP's projections on the atoms.

| Band | Level (eV) | Filling | Atoms spanned | Largest shares |
|---|---|---|---|---|
| 195 | 0.65 | 1.00 | 3.8 | Sn87 47%, Sn82 14%, Rb77 9% |
| 196 | 1.31 | 1.00 | 4.1 | Sn82 45%, Sn87 16%, Rb65 9% |
| 197 | 2.12 | 0.00 | 20.3 | Ca56 10%, Rb77 9%, Ca57 9% |

VASP's potentials at the atoms were these, in eV.

```
       1 -40.8246       2 -37.8443       3 -36.0048       4 -38.4332       5 -38.1076
       6 -40.3247       7 -38.3031       8 -37.6043       9 -35.2557      10 -36.8314
      11 -36.1255      12 -38.4637      13 -36.6132      14 -40.8521      15 -36.7970
      16 -36.2768      17 -36.7153      18 -35.8852      19 -40.3868      20 -36.6543
      21 -36.6920      22 -37.8329      23 -36.2627      24 -36.8046      25 -36.3884
      26 -36.7476      27 -38.1584      28 -40.3289      29 -38.3713      30 -36.0406
      31 -37.8187      32 -38.3398      33 -40.1302      34 -38.2240      35 -38.0973
      36 -36.7914      37 -36.1864      38 -37.6665      39 -36.6231      40 -40.2810
      41 -36.8445      42 -36.4878      43 -36.1528      44 -36.0825      45 -40.1292
      46 -36.7044      47 -36.8122      48 -38.0525      49 -36.2617      50 -36.4749
      51 -36.4595      52 -36.7124      53 -38.2842      54 -53.1204      55 -52.8120
      56 -52.8788      57 -53.1801      58 -53.1823      59 -53.0654      60 -52.9040
      61 -52.8713      62 -53.1804      63 -52.9405      64 -18.2394      65 -18.0905
      66 -18.2854      67 -18.1248      68 -18.0800      69 -18.0587      70 -18.3980
      71 -18.3218      72 -18.2020      73 -18.4040      74 -18.3776      75 -18.0316
      76 -18.3498      77 -18.0649      78 -18.0116      79 -18.2077      80 -18.3079
      81 -18.1747      82-110.7235      83-111.8903      84-111.6467      85-111.6029
      86-111.7207      87-110.8816      88-111.7275      89-111.7393
```

The point-charge model gives +0.168 eV for the images. Beyond 4.64 Å the 74 far atoms' potentials differ from the model's by −0.001 V, with a scatter of 0.170 V. So E_corr = 0.168 − (−1)(−0.001) = +0.167 eV.

E_defect − E_perfect = −713.8436 − (−718.9860) = 5.142 eV.

With the second sampling of k the same atoms gave this.

```
   1 F= -.71378232E+03 E0= -.71378232E+03  d E =-.296240E-11
```

There the difference is −713.7823 − (−718.9841) = 5.202 eV. The error bar is √(0.059² + 0.170² + 0.002²), which is rounded to 0.18 eV.

Against the pure elements, with E_F = 0, E_f = 5.142 + (0.167) + (−3.399) + (−1)(−0.553) = 2.46 ± 0.18 eV. It becomes 2.46 + (0.06) = 2.52 eV when fixed by the rival phases.

Another start, from the atoms of charge 0, ended at nearly the same energy, in 43 min of wall time on 16 CPU cores.

```
1 F= -.71384228E+03 E0= -.71384228E+03  d E =-.473533E-35
```

##### Its transition levels

Its lowest states cross where E_F = (0.33 − (−1.15))/1 = 1.49 eV, from +1 to 0 and E_F = (2.46 − (0.33))/1 = 2.13 eV, from 0 to −1.

#### The H interstitial, from void 6

##### Charge +1, started with one Sn oxidised by two

VASP printed this energy after each step of the relaxation, in eV, and then these last iterations.

```
   1 F= -.72240034E+03 E0= -.72240034E+03  d E =-.122976E-29
   1 F= -.72260931E+03 E0= -.72260931E+03  d E =-.722609E+03
   2 F= -.72277432E+03 E0= -.72277432E+03  d E =-.722774E+03
   3 F= -.72284110E+03 E0= -.72284110E+03  d E =-.722841E+03
   4 F= -.72289130E+03 E0= -.72289130E+03  d E =-.722891E+03
   5 F= -.72293270E+03 E0= -.72293270E+03  d E =-.722933E+03
   6 F= -.72296385E+03 E0= -.72296385E+03  d E =-.722964E+03
   7 F= -.72296260E+03 E0= -.72296260E+03  d E =-.722963E+03
   8 F= -.72298290E+03 E0= -.72298290E+03  d E =-.722983E+03
   9 F= -.72297764E+03 E0= -.72297764E+03  d E =-.722978E+03
  10 F= -.72299516E+03 E0= -.72299516E+03  d E =-.722995E+03
  11 F= -.72299124E+03 E0= -.72299124E+03  d E =-.722991E+03
  12 F= -.72300608E+03 E0= -.72300608E+03  d E =-.723006E+03
  13 F= -.72299794E+03 E0= -.72299794E+03  d E =-.722998E+03
  14 F= -.72301672E+03 E0= -.72301672E+03  d E =-.723017E+03
  15 F= -.72301848E+03 E0= -.72301848E+03  d E =-.723018E+03
  16 F= -.72304159E+03 E0= -.72304159E+03  d E =-.723042E+03
  17 F= -.72308633E+03 E0= -.72308633E+03  d E =-.723086E+03
  18 F= -.72311018E+03 E0= -.72311018E+03  d E =-.723110E+03
  19 F= -.72314759E+03 E0= -.72314759E+03  d E =-.723148E+03
  20 F= -.72315552E+03 E0= -.72315552E+03  d E =-.723156E+03
  21 F= -.72318108E+03 E0= -.72318108E+03  d E =-.723181E+03
  22 F= -.72319265E+03 E0= -.72319265E+03  d E =-.723193E+03
  23 F= -.72323084E+03 E0= -.72323084E+03  d E =-.723231E+03
  24 F= -.72323601E+03 E0= -.72323601E+03  d E =-.723236E+03
  25 F= -.72325842E+03 E0= -.72325842E+03  d E =-.723258E+03
  26 F= -.72326570E+03 E0= -.72326570E+03  d E =-.723266E+03
  27 F= -.72327490E+03 E0= -.72327490E+03  d E =-.723275E+03
  28 F= -.72327668E+03 E0= -.72327668E+03  d E =-.723277E+03
  29 F= -.72328425E+03 E0= -.72328425E+03  d E =-.723284E+03
  30 F= -.72328065E+03 E0= -.72328065E+03  d E =-.723281E+03
  31 F= -.72328812E+03 E0= -.72328812E+03  d E =-.723288E+03
  32 F= -.72328285E+03 E0= -.72328285E+03  d E =-.723283E+03
  33 F= -.72329211E+03 E0= -.72329211E+03  d E =-.723292E+03
  34 F= -.72328833E+03 E0= -.72328833E+03  d E =-.723288E+03
  35 F= -.72329560E+03 E0= -.72329560E+03  d E =-.723296E+03
  36 F= -.72329572E+03 E0= -.72329572E+03  d E =-.723296E+03
  37 F= -.72330046E+03 E0= -.72330046E+03  d E =-.723300E+03
  38 F= -.72330278E+03 E0= -.72330278E+03  d E =-.723303E+03
  39 F= -.72331018E+03 E0= -.72331018E+03  d E =-.723310E+03
  40 F= -.72330873E+03 E0= -.72330873E+03  d E =-.723309E+03
  41 F= -.72331727E+03 E0= -.72331727E+03  d E =-.723317E+03
  42 F= -.72331797E+03 E0= -.72331797E+03  d E =-.723318E+03
  43 F= -.72332179E+03 E0= -.72332179E+03  d E =-.723322E+03
  44 F= -.72332256E+03 E0= -.72332256E+03  d E =-.723323E+03
  45 F= -.72332481E+03 E0= -.72332481E+03  d E =-.723325E+03
  46 F= -.72332490E+03 E0= -.72332490E+03  d E =-.723325E+03
  47 F= -.72332754E+03 E0= -.72332754E+03  d E =-.723328E+03
  48 F= -.72332772E+03 E0= -.72332772E+03  d E =-.723328E+03
  49 F= -.72332982E+03 E0= -.72332982E+03  d E =-.723330E+03
  50 F= -.72332981E+03 E0= -.72332981E+03  d E =-.723330E+03
  51 F= -.72333221E+03 E0= -.72333221E+03  d E =-.723332E+03
  52 F= -.72333238E+03 E0= -.72333238E+03  d E =-.723332E+03
  53 F= -.72333470E+03 E0= -.72333470E+03  d E =-.723335E+03
  54 F= -.72333537E+03 E0= -.72333537E+03  d E =-.723335E+03
   1 F= -.72333659E+03 E0= -.72333659E+03  d E =-.135175E-12
   1 F= -.72332544E+03 E0= -.72332544E+03  d E =-.969969E-15
   1 F= -.72333691E+03 E0= -.72333691E+03  d E =-.100497E-12

       N       E                     dE             d eps       ncg     rms          rms(c)
...
DAV:   3    -0.723416654466E+03    0.38230E+00   -0.63853E+00   464   0.749E+00    0.235E+00
DAV:   4    -0.723351795223E+03    0.64859E-01   -0.10660E+00   440   0.320E+00    0.128E+00
DAV:   5    -0.723334928227E+03    0.16867E-01   -0.10285E-01   488   0.129E+00    0.382E-01
DAV:   6    -0.723336852340E+03   -0.19241E-02   -0.30132E-02   456   0.447E-01    0.146E-01
DAV:   7    -0.723336935405E+03   -0.83065E-04   -0.21549E-03   520   0.138E-01    0.645E-02
DAV:   8    -0.723336914951E+03    0.20453E-04   -0.35552E-04   296   0.590E-02
   1 F= -.72333691E+03 E0= -.72333691E+03  d E =-.100497E-12

  free  energy   TOTEN  =      -723.33691495 eV
  energy  without entropy=     -723.33691495  energy(sigma->0) =     -723.33691495
```

It has 2 holes more than the nominal charges would give. It started from the atoms of charge 0, with that cation's neighbours drawn in. In 58 steps F fell by 0.94 eV, E0 ended at −723.3369 eV, and the largest force ended at 0.033 eV/Å. Its electrons are even in number, and this run had no unpaired spins. The relaxation and the second sampling of k took 47 min of wall time on 16 CPU cores.

Its atoms are H 1 to 55, Ca 56 to 65, Rb 66 to 83 and Sn 84 to 91. These are the relaxed atoms nearest to the defect, and any others that moved far.

| Atom | From the defect (Å) | Offset x, y, z (Å) | Moved (Å) |
|---|---|---|---|
| H55 (the defect's) | 0.00 | 0.00 0.00 0.00 |  |
| Sn88 | 1.81 | −0.36 −1.76 −0.22 | 0.12 |
| H35 | 2.54 | 0.03 −1.57 −2.00 | 0.27 |
| H29 | 2.57 | 1.35 −2.19 0.11 | 0.48 |
| Rb76 | 2.84 | −0.36 1.33 −2.49 | 0.56 |
| Rb71 | 2.88 | 2.57 0.48 1.20 | 0.37 |
| Rb80 | 3.22 | −2.93 0.74 1.13 | 0.27 |
| H36 | 3.58 | −3.04 0.74 −1.74 | 0.17 |
| Sn90 | 3.60 | −0.33 −1.12 3.40 | 0.16 |
| H9 | 3.66 | 2.82 1.71 −1.60 | 0.84 |
| H34 | 3.69 | 1.44 −1.35 3.11 | 0.13 |
| Sn91 | 3.69 | −0.19 1.80 3.22 | 0.35 |
| Rb77 | 4.39 | 2.80 −2.15 −2.61 | 0.39 |
| Sn85 | 4.39 | 2.53 3.44 −1.02 | 0.76 |
| H4 | 4.76 | 1.54 3.73 −2.52 | 0.66 |
| H2 | 4.94 | −4.72 −1.48 0.10 | 0.35 |
| H54 | 5.12 | 0.90 2.02 4.62 | 0.40 |
| Rb81 | 5.16 | 3.17 −3.51 2.08 | 0.49 |
| H7 | 5.54 | −4.38 −1.20 3.17 | 0.34 |
| H46 | 5.69 | −0.81 −4.15 3.81 | 0.52 |
| H5 | 5.74 | 4.17 2.10 3.33 | 0.70 |
| Rb70 | 5.84 | 3.16 1.97 −4.50 | 0.43 |
| H33 | 5.95 | 2.19 3.87 3.96 | 0.58 |
| Rb67 | 6.28 | −5.85 1.59 −1.66 | 0.47 |

VASP's levels round the last filled one were these, in eV.

```
 k-point     1 :       0.2300    0.3530    0.4170
  band No.  band energies     occupation
    191      -1.5792      2.00000
    192      -1.5234      2.00000
    193      -1.3226      2.00000
    194      -0.9118      2.00000
    195      -0.7142      2.00000
    196      -0.6019      2.00000
    197       1.6978      0.00000
    198       1.8716      0.00000
    199       1.9020      0.00000
    200       2.0397      0.00000
    201       2.0922      0.00000
    202       2.1715      0.00000
```

The mean potential at the atoms differs from the perfect cell's so that −0.015 eV is added to each, and the perfect cell's highest filled level, −0.388 eV, is taken away. The shares are from VASP's projections on the atoms.

| Band | Level (eV) | Filling | Atoms spanned | Largest shares |
|---|---|---|---|---|
| 196 | −0.23 | 1.00 | 6.5 | Sn89 26%, Sn84 24%, Sn91 10% |
| 197 | 2.07 | 0.00 | 13.6 | Sn85 20%, Sn88 12%, Rb76 6% |

VASP's potentials at the atoms were these, in eV.

```
       1 -40.3469       2 -38.4693       3 -35.7036       4 -38.6070       5 -38.2237
       6 -40.1473       7 -38.3579       8 -38.2742       9 -38.4967      10 -36.3974
      11 -35.9072      12 -38.6457      13 -36.2902      14 -40.3226      15 -36.5094
      16 -36.1479      17 -35.8592      18 -35.6945      19 -40.1708      20 -36.3430
      21 -36.4735      22 -38.1045      23 -35.9543      24 -36.0711      25 -36.0550
      26 -36.3330      27 -38.2496      28 -40.5971      29 -38.6466      30 -35.6736
      31 -38.4439      32 -38.1165      33 -40.0038      34 -38.3961      35 -38.4567
      36 -35.2716      37 -36.5610      38 -35.9429      39 -38.3951      40 -36.2901
      41 -40.5595      42 -36.4768      43 -36.0856      44 -36.3512      45 -35.5721
      46 -40.0591      47 -36.2941      48 -36.3474      49 -38.1708      50 -36.0404
      51 -36.4227      52 -35.9986      53 -36.3754      54 -38.1112      55 -38.4812
      56 -52.7280      57 -52.6176      58 -52.5439      59 -52.9495      60 -52.6102
      61 -52.8095      62 -52.5364      63 -52.6411      64 -52.8799      65 -52.8506
      66 -18.0393      67 -18.4516      68 -18.0922      69 -18.1560      70 -18.1246
      71 -18.4290      72 -18.4132      73 -18.0495      74 -17.9402      75 -17.8401
      76 -18.3591      77 -18.4516      78 -18.0777      79 -17.9017      80 -18.1897
      81 -18.6029      82 -18.0797      83 -17.9415      84-111.7909      85-112.3235
      86-111.7643      87-111.7018      88-112.2125      89-111.8786      90-111.7074
      91-111.5259
```

The point-charge model gives +0.168 eV for the images. Beyond 4.64 Å the 76 far atoms' potentials differ from the model's by −0.019 V, with a scatter of 0.132 V. So E_corr = 0.168 − (+1)(−0.019) = +0.188 eV.

E_defect − E_perfect = −723.3369 − (−718.9860) = −4.351 eV.

With the second sampling of k the same atoms gave this.

```
   1 F= -.72333031E+03 E0= -.72333031E+03  d E =-.270282E-31
```

There the difference is −723.3303 − (−718.9841) = −4.346 eV. The error bar is √(0.005² + 0.132² + 0.002²), which is rounded to 0.13 eV.

Against the pure elements, with E_F = 0, E_f = −4.351 + (0.188) − (−3.399) + (+1)(−0.553) = −1.32 ± 0.13 eV. It becomes −1.32 − (0.06) = −1.37 eV when fixed by the rival phases.

Another start, from the atoms of charge 0, ended at nearly the same energy, in 44 min of wall time on 16 CPU cores.

```
1 F= -.72333567E+03 E0= -.72333567E+03  d E =-.510090E-13
```

Another start ended at nearly the same energy, in 30 min of wall time on 60 CPU cores.

```
1 F= -.72333385E+03 E0= -.72333385E+03  d E =-.206118E-44  mag=     0.0000
```

##### Charge 0, from the atoms of charge +1

VASP printed this energy after each step of the relaxation, in eV, and then these last iterations.

```
   1 F= -.72159233E+03 E0= -.72159232E+03  d E =-.246295E-04  mag=     0.9996
   1 F= -.72137577E+03 E0= -.72137577E+03  d E =-.721376E+03  mag=     1.0002
   2 F= -.72171724E+03 E0= -.72171724E+03  d E =-.721717E+03  mag=     1.0000
   3 F= -.72164699E+03 E0= -.72164699E+03  d E =-.721647E+03  mag=     1.0000
   4 F= -.72177045E+03 E0= -.72177045E+03  d E =-.721770E+03  mag=     1.0000
   5 F= -.72177907E+03 E0= -.72177907E+03  d E =-.721779E+03  mag=     1.0000
   6 F= -.72180822E+03 E0= -.72180822E+03  d E =-.721808E+03  mag=     1.0000
   7 F= -.72179563E+03 E0= -.72179563E+03  d E =-.721796E+03  mag=     1.0000
   8 F= -.72182574E+03 E0= -.72182574E+03  d E =-.721826E+03  mag=     1.0000
   9 F= -.72180840E+03 E0= -.72180840E+03  d E =-.721808E+03  mag=     1.0000
  10 F= -.72183334E+03 E0= -.72183334E+03  d E =-.721833E+03  mag=     1.0000
  11 F= -.72181995E+03 E0= -.72181995E+03  d E =-.721820E+03  mag=     1.0000
  12 F= -.72183822E+03 E0= -.72183822E+03  d E =-.721838E+03  mag=     1.0000
  13 F= -.72183688E+03 E0= -.72183688E+03  d E =-.721837E+03  mag=     1.0000
  14 F= -.72184187E+03 E0= -.72184187E+03  d E =-.721842E+03  mag=     1.0000
  15 F= -.72183919E+03 E0= -.72183919E+03  d E =-.721839E+03  mag=     1.0000
  16 F= -.72184539E+03 E0= -.72184539E+03  d E =-.721845E+03  mag=     1.0000
  17 F= -.72184391E+03 E0= -.72184391E+03  d E =-.721844E+03  mag=     1.0000
  18 F= -.72184866E+03 E0= -.72184866E+03  d E =-.721849E+03  mag=     1.0000
  19 F= -.72184790E+03 E0= -.72184790E+03  d E =-.721848E+03  mag=     1.0000
  20 F= -.72185116E+03 E0= -.72185116E+03  d E =-.721851E+03  mag=     1.0000
  21 F= -.72185115E+03 E0= -.72185115E+03  d E =-.721851E+03  mag=     1.0000
  22 F= -.72185369E+03 E0= -.72185369E+03  d E =-.721854E+03  mag=     1.0000
  23 F= -.72185387E+03 E0= -.72185387E+03  d E =-.721854E+03  mag=     1.0000
  24 F= -.72185662E+03 E0= -.72185662E+03  d E =-.721857E+03  mag=     1.0000
  25 F= -.72185625E+03 E0= -.72185625E+03  d E =-.721856E+03  mag=     1.0000
  26 F= -.72185834E+03 E0= -.72185834E+03  d E =-.721858E+03  mag=     1.0000
   1 F= -.72185799E+03 E0= -.72185799E+03  d E =-.365585E-32  mag=     1.0000

       N       E                     dE             d eps       ncg     rms          rms(c)
DAV:   1    -0.722004159261E+03   -0.72200E+03   -0.50517E+00   904   0.542E+00    0.206E+00
DAV:   2    -0.721889136252E+03    0.11502E+00   -0.42407E-01   928   0.184E+00    0.131E+00
DAV:   3    -0.721857158331E+03    0.31978E-01   -0.24279E-01   904   0.134E+00    0.515E-01
DAV:   4    -0.721858785694E+03   -0.16274E-02   -0.41825E-02   928   0.560E-01    0.288E-01
DAV:   5    -0.721857955819E+03    0.82988E-03   -0.43712E-03   968   0.229E-01    0.825E-02
DAV:   6    -0.721857990908E+03   -0.35089E-04   -0.13615E-03   840   0.102E-01
   1 F= -.72185799E+03 E0= -.72185799E+03  d E =-.365585E-32  mag=     1.0000

  free  energy   TOTEN  =      -721.85799091 eV
  energy  without entropy=     -721.85799091  energy(sigma->0) =     -721.85799091
```

It has 1 hole more than the nominal charges would give. It started from an earlier relaxed structure of charge +1, whose atoms had ended in other places. In 28 steps F fell by 0.27 eV, E0 ended at −721.8580 eV, and the largest force ended at 0.058 eV/Å. The cell's moment is 1.00 μB. The relaxation and the second sampling of k took 34 min of wall time on 16 CPU cores.

Its atoms are H 1 to 55, Ca 56 to 65, Rb 66 to 83 and Sn 84 to 91. These are the relaxed atoms nearest to the defect, and any others that moved far or hold much spin, with the moments that VASP found in their spheres.

| Atom | From the defect (Å) | Offset x, y, z (Å) | Moved (Å) | Moment (μB) |
|---|---|---|---|---|
| H55 (the defect's) | 0.00 | 0.00 0.00 0.00 |  | 0.04 |
| Sn88 | 1.90 | −0.43 −1.83 −0.24 | 0.18 | 0.04 |
| H35 | 2.54 | −0.10 −1.54 −2.02 | 0.16 | 0.00 |
| H29 | 2.58 | 1.30 −2.23 0.09 | 0.42 | 0.00 |
| Rb76 | 2.74 | −0.21 1.25 −2.43 | 0.42 | 0.01 |
| Rb71 | 2.79 | 2.57 0.47 0.99 | 0.26 | 0.02 |
| Rb80 | 3.15 | −2.91 0.61 1.05 | 0.26 | 0.01 |
| H9 | 3.56 | 2.91 0.98 −1.80 | 0.22 | 0.05 |
| H36 | 3.60 | −3.07 0.66 −1.77 | 0.11 | 0.00 |
| Sn91 | 3.63 | −0.19 1.66 3.22 | 0.37 | 0.00 |
| Sn90 | 3.65 | −0.32 −1.26 3.40 | 0.17 | 0.00 |
| H34 | 3.68 | 1.44 −1.46 3.06 | 0.12 | 0.00 |
| Rb77 | 4.22 | 2.79 −1.91 −2.53 | 0.10 | 0.01 |
| Sn85 | 4.54 | 2.56 3.59 −1.06 | 0.55 | 0.23 |
| H4 | 4.72 | 1.57 3.63 −2.59 | 0.68 | 0.00 |
| H32 | 4.95 | −1.61 1.83 4.31 | 0.34 | 0.00 |
| H54 | 5.05 | 0.93 1.87 4.60 | 0.41 | 0.00 |
| Rb81 | 5.12 | 3.07 −3.62 1.91 | 0.30 | 0.00 |
| Rb70 | 5.75 | 3.17 1.83 −4.43 | 0.40 | 0.01 |
| H5 | 5.81 | 4.23 1.96 3.46 | 0.55 | 0.00 |
| H46 | 5.82 | −0.78 −4.30 3.83 | 0.48 | 0.00 |
| H33 | 5.89 | 2.23 3.71 3.99 | 0.52 | 0.00 |
| Rb67 | 6.29 | 5.88 1.52 −1.61 | 0.45 | 0.00 |
| Sn87 | 6.36 | 5.66 1.54 2.44 | 0.45 | 0.00 |

VASP's levels round the last filled one were these, in eV.

```
 spin component 1
 k-point     1 :       0.2300    0.3530    0.4170
  band No.  band energies     occupation
    192      -1.4306      1.00000
    193      -1.2736      1.00000
    194      -0.9582      1.00000
    195      -0.7790      1.00000
    196      -0.5260      1.00000
    197       0.6555      1.00000
    198       1.8192      0.00000
    199       1.8679      0.00000
    200       1.9963      0.00000
    201       2.0600      0.00000
    202       2.0953      0.00000
    203       2.1596      0.00000
 spin component 2
 k-point     1 :       0.2300    0.3530    0.4170
  band No.  band energies     occupation
    191      -1.6568      1.00000
    192      -1.4180      1.00000
    193      -1.1431      1.00000
    194      -0.9519      1.00000
    195      -0.7558      1.00000
    196      -0.5173      1.00000
    197       1.4949      0.00000
    198       1.8450      0.00000
    199       1.8859      0.00000
    200       2.0063      0.00000
    201       2.0759      0.00000
    202       2.1153      0.00000
```

The mean potential at the atoms differs from the perfect cell's so that −0.005 eV is added to each, and the perfect cell's highest filled level, −0.388 eV, is taken away. The shares are from VASP's projections on the atoms.

| Spin | Band | Level (eV) | Filling | Atoms spanned | Largest shares |
|---|---|---|---|---|---|
| up | 197 | 1.04 | 1.00 | 4.2 | Sn85 45%, Sn88 15%, H9 9% |
| up | 198 | 2.20 | 0.00 | 26.2 | Sn85 9%, Rb70 8%, Ca64 6% |
| down | 196 | −0.13 | 1.00 | 4.6 | Sn84 31%, Sn89 31%, H36 12% |
| down | 197 | 1.88 | 0.00 | 5.1 | Sn85 40%, Sn88 14%, H9 7% |

E_defect − E_perfect = −721.8580 − (−718.9860) = −2.872 eV.

With the second sampling of k the same atoms gave this.

```
   1 F= -.72183661E+03 E0= -.72183661E+03  d E =-.449908E-15  mag=     1.0000
```

There the difference is −721.8366 − (−718.9841) = −2.852 eV. The error bar is √(0.020² + 0.002²), which is rounded to 0.02 eV.

Against the pure elements, with E_F = 0, E_f = −2.872 − (−3.399) = 0.53 ± 0.02 eV. It becomes 0.53 − (0.06) = 0.47 eV when fixed by the rival phases.

Another start, from the atoms of charge −1, ended at nearly the same energy, in 41 min of wall time on 16 CPU cores.

```
1 F= -.72185439E+03 E0= -.72185439E+03  d E =-.977472E-48  mag=     1.0000
```

##### Charge 0, another start

VASP printed this energy after each step of the relaxation, in eV, and then these last iterations.

```
   1 F= -.72108241E+03 E0= -.72108157E+03  d E =-.167675E-02  mag=     0.9984
   1 F= -.72110567E+03 E0= -.72110567E+03  d E =-.721106E+03  mag=     1.0000
   2 F= -.72126422E+03 E0= -.72126422E+03  d E =-.721264E+03  mag=     1.0000
   3 F= -.72130201E+03 E0= -.72130201E+03  d E =-.721302E+03  mag=     1.0000
   4 F= -.72131522E+03 E0= -.72131522E+03  d E =-.721315E+03  mag=     1.0000
   5 F= -.72142203E+03 E0= -.72142203E+03  d E =-.721422E+03  mag=     1.0000
   6 F= -.72141115E+03 E0= -.72141115E+03  d E =-.721411E+03  mag=     1.0000
   7 F= -.72146549E+03 E0= -.72146549E+03  d E =-.721465E+03  mag=     1.0000
   8 F= -.72147639E+03 E0= -.72147639E+03  d E =-.721476E+03  mag=     1.0000
   9 F= -.72148657E+03 E0= -.72148657E+03  d E =-.721487E+03  mag=     1.0000
  10 F= -.72149048E+03 E0= -.72149048E+03  d E =-.721490E+03  mag=     1.0000
  11 F= -.72150088E+03 E0= -.72150088E+03  d E =-.721501E+03  mag=     1.0000
  12 F= -.72150133E+03 E0= -.72150133E+03  d E =-.721501E+03  mag=     1.0000
  13 F= -.72151310E+03 E0= -.72151310E+03  d E =-.721513E+03  mag=     1.0000
  14 F= -.72151221E+03 E0= -.72151221E+03  d E =-.721512E+03  mag=     1.0000
  15 F= -.72151934E+03 E0= -.72151934E+03  d E =-.721519E+03  mag=     1.0000
  16 F= -.72151947E+03 E0= -.72151947E+03  d E =-.721519E+03  mag=     1.0000
  17 F= -.72152664E+03 E0= -.72152664E+03  d E =-.721527E+03  mag=     1.0000
  18 F= -.72152420E+03 E0= -.72152420E+03  d E =-.721524E+03  mag=     1.0000
  19 F= -.72153254E+03 E0= -.72153254E+03  d E =-.721533E+03  mag=     1.0000
  20 F= -.72153250E+03 E0= -.72153250E+03  d E =-.721532E+03  mag=     1.0000
  21 F= -.72153719E+03 E0= -.72153719E+03  d E =-.721537E+03  mag=     1.0000
  22 F= -.72153646E+03 E0= -.72153646E+03  d E =-.721536E+03  mag=     1.0000
  23 F= -.72153959E+03 E0= -.72153959E+03  d E =-.721540E+03  mag=     1.0000
  24 F= -.72153855E+03 E0= -.72153855E+03  d E =-.721539E+03  mag=     1.0000
  25 F= -.72154158E+03 E0= -.72154158E+03  d E =-.721542E+03  mag=     1.0000
   1 F= -.72154119E+03 E0= -.72154119E+03  d E =-.681114E-18  mag=     1.0000

       N       E                     dE             d eps       ncg     rms          rms(c)
...
DAV:   2    -0.721588630588E+03    0.19786E+00   -0.66562E-01   960   0.238E+00    0.163E+00
DAV:   3    -0.721539313613E+03    0.49317E-01   -0.38278E-01   945   0.178E+00    0.624E-01
DAV:   4    -0.721541895792E+03   -0.25822E-02   -0.61776E-02   915   0.687E-01    0.339E-01
DAV:   5    -0.721541227695E+03    0.66810E-03   -0.62165E-03   930   0.266E-01    0.919E-02
DAV:   6    -0.721541231905E+03   -0.42097E-05   -0.18753E-03   915   0.121E-01    0.553E-02
DAV:   7    -0.721541191726E+03    0.40179E-04   -0.18123E-04   510   0.401E-02
   1 F= -.72154119E+03 E0= -.72154119E+03  d E =-.681114E-18  mag=     1.0000

  free  energy   TOTEN  =      -721.54119173 eV
  energy  without entropy=     -721.54119173  energy(sigma->0) =     -721.54119173
```

It has 1 hole more than the nominal charges would give. It started from PET-MAD's structure, with the bonds round one or two ions bent to hold the extra charge, slightly shaken. In 27 steps F fell by 0.46 eV, E0 ended at −721.5412 eV, and the largest force ended at 0.052 eV/Å. The cell's moment is 1.00 μB. The relaxation and the second sampling of k took 17 min of wall time on 60 CPU cores.

Its atoms are H 1 to 55, Ca 56 to 65, Rb 66 to 83 and Sn 84 to 91. These are the relaxed atoms nearest to the defect, and any others that moved far or hold much spin, with the moments that VASP found in their spheres.

| Atom | From the defect (Å) | Offset x, y, z (Å) | Moved (Å) | Moment (μB) |
|---|---|---|---|---|
| H55 (the defect's) | 0.00 | 0.00 0.00 0.00 |  | 0.05 |
| Sn88 | 1.88 | −0.30 −1.83 −0.30 | 0.15 | 0.04 |
| H29 | 2.54 | 1.46 −2.09 0.02 | 0.18 | 0.00 |
| H35 | 2.57 | 0.01 −1.53 −2.07 | 0.09 | 0.00 |
| Rb76 | 2.73 | −0.06 1.34 −2.38 | 0.30 | 0.01 |
| Rb71 | 2.92 | 2.73 0.42 0.95 | 0.17 | 0.01 |
| Rb80 | 3.10 | −2.90 0.52 0.96 | 0.17 | 0.01 |
| Sn91 | 3.45 | −0.10 1.52 3.10 | 0.25 | 0.00 |
| H36 | 3.52 | −2.94 0.58 −1.85 | 0.11 | 0.00 |
| H9 | 3.62 | 3.00 0.81 −1.86 | 0.14 | 0.04 |
| Sn90 | 3.62 | −0.27 −1.40 3.33 | 0.09 | 0.00 |
| H34 | 3.71 | 1.50 −1.58 3.01 | 0.06 | 0.00 |
| Rb77 | 4.34 | 2.88 −1.94 −2.61 | 0.05 | 0.01 |
| Rb68 | 4.56 | −3.10 −2.08 −2.62 | 0.11 | 0.00 |
| Sn85 | 4.77 | 2.93 3.64 −0.98 | 0.27 | 0.25 |

VASP's levels round the last filled one were these, in eV.

```
 spin component 1
 k-point     1 :       0.2300    0.3530    0.4170
  band No.  band energies     occupation
    192      -1.3708      1.00000
    193      -1.2527      1.00000
    194      -0.8308      1.00000
    195      -0.7438      1.00000
    196      -0.5123      1.00000
    197       0.4918      1.00000
    198       1.8269      0.00000
    199       1.8749      0.00000
    200       1.9946      0.00000
    201       2.0232      0.00000
    202       2.1063      0.00000
    203       2.1494      0.00000
 spin component 2
 k-point     1 :       0.2300    0.3530    0.4170
  band No.  band energies     occupation
    191      -1.6028      1.00000
    192      -1.3523      1.00000
    193      -1.1197      1.00000
    194      -0.8245      1.00000
    195      -0.7201      1.00000
    196      -0.5024      1.00000
    197       1.3558      0.00000
    198       1.8310      0.00000
    199       1.8966      0.00000
    200       2.0147      0.00000
    201       2.0366      0.00000
    202       2.1178      0.00000
```

The mean potential at the atoms differs from the perfect cell's so that −0.001 eV is added to each, and the perfect cell's highest filled level, −0.388 eV, is taken away. The shares are from VASP's projections on the atoms.

| Spin | Band | Level (eV) | Filling | Atoms spanned | Largest shares |
|---|---|---|---|---|---|
| up | 197 | 0.88 | 1.00 | 4 | Sn85 45%, Sn88 16%, H55 8% |
| up | 198 | 2.21 | 0.00 | 25.2 | Ca62 7%, Ca63 5%, Ca58 5% |
| down | 196 | −0.11 | 1.00 | 4.8 | Sn84 31%, Sn89 30%, H36 12% |
| down | 197 | 1.74 | 0.00 | 4.5 | Sn85 43%, Sn88 15%, H55 8% |

The extra carrier sits on Sn85, 4.8 Å away, so this state is a polaron at a distance from the defect, and a nearer ion might bind it more strongly.

E_defect − E_perfect = −721.5412 − (−718.9860) = −2.555 eV.

With the second sampling of k the same atoms gave this.

```
   1 F= -.72152422E+03 E0= -.72152422E+03  d E =-.253599E-15  mag=     1.0001
```

There the difference is −721.5242 − (−718.9841) = −2.540 eV. The error bar is √(0.015² + 0.002²), which is rounded to 0.02 eV.

Against the pure elements, with E_F = 0, E_f = −2.555 − (−3.399) = 0.84 ± 0.02 eV. It becomes 0.84 − (0.06) = 0.79 eV when fixed by the rival phases. The first start shown for this charge has a formation energy lower by 0.317 eV, and that one counts.

##### Charge −1, from the atoms of charge 0

VASP printed this energy after each step of the relaxation, in eV, and then these last iterations.

```
   1 F= -.72000939E+03 E0= -.72000891E+03  d E =-.973450E-03
   1 F= -.72031405E+03 E0= -.72031405E+03  d E =-.720314E+03
   2 F= -.72023997E+03 E0= -.72023997E+03  d E =-.720240E+03
   3 F= -.72043562E+03 E0= -.72043562E+03  d E =-.720436E+03
   4 F= -.72044214E+03 E0= -.72044214E+03  d E =-.720442E+03
   5 F= -.72048751E+03 E0= -.72048751E+03  d E =-.720488E+03
   6 F= -.72049506E+03 E0= -.72049506E+03  d E =-.720495E+03
   7 F= -.72051668E+03 E0= -.72051668E+03  d E =-.720517E+03
   8 F= -.72051442E+03 E0= -.72051442E+03  d E =-.720514E+03
   9 F= -.72053581E+03 E0= -.72053581E+03  d E =-.720536E+03
  10 F= -.72053061E+03 E0= -.72053061E+03  d E =-.720531E+03
  11 F= -.72055322E+03 E0= -.72055322E+03  d E =-.720553E+03
  12 F= -.72055038E+03 E0= -.72055038E+03  d E =-.720550E+03
  13 F= -.72056593E+03 E0= -.72056593E+03  d E =-.720566E+03
  14 F= -.72057575E+03 E0= -.72057575E+03  d E =-.720576E+03
  15 F= -.72059600E+03 E0= -.72059600E+03  d E =-.720596E+03
  16 F= -.72062981E+03 E0= -.72062981E+03  d E =-.720630E+03
  17 F= -.72063820E+03 E0= -.72063820E+03  d E =-.720638E+03
  18 F= -.72066435E+03 E0= -.72066435E+03  d E =-.720664E+03
  19 F= -.72068129E+03 E0= -.72068129E+03  d E =-.720681E+03
  20 F= -.72069785E+03 E0= -.72069785E+03  d E =-.720698E+03
  21 F= -.72071531E+03 E0= -.72071531E+03  d E =-.720715E+03
  22 F= -.72074642E+03 E0= -.72074642E+03  d E =-.720746E+03
  23 F= -.72075819E+03 E0= -.72075819E+03  d E =-.720758E+03
  24 F= -.72077814E+03 E0= -.72077814E+03  d E =-.720778E+03
  25 F= -.72078644E+03 E0= -.72078644E+03  d E =-.720786E+03
  26 F= -.72080859E+03 E0= -.72080859E+03  d E =-.720809E+03
  27 F= -.72081037E+03 E0= -.72081037E+03  d E =-.720810E+03
  28 F= -.72082496E+03 E0= -.72082496E+03  d E =-.720825E+03
  29 F= -.72082687E+03 E0= -.72082687E+03  d E =-.720827E+03
  30 F= -.72083640E+03 E0= -.72083640E+03  d E =-.720836E+03
  31 F= -.72083492E+03 E0= -.72083492E+03  d E =-.720835E+03
  32 F= -.72085219E+03 E0= -.72085219E+03  d E =-.720852E+03
  33 F= -.72085787E+03 E0= -.72085787E+03  d E =-.720858E+03
  34 F= -.72087582E+03 E0= -.72087582E+03  d E =-.720876E+03
  35 F= -.72087927E+03 E0= -.72087927E+03  d E =-.720879E+03
  36 F= -.72088582E+03 E0= -.72088582E+03  d E =-.720886E+03
  37 F= -.72088781E+03 E0= -.72088781E+03  d E =-.720888E+03
  38 F= -.72089395E+03 E0= -.72089395E+03  d E =-.720894E+03
  39 F= -.72089222E+03 E0= -.72089222E+03  d E =-.720892E+03
  40 F= -.72089724E+03 E0= -.72089724E+03  d E =-.720897E+03
  41 F= -.72089651E+03 E0= -.72089651E+03  d E =-.720897E+03
  42 F= -.72089866E+03 E0= -.72089866E+03  d E =-.720899E+03
   1 F= -.72089841E+03 E0= -.72089841E+03  d E =-.677643E-12

       N       E                     dE             d eps       ncg     rms          rms(c)
...
DAV:   2    -0.720949448318E+03    0.20520E+00   -0.66786E-01   484   0.229E+00    0.146E+00
DAV:   3    -0.720895486297E+03    0.53962E-01   -0.37170E-01   520   0.171E+00    0.555E-01
DAV:   4    -0.720899061287E+03   -0.35750E-02   -0.67244E-02   464   0.675E-01    0.310E-01
DAV:   5    -0.720898367660E+03    0.69363E-03   -0.70162E-03   464   0.288E-01    0.845E-02
DAV:   6    -0.720898400875E+03   -0.33215E-04   -0.24311E-03   448   0.128E-01    0.540E-02
DAV:   7    -0.720898411299E+03   -0.10424E-04   -0.19914E-04   280   0.387E-02
   1 F= -.72089841E+03 E0= -.72089841E+03  d E =-.677643E-12

  free  energy   TOTEN  =      -720.89841130 eV
  energy  without entropy=     -720.89841130  energy(sigma->0) =     -720.89841130
```

At this charge every ion could keep its nominal one. It started from an earlier relaxed structure of charge 0, whose atoms had ended in other places. In 44 steps F fell by 0.89 eV, E0 ended at −720.8984 eV, and the largest force ended at 0.036 eV/Å. Its electrons are even in number, and this run had no unpaired spins. The relaxation and the second sampling of k took 46 min of wall time on 16 CPU cores.

Its atoms are H 1 to 55, Ca 56 to 65, Rb 66 to 83 and Sn 84 to 91. These are the relaxed atoms nearest to the defect, and any others that moved far.

| Atom | From the defect (Å) | Offset x, y, z (Å) | Moved (Å) |
|---|---|---|---|
| H55 (the defect's) | 0.00 | 0.00 0.00 0.00 |  |
| Sn88 | 2.00 | −0.18 −1.98 −0.27 | 0.34 |
| H29 | 2.56 | 1.58 −2.01 0.10 | 0.32 |
| H35 | 2.59 | 0.02 −1.60 −2.04 | 0.33 |
| Rb76 | 2.62 | 0.21 1.14 −2.35 | 0.31 |
| Rb71 | 2.88 | 2.75 0.34 0.79 | 0.33 |
| Rb80 | 2.93 | −2.75 0.26 0.97 | 0.26 |
| Sn91 | 3.42 | −0.05 1.29 3.16 | 0.39 |
| H36 | 3.53 | −3.00 0.41 −1.82 | 0.13 |
| H9 | 3.76 | 3.20 0.10 −1.98 | 0.32 |
| Sn90 | 3.81 | −0.23 −1.62 3.44 | 0.27 |
| H34 | 3.93 | 1.52 −1.89 3.10 | 0.19 |
| H39 | 4.44 | −1.62 3.50 −2.21 | 0.09 |
| Rb68 | 4.48 | −2.93 −2.19 −2.59 | 0.17 |
| H32 | 4.78 | −1.42 1.46 4.32 | 0.41 |
| H54 | 4.88 | 1.14 1.50 4.50 | 0.38 |
| H4 | 4.89 | 1.76 4.04 −2.13 | 0.44 |
| H43 | 5.20 | −1.43 −0.78 −4.94 | 0.32 |
| H33 | 5.66 | 2.64 3.25 3.80 | 0.72 |
| Rb70 | 5.69 | 3.34 1.36 −4.40 | 0.41 |
| H12 | 5.86 | 4.15 3.27 −2.53 | 0.41 |
| H46 | 6.00 | −0.44 −4.76 3.63 | 0.69 |
| H14 | 6.12 | −0.63 4.02 4.57 | 0.41 |
| Rb67 | 6.26 | 5.93 1.16 −1.63 | 0.50 |

VASP's levels round the last filled one were these, in eV.

```
 k-point     1 :       0.2300    0.3530    0.4170
  band No.  band energies     occupation
    192      -1.1634      2.00000
    193      -0.9677      2.00000
    194      -0.8644      2.00000
    195      -0.7668      2.00000
    196      -0.3825      2.00000
    197       0.6924      2.00000
    198       1.7341      0.00000
    199       1.8773      0.00000
    200       1.9307      0.00000
    201       2.0098      0.00000
    202       2.0721      0.00000
    203       2.1438      0.00000
```

The mean potential at the atoms differs from the perfect cell's so that +0.010 eV is added to each, and the perfect cell's highest filled level, −0.388 eV, is taken away. The shares are from VASP's projections on the atoms.

| Band | Level (eV) | Filling | Atoms spanned | Largest shares |
|---|---|---|---|---|
| 197 | 1.09 | 1.00 | 4.1 | Sn85 46%, Sn88 13%, H55 9% |
| 198 | 2.13 | 0.00 | 17.3 | Ca64 12%, Ca63 12%, Rb70 11% |

VASP's potentials at the atoms were these, in eV.

```
       1 -40.4837       2 -38.3283       3 -35.9939       4 -37.9983       5 -38.2973
       6 -40.2099       7 -38.3126       8 -38.0797       9 -34.7535      10 -36.7602
      11 -36.1197      12 -37.8907      13 -36.5410      14 -40.4537      15 -36.7823
      16 -36.3701      17 -36.0598      18 -36.0276      19 -40.2231      20 -36.6117
      21 -36.7275      22 -37.9852      23 -36.2364      24 -36.4239      25 -36.3918
      26 -36.6419      27 -38.2577      28 -40.7983      29 -38.1513      30 -36.0012
      31 -38.3885      32 -38.1355      33 -40.2516      34 -38.3608      35 -37.9441
      36 -35.1200      37 -36.8471      38 -36.0064      39 -38.3965      40 -36.5538
      41 -40.8183      42 -36.7062      43 -36.2554      44 -36.6811      45 -35.8558
      46 -40.3112      47 -36.6074      48 -36.6404      49 -38.0299      50 -36.1966
      51 -36.7746      52 -36.3481      53 -36.7303      54 -38.1187      55 -36.5161
      56 -53.0200      57 -52.8673      58 -52.7908      59 -53.1202      60 -52.8792
      61 -53.1033      62 -52.7181      63 -52.8542      64 -53.1640      65 -53.1438
      66 -18.3502      67 -18.1656      68 -17.9757      69 -18.3215      70 -17.9796
      71 -17.7775      72 -18.4608      73 -18.3193      74 -18.1279      75 -18.1977
      76 -18.0967      77 -17.8910      78 -18.0372      79 -17.9729      80 -18.0003
      81 -18.5672      82 -18.3077      83 -18.2155      84-111.6240      85-111.0417
      86-111.7654      87-111.7367      88-111.5523      89-111.8107      90-111.7107
      91-111.6026
```

The point-charge model gives +0.168 eV for the images. Beyond 4.64 Å the 75 far atoms' potentials differ from the model's by −0.044 V, with a scatter of 0.147 V. So E_corr = 0.168 − (−1)(−0.044) = +0.124 eV.

E_defect − E_perfect = −720.8984 − (−718.9860) = −1.912 eV.

With the second sampling of k the same atoms gave this.

```
   1 F= -.72089563E+03 E0= -.72089563E+03  d E =-.108044E-16
```

There the difference is −720.8956 − (−718.9841) = −1.911 eV. The error bar is √(0.001² + 0.147² + 0.002²), which is rounded to 0.15 eV.

Against the pure elements, with E_F = 0, E_f = −1.912 + (0.124) − (−3.399) + (−1)(−0.553) = 2.16 ± 0.15 eV. It becomes 2.16 − (0.06) = 2.11 eV when fixed by the rival phases.

Another start ended at nearly the same energy, in 49 min of wall time on 16 CPU cores.

```
1 F= -.72089724E+03 E0= -.72089724E+03  d E =-.119392E-11
```

##### Its transition levels

Its lowest states cross where E_F = (2.16 − (−1.32))/2 = 1.74 eV, from +1 to −1.

#### The H-on-Sn antisite, on site Sn4

##### Charge +1

VASP printed this energy after each step of the relaxation, in eV, and then these last iterations.

```
   1 F= -.69265987E+03 E0= -.69265987E+03  d E =-.115760E-06
   1 F= -.69363244E+03 E0= -.69363244E+03  d E =-.693632E+03
   2 F= -.69456066E+03 E0= -.69456066E+03  d E =-.694561E+03
   3 F= -.69542293E+03 E0= -.69542293E+03  d E =-.695423E+03
   4 F= -.69603908E+03 E0= -.69603908E+03  d E =-.696039E+03
   5 F= -.69505801E+03 E0= -.69505801E+03  d E =-.695058E+03
   6 F= -.69621548E+03 E0= -.69621548E+03  d E =-.696215E+03
   7 F= -.69659101E+03 E0= -.69659101E+03  d E =-.696591E+03
   8 F= -.69709136E+03 E0= -.69709136E+03  d E =-.697091E+03
   9 F= -.69744850E+03 E0= -.69744850E+03  d E =-.697448E+03
  10 F= -.69766399E+03 E0= -.69766399E+03  d E =-.697664E+03
  11 F= -.69786802E+03 E0= -.69786802E+03  d E =-.697868E+03
  12 F= -.69803057E+03 E0= -.69803057E+03  d E =-.698031E+03
  13 F= -.69809599E+03 E0= -.69809599E+03  d E =-.698096E+03
  14 F= -.69817934E+03 E0= -.69817934E+03  d E =-.698179E+03
  15 F= -.69817632E+03 E0= -.69817632E+03  d E =-.698176E+03
  16 F= -.69826074E+03 E0= -.69826074E+03  d E =-.698261E+03
  17 F= -.69820560E+03 E0= -.69820560E+03  d E =-.698206E+03
  18 F= -.69828341E+03 E0= -.69828341E+03  d E =-.698283E+03
  19 F= -.69830375E+03 E0= -.69830375E+03  d E =-.698304E+03
  20 F= -.69831950E+03 E0= -.69831950E+03  d E =-.698320E+03
  21 F= -.69833019E+03 E0= -.69833019E+03  d E =-.698330E+03
  22 F= -.69835064E+03 E0= -.69835064E+03  d E =-.698351E+03
  23 F= -.69836770E+03 E0= -.69836770E+03  d E =-.698368E+03
  24 F= -.69837530E+03 E0= -.69837530E+03  d E =-.698375E+03
  25 F= -.69838678E+03 E0= -.69838678E+03  d E =-.698387E+03
  26 F= -.69839225E+03 E0= -.69839225E+03  d E =-.698392E+03
  27 F= -.69839961E+03 E0= -.69839961E+03  d E =-.698400E+03
  28 F= -.69840616E+03 E0= -.69840616E+03  d E =-.698406E+03
  29 F= -.69841437E+03 E0= -.69841437E+03  d E =-.698414E+03
  30 F= -.69841969E+03 E0= -.69841969E+03  d E =-.698420E+03
  31 F= -.69843164E+03 E0= -.69843164E+03  d E =-.698432E+03
  32 F= -.69845493E+03 E0= -.69845493E+03  d E =-.698455E+03
  33 F= -.69845636E+03 E0= -.69845636E+03  d E =-.698456E+03
  34 F= -.69847336E+03 E0= -.69847336E+03  d E =-.698473E+03
  35 F= -.69846841E+03 E0= -.69846841E+03  d E =-.698468E+03
  36 F= -.69851791E+03 E0= -.69851791E+03  d E =-.698518E+03
  37 F= -.69849612E+03 E0= -.69849612E+03  d E =-.698496E+03
  38 F= -.69853845E+03 E0= -.69853845E+03  d E =-.698538E+03
  39 F= -.69855968E+03 E0= -.69855968E+03  d E =-.698560E+03
  40 F= -.69856216E+03 E0= -.69856216E+03  d E =-.698562E+03
  41 F= -.69857603E+03 E0= -.69857603E+03  d E =-.698576E+03
  42 F= -.69858475E+03 E0= -.69858475E+03  d E =-.698585E+03
  43 F= -.69859437E+03 E0= -.69859437E+03  d E =-.698594E+03
  44 F= -.69860286E+03 E0= -.69860286E+03  d E =-.698603E+03
  45 F= -.69860806E+03 E0= -.69860806E+03  d E =-.698608E+03
  46 F= -.69861168E+03 E0= -.69861168E+03  d E =-.698612E+03
  47 F= -.69861744E+03 E0= -.69861744E+03  d E =-.698617E+03
  48 F= -.69861983E+03 E0= -.69861983E+03  d E =-.698620E+03
  49 F= -.69862199E+03 E0= -.69862199E+03  d E =-.698622E+03
  50 F= -.69862379E+03 E0= -.69862379E+03  d E =-.698624E+03
  51 F= -.69862683E+03 E0= -.69862683E+03  d E =-.698627E+03
  52 F= -.69862755E+03 E0= -.69862755E+03  d E =-.698628E+03
  53 F= -.69863095E+03 E0= -.69863095E+03  d E =-.698631E+03
  54 F= -.69863264E+03 E0= -.69863264E+03  d E =-.698633E+03
  55 F= -.69863724E+03 E0= -.69863724E+03  d E =-.698637E+03
  56 F= -.69864376E+03 E0= -.69864376E+03  d E =-.698644E+03
  57 F= -.69864924E+03 E0= -.69864924E+03  d E =-.698649E+03
  58 F= -.69866063E+03 E0= -.69866063E+03  d E =-.698661E+03
  59 F= -.69866298E+03 E0= -.69866298E+03  d E =-.698663E+03
   1 F= -.69866298E+03 E0= -.69866298E+03  d E =-.294543E-43

       N       E                     dE             d eps       ncg     rms          rms(c)
DAV:   1    -0.698662982719E+03   -0.69866E+03   -0.56746E-05   256   0.526E-02    0.507E-03
DAV:   2    -0.698662984919E+03   -0.21997E-05   -0.45831E-05   216   0.204E-02    0.623E-03
DAV:   3    -0.698662985021E+03   -0.10243E-06   -0.60423E-06   216   0.645E-03    0.578E-03
DAV:   4    -0.698662984307E+03    0.71375E-06   -0.15261E-06   208   0.504E-03
   1 F= -.69866298E+03 E0= -.69866298E+03  d E =-.294543E-43

  free  energy   TOTEN  =      -698.66298431 eV
  energy  without entropy=     -698.66298431  energy(sigma->0) =     -698.66298431
```

It started from the perfect crystal's positions, slightly shaken. In 61 steps F fell by 6.00 eV, E0 ended at −698.6630 eV, and the largest force ended at 0.091 eV/Å. Its electrons are even in number, and this run had no unpaired spins. The relaxation and the second sampling of k took 29 min of wall time on 16 CPU cores.

Its atoms are H 1 to 55, Ca 56 to 65, Rb 66 to 83 and Sn 84 to 90. These are the relaxed atoms nearest to the defect, and any others that moved far.

| Atom | From the defect (Å) | Offset x, y, z (Å) | Moved (Å) |
|---|---|---|---|
| H55 (the defect's) | 0.00 | 0.00 0.00 0.00 | 1.96 |
| H32 | 0.75 | −0.67 0.30 0.16 | 1.14 |
| H54 | 2.37 | 1.87 −1.23 −0.76 | 2.09 |
| H14 | 2.77 | 0.84 2.43 1.03 | 0.27 |
| H6 | 2.98 | −1.77 1.97 1.36 | 0.48 |
| Rb80 | 3.09 | −0.99 −1.38 −2.58 | 0.17 |
| H27 | 3.17 | −3.12 −0.13 0.54 | 0.15 |
| Rb83 | 3.30 | −1.49 −2.19 1.97 | 0.34 |
| Sn90 | 3.34 | 1.66 −2.90 −0.16 | 0.36 |
| H19 | 3.37 | −1.90 2.61 0.99 | 0.36 |
| H49 | 3.46 | 2.00 −2.35 1.56 | 0.71 |
| H1 | 3.46 | 1.29 2.87 1.45 | 0.33 |
| H30 | 3.48 | −1.21 0.49 3.22 | 0.15 |
| Rb73 | 3.62 | 1.79 0.24 3.14 | 0.55 |
| H33 | 4.44 | 4.07 1.71 0.47 | 0.48 |
| H46 | 4.70 | 4.00 2.44 0.32 | 0.43 |
| Sn89 | 4.76 | −0.69 1.96 −4.28 | 0.41 |
| Rb82 | 5.13 | −4.08 1.05 2.92 | 0.31 |
| Rb66 | 5.25 | −0.87 3.66 3.66 | 0.33 |
| Ca61 | 5.57 | −1.65 −0.26 5.31 | 0.34 |
| H5 | 5.66 | −5.66 −0.09 0.07 | 0.32 |
| H41 | 5.79 | −5.22 2.44 0.50 | 0.31 |
| H31 | 5.80 | −2.36 1.85 −4.96 | 0.74 |
| H45 | 5.80 | 2.09 4.15 3.47 | 0.30 |

VASP's levels round the last filled one were these, in eV.

```
 k-point     1 :       0.2300    0.3530    0.4170
  band No.  band energies     occupation
    184      -1.7157      2.00000
    185      -1.6111      2.00000
    186      -1.4254      2.00000
    187      -1.0259      2.00000
    188      -0.7326      2.00000
    189      -0.5585      2.00000
    190       1.5632      0.00000
    191       1.7284      0.00000
    192       1.8121      0.00000
    193       1.9320      0.00000
    194       1.9705      0.00000
    195       2.0359      0.00000
```

The mean potential at the atoms differs from the perfect cell's so that +0.137 eV is added to each, and the perfect cell's highest filled level, −0.388 eV, is taken away. The shares are from VASP's projections on the atoms.

| Band | Level (eV) | Filling | Atoms spanned | Largest shares |
|---|---|---|---|---|
| 189 | −0.03 | 1.00 | 7.1 | Sn84 27%, Sn89 20%, H36 11% |
| 190 | 2.09 | 0.00 | 18.5 | Rb72 13%, Sn90 9%, Sn85 8% |

VASP's potentials at the atoms were these, in eV.

```
       1 -41.0484       2 -38.5152       3 -35.9978       4 -38.4817       5 -38.3918
       6 -40.4933       7 -38.5255       8 -38.3067       9 -35.2285      10 -36.5101
      11 -35.9448      12 -38.4380      13 -36.3830      14 -41.0191      15 -36.5809
      16 -36.2387      17 -35.9068      18 -35.9370      19 -40.4720      20 -36.4232
      21 -36.5947      22 -38.1211      23 -36.0606      24 -36.2270      25 -36.1983
      26 -36.4947      27 -38.4732      28 -40.9331      29 -38.6649      30 -35.9920
      31 -38.4913      32 -40.9352      33 -41.0351      34 -38.7789      35 -38.4830
      36 -35.2250      37 -36.7161      38 -35.9293      39 -38.5095      40 -36.3884
      41 -40.9426      42 -36.5284      43 -36.1037      44 -36.4290      45 -35.7714
      46 -41.0857      47 -36.4495      48 -36.4479      49 -38.4912      50 -36.0605
      51 -36.6343      52 -36.2295      53 -36.5251      54 -38.7298      55 -40.9700
      56 -52.9651      57 -52.7207      58 -52.6213      59 -52.9885      60 -52.6968
      61 -53.0415      62 -52.6479      63 -52.6951      64 -53.0143      65 -53.0076
      66 -18.1637      67 -18.3183      68 -18.0507      69 -18.1642      70 -18.1359
      71 -18.3477      72 -19.0580      73 -18.5174      74 -18.2058      75 -18.2535
      76 -18.3753      77 -18.0759      78 -18.0966      79 -17.8649      80 -18.2941
      81 -18.7827      82 -18.2746      83 -18.2392      84-111.7861      85-111.9894
      86-111.9155      87-111.8740      88-111.8981      89-111.9414      90-112.3863
```

The point-charge model gives +0.168 eV for the images. Beyond 4.64 Å the 72 far atoms' potentials differ from the model's by +0.128 V, with a scatter of 0.158 V. So E_corr = 0.168 − (+1)(0.128) = +0.040 eV.

E_defect − E_perfect = −698.6630 − (−718.9860) = 20.323 eV.

With the second sampling of k the same atoms gave this.

```
   1 F= -.69873863E+03 E0= -.69873863E+03  d E =-.135604E-32
```

There the difference is −698.7386 − (−718.9841) = 20.246 eV. The error bar is √(0.077² + 0.158² + 0.030²), which is rounded to 0.18 eV.

Against the pure elements, with E_F = 0, E_f = 20.323 + (0.040) + (−24.336) − (−3.399) + (+1)(−0.553) = −1.13 ± 0.18 eV. It becomes −1.13 + (−0.21) − (0.06) = −1.40 eV when fixed by the rival phases.

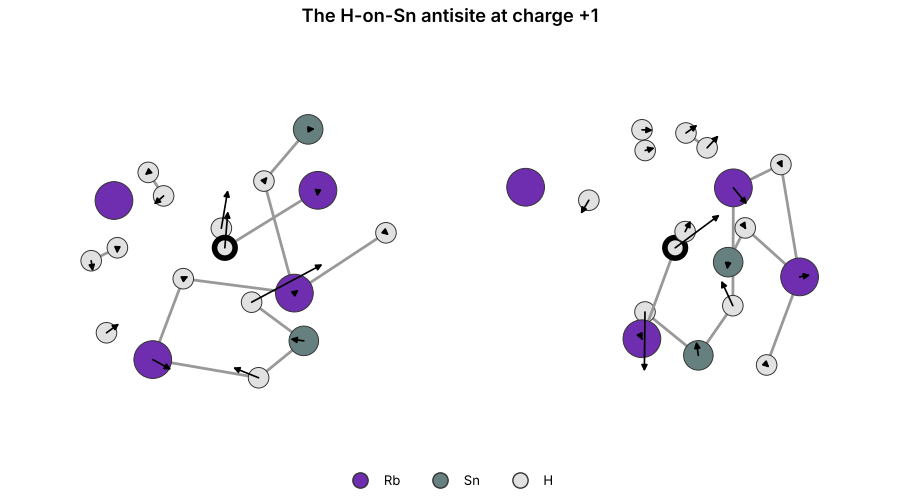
The relaxed atoms within 4.5 Å of the H-on-Sn antisite at charge +1, in two views. The defect's own atom has a thick black ring. An arrow starts at an atom's new place and shows the move that brought it there, at true scale, where that is over 0.1 Å.

##### Charge 0

VASP printed this energy after each step of the relaxation, in eV, and then these last iterations.

```
   1 F= -.69657377E+03 E0= -.69657371E+03  d E =-.106729E-03  mag=    -1.0036
   1 F= -.69653075E+03 E0= -.69653075E+03  d E =-.696531E+03  mag=    -0.9999
   2 F= -.69669705E+03 E0= -.69669705E+03  d E =-.696697E+03  mag=    -1.0000
   3 F= -.69679319E+03 E0= -.69679319E+03  d E =-.696793E+03  mag=    -1.0000
   4 F= -.69675989E+03 E0= -.69675989E+03  d E =-.696760E+03  mag=    -1.0000
   5 F= -.69684635E+03 E0= -.69684635E+03  d E =-.696846E+03  mag=    -1.0000
   6 F= -.69683642E+03 E0= -.69683642E+03  d E =-.696836E+03  mag=    -1.0000
   7 F= -.69686327E+03 E0= -.69686327E+03  d E =-.696863E+03  mag=    -1.0001
   8 F= -.69686249E+03 E0= -.69686249E+03  d E =-.696862E+03  mag=    -1.0000
   9 F= -.69688423E+03 E0= -.69688423E+03  d E =-.696884E+03  mag=    -1.0000
  10 F= -.69687995E+03 E0= -.69687995E+03  d E =-.696880E+03  mag=    -1.0000
  11 F= -.69690499E+03 E0= -.69690499E+03  d E =-.696905E+03  mag=    -1.0000
  12 F= -.69690666E+03 E0= -.69690666E+03  d E =-.696907E+03  mag=    -1.0000
  13 F= -.69692985E+03 E0= -.69692985E+03  d E =-.696930E+03  mag=    -1.0000
  14 F= -.69692954E+03 E0= -.69692954E+03  d E =-.696930E+03  mag=    -1.0000
  15 F= -.69694887E+03 E0= -.69694887E+03  d E =-.696949E+03  mag=    -1.0000
  16 F= -.69695283E+03 E0= -.69695283E+03  d E =-.696953E+03  mag=    -1.0000
  17 F= -.69696837E+03 E0= -.69696837E+03  d E =-.696968E+03  mag=    -1.0000
  18 F= -.69697761E+03 E0= -.69697761E+03  d E =-.696978E+03  mag=    -1.0000
  19 F= -.69699585E+03 E0= -.69699585E+03  d E =-.696996E+03  mag=    -1.0000
  20 F= -.69702636E+03 E0= -.69702636E+03  d E =-.697026E+03  mag=    -1.0000
  21 F= -.69705750E+03 E0= -.69705750E+03  d E =-.697057E+03  mag=    -1.0000
  22 F= -.69708920E+03 E0= -.69708920E+03  d E =-.697089E+03  mag=    -1.0000
  23 F= -.69708262E+03 E0= -.69708262E+03  d E =-.697083E+03  mag=    -1.0000
  24 F= -.69707768E+03 E0= -.69707768E+03  d E =-.697078E+03  mag=    -1.0000
  25 F= -.69706358E+03 E0= -.69706358E+03  d E =-.697064E+03  mag=    -1.0000
  26 F= -.69714227E+03 E0= -.69714227E+03  d E =-.697142E+03  mag=    -1.0000
  27 F= -.69713317E+03 E0= -.69713317E+03  d E =-.697133E+03  mag=    -1.0000
  28 F= -.69717640E+03 E0= -.69717640E+03  d E =-.697176E+03  mag=    -1.0000
  29 F= -.69717313E+03 E0= -.69717313E+03  d E =-.697173E+03  mag=    -1.0000
  30 F= -.69719179E+03 E0= -.69719179E+03  d E =-.697192E+03  mag=    -1.0000
  31 F= -.69719304E+03 E0= -.69719304E+03  d E =-.697193E+03  mag=    -1.0000
  32 F= -.69720646E+03 E0= -.69720646E+03  d E =-.697206E+03  mag=    -1.0000
  33 F= -.69720722E+03 E0= -.69720722E+03  d E =-.697207E+03  mag=    -1.0000
  34 F= -.69721607E+03 E0= -.69721607E+03  d E =-.697216E+03  mag=    -1.0000
  35 F= -.69721511E+03 E0= -.69721511E+03  d E =-.697215E+03  mag=    -1.0000
  36 F= -.69722140E+03 E0= -.69722140E+03  d E =-.697221E+03  mag=    -1.0000
  37 F= -.69722131E+03 E0= -.69722131E+03  d E =-.697221E+03  mag=    -1.0000
  38 F= -.69722573E+03 E0= -.69722573E+03  d E =-.697226E+03  mag=    -1.0000
  39 F= -.69722642E+03 E0= -.69722642E+03  d E =-.697226E+03  mag=    -1.0000
  40 F= -.69723275E+03 E0= -.69723275E+03  d E =-.697233E+03  mag=    -1.0000
  41 F= -.69723807E+03 E0= -.69723807E+03  d E =-.697238E+03  mag=    -1.0000
  42 F= -.69724892E+03 E0= -.69724892E+03  d E =-.697249E+03  mag=    -1.0000
  43 F= -.69724933E+03 E0= -.69724933E+03  d E =-.697249E+03  mag=    -1.0000
  44 F= -.69725551E+03 E0= -.69725551E+03  d E =-.697256E+03  mag=    -1.0000
  45 F= -.69726010E+03 E0= -.69726010E+03  d E =-.697260E+03  mag=    -1.0000
  46 F= -.69726460E+03 E0= -.69726460E+03  d E =-.697265E+03  mag=    -1.0000
  47 F= -.69726937E+03 E0= -.69726937E+03  d E =-.697269E+03  mag=    -1.0000
  48 F= -.69727125E+03 E0= -.69727125E+03  d E =-.697271E+03  mag=    -1.0000
  49 F= -.69727261E+03 E0= -.69727261E+03  d E =-.697273E+03  mag=    -1.0000
  50 F= -.69727394E+03 E0= -.69727394E+03  d E =-.697274E+03  mag=    -1.0000
   1 F= -.69727461E+03 E0= -.69727461E+03  d E =-.137850E-14  mag=    -1.0000

       N       E                     dE             d eps       ncg     rms          rms(c)
DAV:   1    -0.697389776295E+03   -0.69739E+03   -0.36154E+00   900   0.484E+00    0.174E+00
DAV:   2    -0.697297658630E+03    0.92118E-01   -0.29515E-01   960   0.158E+00    0.101E+00
DAV:   3    -0.697274282943E+03    0.23376E-01   -0.16778E-01   975   0.117E+00    0.371E-01
DAV:   4    -0.697275217308E+03   -0.93436E-03   -0.28180E-02   945   0.472E-01    0.204E-01
DAV:   5    -0.697274587988E+03    0.62932E-03   -0.30135E-03   885   0.207E-01    0.606E-02
DAV:   6    -0.697274610102E+03   -0.22114E-04   -0.12700E-03   885   0.929E-02
   1 F= -.69727461E+03 E0= -.69727461E+03  d E =-.137850E-14  mag=    -1.0000

  free  energy   TOTEN  =      -697.27461010 eV
  energy  without entropy=     -697.27461010  energy(sigma->0) =     -697.27461010
```

It started from PET-MAD's structure, slightly shaken. In 52 steps F fell by 0.70 eV, E0 ended at −697.2746 eV, and the largest force ended at 0.058 eV/Å. The cell's moment is −1.00 μB. The relaxation and the second sampling of k took 23 min of wall time on 60 CPU cores.

Its atoms are H 1 to 55, Ca 56 to 65, Rb 66 to 83 and Sn 84 to 90. These are the relaxed atoms nearest to the defect, and any others that moved far or hold much spin, with the moments that VASP found in their spheres.

| Atom | From the defect (Å) | Offset x, y, z (Å) | Moved (Å) | Moment (μB) |
|---|---|---|---|---|
| H55 (the defect's) | 0.00 | 0.00 0.00 0.00 | 2.04 | 0.00 |
| H32 | 0.75 | −0.66 0.36 0.06 | 1.72 | 0.00 |
| H14 | 2.53 | 0.72 1.74 1.69 | 0.36 | 0.00 |
| H6 | 2.99 | −1.88 1.32 1.90 | 0.44 | 0.00 |
| Rb80 | 3.05 | −1.05 −2.10 −1.95 | 0.17 | −0.02 |
| H27 | 3.19 | −2.92 −0.83 0.99 | 0.23 | 0.00 |
| Rb72 | 3.20 | 1.87 2.22 −1.35 | 0.34 | −0.05 |
| H1 | 3.23 | 1.21 2.19 2.04 | 0.31 | 0.00 |
| H19 | 3.27 | −2.02 2.01 1.62 | 0.45 | 0.00 |
| Sn90 | 3.28 | 1.79 −2.70 0.48 | 1.24 | −0.02 |
| H54 | 3.41 | 2.95 −1.35 1.06 | 0.60 | −0.02 |
| H30 | 3.99 | −1.21 −0.20 3.80 | 0.13 | 0.00 |
| Rb83 | 4.09 | −1.41 −2.91 2.50 | 0.23 | −0.01 |
| Sn89 | 4.12 | −0.94 1.27 −3.80 | 0.20 | 0.00 |
| Rb73 | 4.14 | 1.86 −0.44 3.68 | 0.54 | 0.00 |
| H33 | 4.22 | 3.94 0.87 1.23 | 0.47 | −0.01 |
| H49 | 4.30 | 1.81 −3.15 2.30 | 0.65 | −0.01 |
| H46 | 4.32 | 3.90 1.57 0.97 | 0.51 | 0.00 |
| H34 | 4.94 | 3.24 −3.73 0.17 | 0.42 | 0.00 |
| Rb66 | 5.25 | −0.87 2.97 4.24 | 0.32 | 0.00 |
| H41 | 5.74 | −5.31 1.85 1.14 | 0.31 | 0.00 |
| H28 | 5.74 | −4.98 2.44 1.47 | 0.39 | 0.00 |
| Ca61 | 6.20 | −1.66 −0.96 5.89 | 0.31 | 0.00 |
| Rb67 | 6.33 | −4.09 −1.12 −4.70 | 0.37 | 0.00 |

VASP's levels round the last filled one were these, in eV.

```
 spin component 1
 k-point     1 :       0.2300    0.3530    0.4170
  band No.  band energies     occupation
    184      -1.7942      1.00000
    185      -1.5538      1.00000
    186      -1.4145      1.00000
    187      -1.0393      1.00000
    188      -0.6555      1.00000
    189      -0.4776      1.00000
    190       1.5363      0.00000
    191       1.6661      0.00000
    192       1.8030      0.00000
    193       1.8475      0.00000
    194       1.9263      0.00000
    195       2.0366      0.00000
 spin component 2
 k-point     1 :       0.2300    0.3530    0.4170
  band No.  band energies     occupation
    185      -1.5885      1.00000
    186      -1.4301      1.00000
    187      -1.0505      1.00000
    188      -0.6797      1.00000
    189      -0.5043      1.00000
    190       1.0915      1.00000
    191       1.6065      0.00000
    192       1.7007      0.00000
    193       1.7759      0.00000
    194       1.8707      0.00000
    195       1.9828      0.00000
    196       2.0091      0.00000
```

The mean potential at the atoms differs from the perfect cell's so that +0.164 eV is added to each, and the perfect cell's highest filled level, −0.388 eV, is taken away. The shares are from VASP's projections on the atoms.

| Spin | Band | Level (eV) | Filling | Atoms spanned | Largest shares |
|---|---|---|---|---|---|
| up | 189 | 0.07 | 1.00 | 8.8 | Sn84 19%, Sn89 15%, Sn88 14% |
| up | 190 | 2.09 | 0.00 | 19.2 | Rb72 13%, Sn90 8%, Sn86 8% |
| down | 190 | 1.64 | 1.00 | 13.4 | Rb72 16%, Sn90 14%, Sn85 8% |
| down | 191 | 2.16 | 0.00 | 22.3 | Rb72 11%, Sn85 9%, Sn89 6% |

E_defect − E_perfect = −697.2746 − (−718.9860) = 21.711 eV.

With the second sampling of k the same atoms gave this.

```
   1 F= -.69722321E+03 E0= -.69722321E+03  d E =-.500508E-24  mag=    -0.9988
```

There the difference is −697.2232 − (−718.9841) = 21.761 eV. The error bar is √(0.050² + 0.001²), which is rounded to 0.05 eV.

Against the pure elements, with E_F = 0, E_f = 21.711 + (−24.336) − (−3.399) = 0.77 ± 0.05 eV. It becomes 0.77 + (−0.21) − (0.06) = 0.51 eV when fixed by the rival phases.

##### Charge −1

VASP printed this energy after each step of the relaxation, in eV, and then these last iterations.

```
   1 F= -.69250175E+03 E0= -.69250175E+03  d E =-.194488E-48
   1 F= -.69336252E+03 E0= -.69336252E+03  d E =-.693363E+03
   2 F= -.69396730E+03 E0= -.69396730E+03  d E =-.693967E+03
   3 F= -.69443351E+03 E0= -.69443351E+03  d E =-.694434E+03
   4 F= -.69464055E+03 E0= -.69464055E+03  d E =-.694641E+03
   5 F= -.69492374E+03 E0= -.69492374E+03  d E =-.694924E+03
   6 F= -.69516023E+03 E0= -.69516023E+03  d E =-.695160E+03
   7 F= -.69540835E+03 E0= -.69540835E+03  d E =-.695408E+03
   8 F= -.69555673E+03 E0= -.69555673E+03  d E =-.695557E+03
   9 F= -.69557800E+03 E0= -.69557800E+03  d E =-.695578E+03
  10 F= -.69566198E+03 E0= -.69566198E+03  d E =-.695662E+03
  11 F= -.69570224E+03 E0= -.69570224E+03  d E =-.695702E+03
  12 F= -.69572154E+03 E0= -.69572154E+03  d E =-.695722E+03
  13 F= -.69574907E+03 E0= -.69574907E+03  d E =-.695749E+03
  14 F= -.69577245E+03 E0= -.69577245E+03  d E =-.695772E+03
  15 F= -.69578958E+03 E0= -.69578958E+03  d E =-.695790E+03
  16 F= -.69580461E+03 E0= -.69580461E+03  d E =-.695805E+03
  17 F= -.69582023E+03 E0= -.69582023E+03  d E =-.695820E+03
  18 F= -.69582339E+03 E0= -.69582339E+03  d E =-.695823E+03
  19 F= -.69584283E+03 E0= -.69584283E+03  d E =-.695843E+03
  20 F= -.69584319E+03 E0= -.69584319E+03  d E =-.695843E+03
  21 F= -.69585445E+03 E0= -.69585445E+03  d E =-.695854E+03
  22 F= -.69585880E+03 E0= -.69585880E+03  d E =-.695859E+03
  23 F= -.69586566E+03 E0= -.69586566E+03  d E =-.695866E+03
  24 F= -.69586818E+03 E0= -.69586818E+03  d E =-.695868E+03
  25 F= -.69587273E+03 E0= -.69587273E+03  d E =-.695873E+03
  26 F= -.69587506E+03 E0= -.69587506E+03  d E =-.695875E+03
  27 F= -.69587907E+03 E0= -.69587907E+03  d E =-.695879E+03
  28 F= -.69588256E+03 E0= -.69588256E+03  d E =-.695883E+03
  29 F= -.69588675E+03 E0= -.69588675E+03  d E =-.695887E+03
  30 F= -.69589062E+03 E0= -.69589062E+03  d E =-.695891E+03
  31 F= -.69589249E+03 E0= -.69589249E+03  d E =-.695892E+03
  32 F= -.69589682E+03 E0= -.69589682E+03  d E =-.695897E+03
  33 F= -.69589884E+03 E0= -.69589884E+03  d E =-.695899E+03
  34 F= -.69590297E+03 E0= -.69590297E+03  d E =-.695903E+03
  35 F= -.69590395E+03 E0= -.69590395E+03  d E =-.695904E+03
  36 F= -.69590688E+03 E0= -.69590688E+03  d E =-.695907E+03
  37 F= -.69590774E+03 E0= -.69590774E+03  d E =-.695908E+03
  38 F= -.69591060E+03 E0= -.69591060E+03  d E =-.695911E+03
  39 F= -.69591111E+03 E0= -.69591111E+03  d E =-.695911E+03
  40 F= -.69591300E+03 E0= -.69591300E+03  d E =-.695913E+03
  41 F= -.69591385E+03 E0= -.69591385E+03  d E =-.695914E+03
   1 F= -.69591567E+03 E0= -.69591567E+03  d E =-.386707E-49

       N       E                     dE             d eps       ncg     rms          rms(c)
DAV:   1    -0.696066837406E+03   -0.69607E+03   -0.43854E+00   432   0.536E+00    0.190E+00
DAV:   2    -0.695944953840E+03    0.12188E+00   -0.37519E-01   436   0.180E+00    0.105E+00
DAV:   3    -0.695914066288E+03    0.30888E-01   -0.22508E-01   464   0.137E+00    0.378E-01
DAV:   4    -0.695915889198E+03   -0.18229E-02   -0.35530E-02   448   0.508E-01    0.219E-01
DAV:   5    -0.695915689460E+03    0.19974E-03   -0.33274E-03   424   0.204E-01    0.609E-02
DAV:   6    -0.695915674447E+03    0.15013E-04   -0.12369E-03   360   0.100E-01
   1 F= -.69591567E+03 E0= -.69591567E+03  d E =-.386707E-49

  free  energy   TOTEN  =      -695.91567445 eV
  energy  without entropy=     -695.91567445  energy(sigma->0) =     -695.91567445
```

It started from the perfect crystal's positions, slightly shaken. In 43 steps F fell by 3.41 eV, E0 ended at −695.9157 eV, and the largest force ended at 0.110 eV/Å. Its electrons are even in number, and this run had no unpaired spins. The relaxation and the second sampling of k took 39 min of wall time on 16 CPU cores.

Its atoms are H 1 to 55, Ca 56 to 65, Rb 66 to 83 and Sn 84 to 90. These are the relaxed atoms nearest to the defect, and any others that moved far.

| Atom | From the defect (Å) | Offset x, y, z (Å) | Moved (Å) |
|---|---|---|---|
| H55 (the defect's) | 0.00 | 0.00 0.00 0.00 | 1.83 |
| Sn90 | 1.78 | 0.43 −1.70 0.29 | 0.55 |
| H49 | 2.48 | 0.73 −1.21 2.04 | 0.22 |
| H34 | 2.61 | 2.18 −1.43 −0.05 | 0.11 |
| H32 | 2.73 | −1.19 2.39 0.56 | 0.60 |
| Rb80 | 2.84 | −2.03 0.78 −1.83 | 0.42 |
| H54 | 3.11 | 2.31 2.01 0.52 | 0.86 |
| Rb83 | 3.15 | −2.31 0.01 2.14 | 0.27 |
| Rb73 | 3.63 | 0.58 2.12 2.89 | 1.04 |
| Sn88 | 3.83 | 0.52 −1.74 −3.37 | 0.12 |
| Rb71 | 3.84 | 3.26 0.71 −1.90 | 0.37 |
| H7 | 4.05 | −3.76 −1.50 0.04 | 0.21 |
| Rb74 | 4.17 | 3.54 0.01 2.20 | 0.19 |
| Rb72 | 4.26 | 0.81 4.11 −0.78 | 1.30 |
| H29 | 4.33 | 2.28 −2.02 −3.08 | 0.39 |
| H27 | 4.52 | −4.02 2.01 0.49 | 0.69 |
| H14 | 4.61 | −0.72 4.28 1.56 | 0.53 |
| H46 | 4.74 | −0.99 −4.23 1.89 | 1.05 |
| H33 | 4.79 | 2.39 3.81 1.64 | 0.59 |
| H1 | 5.20 | −0.31 4.86 1.84 | 0.42 |
| Rb81 | 5.39 | 3.85 −3.59 −1.15 | 0.32 |
| Sn87 | 5.62 | −5.37 1.56 −0.59 | 0.44 |
| H5 | 5.77 | 5.31 2.17 0.60 | 0.40 |
| H19 | 5.86 | −3.39 4.54 1.50 | 0.51 |

VASP's levels round the last filled one were these, in eV.

```
 k-point     1 :       0.2300    0.3530    0.4170
  band No.  band energies     occupation
    185      -1.4782      2.00000
    186      -1.0623      2.00000
    187      -0.9561      2.00000
    188      -0.7975      2.00000
    189      -0.7527      2.00000
    190      -0.5713      2.00000
    191       1.5814      0.00000
    192       1.6178      0.00000
    193       1.7312      0.00000
    194       1.8178      0.00000
    195       1.8721      0.00000
    196       1.9573      0.00000
```

The mean potential at the atoms differs from the perfect cell's so that +0.119 eV is added to each, and the perfect cell's highest filled level, −0.388 eV, is taken away. The shares are from VASP's projections on the atoms.

| Band | Level (eV) | Filling | Atoms spanned | Largest shares |
|---|---|---|---|---|
| 190 | −0.06 | 1.00 | 6.6 | Sn84 27%, Sn89 24%, H36 11% |
| 191 | 2.09 | 0.00 | 32.7 | Sn85 6%, Sn90 5%, Ca57 4% |

VASP's potentials at the atoms were these, in eV.

```
       1 -40.3991       2 -38.4343       3 -36.1319       4 -38.5062       5 -38.3139
       6 -40.1991       7 -38.4900       8 -38.4111       9 -35.3569      10 -37.1098
      11 -36.1939      12 -38.4812      13 -36.5179      14 -40.4781      15 -36.9572
      16 -36.5269      17 -36.4024      18 -35.9850      19 -40.2152      20 -36.8600
      21 -36.8513      22 -38.2158      23 -36.3254      24 -36.6578      25 -36.5180
      26 -36.9076      27 -38.3086      28 -40.8368      29 -38.5642      30 -36.1156
      31 -38.5297      32 -34.9233      33 -40.1543      34 -38.5941      35 -38.4213
      36 -35.3080      37 -37.1307      38 -36.2717      39 -38.5471      40 -36.5096
      41 -40.7966      42 -36.9532      43 -36.5304      44 -36.3598      45 -35.8867
      46 -40.0692      47 -36.8678      48 -36.8477      49 -38.3228      50 -36.3967
      51 -36.6442      52 -36.5358      53 -36.8214      54 -34.8758      55 -38.2734
      56 -53.2895      57 -52.9334      58 -52.8712      59 -53.3016      60 -53.2373
      61 -53.2516      62 -52.9912      63 -52.8489      64 -53.2794      65 -53.1989
      66 -18.3389      67 -18.5086      68 -18.2216      69 -18.5367      70 -18.3635
      71 -18.1811      72 -18.3336      73 -18.3914      74 -18.2693      75 -18.3015
      76 -18.4120      77 -18.2897      78 -18.5566      79 -18.3299      80 -18.1072
      81 -18.8547      82 -18.6095      83 -18.3784      84-111.8460      85-112.0131
      86-111.9326      87-111.7613      88-111.9167      89-111.9876      90-112.0707
```

H54, 3.1 Å away, lies 3.2 V from the far atoms' median. So the alignment leaves out H33. H32, 2.7 Å away, lies 3.1 V from the far atoms' median. So the alignment leaves out H6.

The point-charge model gives +0.168 eV for the images. Beyond 4.64 Å the 71 remaining far atoms' potentials differ from the model's by +0.137 V, with a scatter of 0.069 V. So E_corr = 0.168 − (−1)(0.137) = +0.306 eV.

E_defect − E_perfect = −695.9157 − (−718.9860) = 23.070 eV.

With the second sampling of k the same atoms gave this.

```
   1 F= -.69596538E+03 E0= -.69596538E+03  d E =-.761144E-25
```

There the difference is −695.9654 − (−718.9841) = 23.019 eV. The error bar is √(0.052² + 0.069² + 0.005²), which is rounded to 0.09 eV.

Against the pure elements, with E_F = 0, E_f = 23.070 + (0.306) + (−24.336) − (−3.399) + (−1)(−0.553) = 2.99 ± 0.09 eV. It becomes 2.99 + (−0.21) − (0.06) = 2.72 eV when fixed by the rival phases.

##### Its transition levels

Its lowest states cross where E_F = (0.77 − (−1.13))/1 = 1.90 eV, from +1 to 0 and E_F = (2.99 − (0.77))/1 = 2.22 eV, from 0 to −1.

### Self-trapping

A carrier can trap itself in the perfect crystal, if the ions' relaxation pays for its confinement. To test that, it's added to the perfect supercell and started on one ion of the kind that makes up its band's edge, which needn't be the best site.

#### An added hole

VASP printed this energy after each step of the relaxation, in eV, and then these last iterations.

```
   1 F= -.71824857E+03 E0= -.71824857E+03  d E =-.236775E-12  mag=     1.0000
   1 F= -.71822966E+03 E0= -.71822966E+03  d E =-.718230E+03  mag=     0.9996
   2 F= -.71845112E+03 E0= -.71845112E+03  d E =-.718451E+03  mag=     1.0001
   3 F= -.71842556E+03 E0= -.71842556E+03  d E =-.718426E+03  mag=     1.0000
   4 F= -.71856278E+03 E0= -.71856278E+03  d E =-.718563E+03  mag=     1.0002
   5 F= -.71862743E+03 E0= -.71862743E+03  d E =-.718627E+03  mag=     1.0000
   6 F= -.71863082E+03 E0= -.71863082E+03  d E =-.718631E+03  mag=     1.0000
   7 F= -.71873314E+03 E0= -.71873314E+03  d E =-.718733E+03  mag=     1.0001
   8 F= -.71887845E+03 E0= -.71887845E+03  d E =-.718878E+03  mag=     1.0003
   9 F= -.71888645E+03 E0= -.71888645E+03  d E =-.718886E+03  mag=     0.9996
  10 F= -.71900083E+03 E0= -.71900083E+03  d E =-.719001E+03  mag=     1.0002
  11 F= -.71902946E+03 E0= -.71902946E+03  d E =-.719029E+03  mag=     1.0000
  12 F= -.71906937E+03 E0= -.71906937E+03  d E =-.719069E+03  mag=     0.9999
  13 F= -.71905375E+03 E0= -.71905375E+03  d E =-.719054E+03  mag=     1.0000
  14 F= -.71909104E+03 E0= -.71909104E+03  d E =-.719091E+03  mag=     0.9999
  15 F= -.71908440E+03 E0= -.71908440E+03  d E =-.719084E+03  mag=     1.0000
  16 F= -.71909623E+03 E0= -.71909623E+03  d E =-.719096E+03  mag=     1.0001
  17 F= -.71909412E+03 E0= -.71909412E+03  d E =-.719094E+03  mag=     1.0001
  18 F= -.71909838E+03 E0= -.71909838E+03  d E =-.719098E+03  mag=     1.0000
  19 F= -.71909343E+03 E0= -.71909343E+03  d E =-.719093E+03  mag=     0.9999
  20 F= -.71909990E+03 E0= -.71909990E+03  d E =-.719100E+03  mag=     1.0000
  21 F= -.71909689E+03 E0= -.71909689E+03  d E =-.719097E+03  mag=     1.0000
  22 F= -.71910092E+03 E0= -.71910092E+03  d E =-.719101E+03  mag=     1.0000
   1 F= -.71910058E+03 E0= -.71910058E+03  d E =-.294078E-15  mag=     1.0000

       N       E                     dE             d eps       ncg     rms          rms(c)
DAV:   1    -0.719153406174E+03   -0.71915E+03   -0.22101E+00   960   0.380E+00    0.148E+00
DAV:   2    -0.719112847967E+03    0.40558E-01   -0.16118E-01   900   0.129E+00    0.910E-01
DAV:   3    -0.719100532457E+03    0.12316E-01   -0.96297E-02   960   0.102E+00    0.354E-01
DAV:   4    -0.719101015856E+03   -0.48340E-03   -0.18626E-02   900   0.382E-01    0.197E-01
DAV:   5    -0.719100602982E+03    0.41287E-03   -0.10737E-03   810   0.145E-01    0.468E-02
DAV:   6    -0.719100580558E+03    0.22424E-04   -0.67885E-04   780   0.737E-02
   1 F= -.71910058E+03 E0= -.71910058E+03  d E =-.294078E-15  mag=     1.0000

  free  energy   TOTEN  =      -719.10058056 eV
  energy  without entropy=     -719.10058056  energy(sigma->0) =     -719.10058056
```

It started from the perfect crystal's positions, with the bonds round one or two ions bent to hold the extra charge, slightly shaken. In 24 steps F fell by 0.85 eV, E0 ended at −719.1006 eV, and the largest force ended at 0.052 eV/Å. The cell's moment is 1.00 μB. The relaxation and the second sampling of k took 16 min of wall time on 60 CPU cores.

Its atoms are H 1 to 54, Ca 55 to 64, Rb 65 to 82 and Sn 83 to 90. These are the relaxed atoms nearest to the carrier, which is placed at the centre of the change in the moments, and any others that moved far or hold much spin, with the moments that VASP found in their spheres.

| Atom | From the carrier (Å) | Offset x, y, z (Å) | Moved (Å) | Moment (μB) |
|---|---|---|---|---|
| Sn83 | 0.13 | −0.10 −0.03 0.06 | 0.08 | 0.27 |
| H2 | 1.71 | 1.67 −0.10 0.35 | 0.14 | −0.01 |
| H8 | 1.75 | 0.25 0.26 −1.71 | 0.18 | −0.01 |
| Sn88 | 3.37 | −0.06 −3.32 −0.56 | 0.44 | 0.05 |
| Sn85 | 3.71 | −0.13 0.47 3.67 | 0.04 | 0.00 |
| Rb76 | 3.72 | −2.96 −0.10 −2.26 | 0.09 | 0.00 |
| H39 | 3.73 | 1.18 −3.03 −1.84 | 0.14 | 0.00 |
| Rb66 | 3.75 | −0.07 3.26 −1.86 | 0.24 | 0.02 |
| H7 | 3.78 | 1.64 0.31 3.39 | 0.06 | 0.00 |
| H31 | 3.78 | −1.36 −3.05 −1.78 | 0.26 | 0.00 |
| Rb67 | 3.81 | 3.04 −0.21 −2.30 | 0.21 | 0.00 |
| Rb80 | 3.99 | −2.89 −1.83 2.06 | 0.05 | 0.00 |
| Rb70 | 4.04 | −2.93 2.43 1.34 | 0.03 | 0.00 |
| H9 | 4.10 | −2.82 2.57 −1.50 | 0.09 | 0.00 |
| Rb79 | 4.14 | 3.05 2.29 1.60 | 0.31 | 0.01 |
| H36 | 4.87 | 3.12 3.57 −1.13 | 0.97 | 0.05 |

VASP's levels round the last filled one were these, in eV.

```
 spin component 1
 k-point     1 :       0.2300    0.3530    0.4170
  band No.  band energies     occupation
    191      -1.5110      1.00000
    192      -1.4334      1.00000
    193      -0.8082      1.00000
    194      -0.7529      1.00000
    195      -0.6225      1.00000
    196      -0.3861      1.00000
    197       1.8108      0.00000
    198       1.8722      0.00000
    199       1.9443      0.00000
    200       2.0790      0.00000
    201       2.1751      0.00000
    202       2.1892      0.00000
 spin component 2
 k-point     1 :       0.2300    0.3530    0.4170
  band No.  band energies     occupation
    190      -1.5890      1.00000
    191      -1.4564      1.00000
    192      -1.4190      1.00000
    193      -0.7905      1.00000
    194      -0.7308      1.00000
    195      -0.5742      1.00000
    196       0.5829      0.00000
    197       1.8439      0.00000
    198       1.9023      0.00000
    199       1.9718      0.00000
    200       2.0942      0.00000
    201       2.1969      0.00000
```

The mean potential at the atoms differs from the perfect cell's so that −0.005 eV is added to each, and the perfect cell's highest filled level, −0.388 eV, is taken away. The shares are from VASP's projections on the atoms.

| Spin | Band | Level (eV) | Filling | Atoms spanned | Largest shares |
|---|---|---|---|---|---|
| up | 196 | 0.00 | 1.00 | 5.5 | Sn83 38%, Sn88 15%, H36 6% |
| up | 197 | 2.19 | 0.00 | 20.3 | Sn83 11%, Sn85 9%, Rb80 6% |
| down | 195 | −0.19 | 1.00 | 5.9 | Sn84 28%, Sn87 27%, H9 10% |
| down | 196 | 0.97 | 0.00 | 3.4 | Sn83 50%, Sn88 18%, H36 8% |

VASP's potentials at the atoms were these, in eV.

```
       1 -40.4579       2 -38.6876       3 -35.7857       4 -38.3686       5 -38.1717
       6 -39.9562       7 -38.2947       8 -38.4046       9 -35.2474      10 -36.7669
      11 -35.9779      12 -38.3548      13 -36.1157      14 -40.4369      15 -36.6333
      16 -36.1862      17 -36.0192      18 -35.6811      19 -40.0012      20 -36.4982
      21 -36.4433      22 -37.9958      23 -36.0332      24 -36.2187      25 -36.1158
      26 -36.5275      27 -38.1498      28 -40.4176      29 -38.4909      30 -35.7987
      31 -38.6768      32 -38.1549      33 -39.9823      34 -38.2755      35 -38.2136
      36 -38.1839      37 -36.7148      38 -35.8621      39 -38.6770      40 -36.1191
      41 -40.4013      42 -36.5816      43 -36.2708      44 -36.0026      45 -35.7183
      46 -40.0314      47 -36.5028      48 -36.4805      49 -37.9683      50 -35.9796
      51 -36.2149      52 -36.0972      53 -36.5394      54 -38.1612      55 -52.8970
      56 -52.6445      57 -52.5303      58 -52.9213      59 -52.8285      60 -52.9193
      61 -52.5684      62 -52.5101      63 -52.9277      64 -52.8512      65 -17.9783
      66 -18.4123      67 -18.4297      68 -18.2505      69 -18.0398      70 -18.1104
      71 -18.4729      72 -18.1137      73 -17.9778      74 -17.9633      75 -18.3957
      76 -18.0276      77 -18.1410      78 -18.2259      79 -18.4578      80 -18.5037
      81 -18.1319      82 -18.0221      83-112.1722      84-111.8272      85-111.6640
      86-111.5982      87-111.7500      88-112.3797      89-111.6213      90-111.5634
```

H36, 4.9 Å away, lies 2.9 V from the far atoms' median. So the alignment leaves out H36.

The point-charge model gives +0.168 eV for the images. Beyond 4.64 Å the 70 remaining far atoms' potentials differ from the model's by −0.004 V, with a scatter of 0.057 V. So E_corr = 0.168 − (+1)(−0.004) = +0.172 eV.

E_defect − E_perfect = −719.1006 − (−718.9860) = −0.115 eV.

With the second sampling of k the same atoms gave this.

```
   1 F= -.71908941E+03 E0= -.71908941E+03  d E =-.769799E-28  mag=     1.0000
```

There the difference is −719.0894 − (−718.9841) = −0.105 eV. The error bar is √(0.009² + 0.057² + 0.001²), which is rounded to 0.06 eV.

Against a free hole at the band's edge its energy is −0.115 + 0.172 + (+1)(−0.553) = −0.50 ± 0.06 eV, or −0.28 eV with the edge of r²SCAN+rVV10. A negative value means that it traps itself.

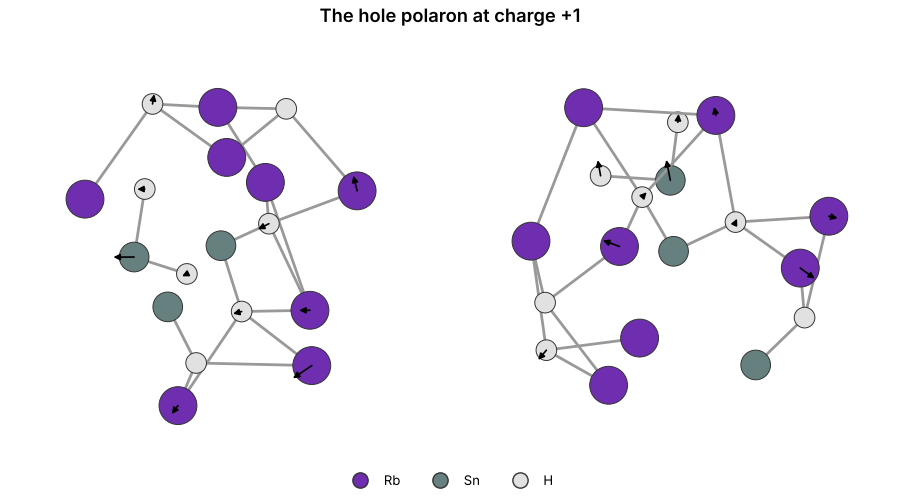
The relaxed atoms within 4.5 Å of the hole polaron at charge +1, in two views. An arrow starts at an atom's new place and shows the move that brought it there, 2 times enlarged, where that is over 0.1 Å.

#### An added electron

VASP printed this energy after each step of the relaxation, in eV, and then these last iterations.

```
   1 F= -.71710074E+03 E0= -.71709582E+03  d E =-.983985E-02  mag=     0.9890
   1 F= -.71690267E+03 E0= -.71689764E+03  d E =-.716903E+03  mag=     0.9959
   2 F= -.71716083E+03 E0= -.71715605E+03  d E =-.717161E+03  mag=     1.0038
   3 F= -.71715729E+03 E0= -.71715303E+03  d E =-.717157E+03  mag=     1.0070
   4 F= -.71718719E+03 E0= -.71718316E+03  d E =-.717187E+03  mag=     0.9978
   5 F= -.71718920E+03 E0= -.71718560E+03  d E =-.717189E+03  mag=     1.0003
   6 F= -.71720561E+03 E0= -.71720256E+03  d E =-.717206E+03  mag=     0.9982
   7 F= -.71720317E+03 E0= -.71720171E+03  d E =-.717203E+03  mag=     0.9989
   8 F= -.71721891E+03 E0= -.71721802E+03  d E =-.717219E+03  mag=     1.0002
   9 F= -.71721755E+03 E0= -.71721753E+03  d E =-.717218E+03  mag=     0.9995
  10 F= -.71723817E+03 E0= -.71723817E+03  d E =-.717238E+03  mag=     1.0028
  11 F= -.71723496E+03 E0= -.71723496E+03  d E =-.717235E+03  mag=     0.9996
  12 F= -.71725201E+03 E0= -.71725201E+03  d E =-.717252E+03  mag=     0.9988
  13 F= -.71724563E+03 E0= -.71724563E+03  d E =-.717246E+03  mag=     1.0016
  14 F= -.71725777E+03 E0= -.71725777E+03  d E =-.717258E+03  mag=     0.9970
  15 F= -.71725096E+03 E0= -.71725096E+03  d E =-.717251E+03  mag=     0.9984
  16 F= -.71726119E+03 E0= -.71726119E+03  d E =-.717261E+03  mag=     1.0005
  17 F= -.71725659E+03 E0= -.71725659E+03  d E =-.717257E+03  mag=     0.9998
  18 F= -.71726329E+03 E0= -.71726329E+03  d E =-.717263E+03  mag=     1.0002
  19 F= -.71726118E+03 E0= -.71726118E+03  d E =-.717261E+03  mag=     0.9995
  20 F= -.71726446E+03 E0= -.71726446E+03  d E =-.717264E+03  mag=     1.0008
   1 F= -.71726401E+03 E0= -.71726401E+03  d E =-.232477E-14  mag=     1.0000

       N       E                     dE             d eps       ncg     rms          rms(c)
DAV:   1    -0.717403201779E+03   -0.71740E+03   -0.50084E+00   870   0.575E+00    0.219E+00
DAV:   2    -0.717291618159E+03    0.11158E+00   -0.40959E-01   990   0.205E+00    0.136E+00
DAV:   3    -0.717262877945E+03    0.28740E-01   -0.24759E-01  1035   0.160E+00    0.504E-01
DAV:   4    -0.717264385677E+03   -0.15077E-02   -0.42836E-02   900   0.645E-01    0.280E-01
DAV:   5    -0.717264013998E+03    0.37168E-03   -0.42909E-03   990   0.236E-01    0.790E-02
DAV:   6    -0.717264011508E+03    0.24901E-05   -0.13288E-03   840   0.109E-01
   1 F= -.71726401E+03 E0= -.71726401E+03  d E =-.232477E-14  mag=     1.0000

  free  energy   TOTEN  =      -717.26401151 eV
  energy  without entropy=     -717.26401151  energy(sigma->0) =     -717.26401151
```

It started from the perfect crystal's positions, with the bonds round one or two ions bent to hold the extra charge, slightly shaken. In 22 steps F fell by 0.16 eV, E0 ended at −717.2640 eV, and the largest force ended at 0.050 eV/Å. The cell's moment is 1.00 μB. The relaxation and the second sampling of k took 15 min of wall time on 60 CPU cores.

Its atoms are H 1 to 54, Ca 55 to 64, Rb 65 to 82 and Sn 83 to 90. None ended more than 0.50 Å from its place in the perfect crystal.

VASP's levels round the last filled one were these, in eV.

```
 spin component 1
 k-point     1 :       0.2300    0.3530    0.4170
  band No.  band energies     occupation
    192      -1.1913      1.00000
    193      -0.8437      1.00000
    194      -0.7479      1.00000
    195      -0.5064      1.00000
    196      -0.2721      1.00000
    197       1.5052      1.00000
    198       1.7247      0.00000
    199       1.8667      0.00000
    200       1.9556      0.00000
    201       1.9860      0.00000
    202       2.0372      0.00000
    203       2.1016      0.00000
 spin component 2
 k-point     1 :       0.2300    0.3530    0.4170
  band No.  band energies     occupation
    191      -1.2937      1.00000
    192      -1.1335      1.00000
    193      -0.8336      1.00000
    194      -0.7230      1.00000
    195      -0.4952      1.00000
    196      -0.2461      1.00000
    197       1.7222      0.00000
    198       1.8472      0.00000
    199       1.9296      0.00000
    200       1.9976      0.00000
    201       2.0067      0.00000
    202       2.0738      0.00000
```

The mean potential at the atoms differs from the perfect cell's so that +0.015 eV is added to each, and the perfect cell's highest filled level, −0.388 eV, is taken away. The shares are from VASP's projections on the atoms.

| Spin | Band | Level (eV) | Filling | Atoms spanned | Largest shares |
|---|---|---|---|---|---|
| up | 196 | 0.13 | 1.00 | 6.3 | Sn83 27%, Sn88 26%, H36 9% |
| up | 197 | 1.91 | 1.00 | 15.7 | Sn88 14%, Sn83 13%, Rb80 8% |
| up | 198 | 2.13 | 0.00 | 24.3 | Ca55 7%, Ca61 7%, Ca56 6% |
| down | 196 | 0.16 | 1.00 | 5.8 | Sn83 29%, Sn88 27%, H36 9% |
| down | 197 | 2.12 | 0.00 | 22.9 | Ca56 7%, Ca60 6%, Ca61 6% |

The orbital that holds the electron, or part of it, spans 15.7 atoms and lies near the conduction band's edge, so the electron has gone to the band. It didn't trap itself from this one start, though another start might find a trapped state.

### All the formation energies

| Defect | Charge | fixed by the rival phases (eV) | Error bar (eV) |
|---|---|---|---|
| Rb vacancy | +1 | 0.27 | 0.32 |
| Rb vacancy | 0 | 1.05 | 0.02 |
| Rb vacancy | −1 | 2.01 | 0.05 |
| Rb interstitial | +1 | −1.16 | 0.14 |
| Rb interstitial | 0 | 0.75 | 0.03 |
| Rb-on-Ca antisite | +1 | 0.17 | 0.45 |
| Rb-on-Ca antisite | 0 | 0.66 | 0.01 |
| Rb-on-Ca antisite | −1 | 1.35 | 0.14 |
| Rb-on-Sn antisite | +1 | −0.65 | 0.17 |
| Rb-on-Sn antisite | 0 | 1.28 | 0.06 |
| Rb-on-Sn antisite | −1 | 2.15 | 0.30 |
| Ca vacancy | 0 | 2.14 | 0.04 |
| Ca vacancy | −1 | 2.99 | 0.29 |
| Ca vacancy | −2 | 3.84 | 0.28 |
| Ca interstitial | +2 | −0.77 | 0.23 |
| Ca interstitial | +1 | 0.91 | 0.14 |
| Ca-on-Rb antisite | +1 | −0.70 | 0.10 |
| Ca-on-Rb antisite | 0 | 1.21 | 0.03 |
| Ca-on-Rb antisite | −1 | 3.37 | 0.21 |
| Ca-on-Sn antisite | +2 | −0.13 | 0.53 |
| Ca-on-Sn antisite | 0 | 0.76 | 0.04 |
| Sn vacancy | 0 | 0.21 | 0.06 |
| Sn vacancy | −2 | 3.77 | 0.49 |
| Sn interstitial | +2 | −0.29 | 0.41 |
| Sn interstitial | +1 | −0.07 | 0.14 |
| Sn interstitial | 0 | 0.88 | 0.04 |
| Sn-on-Rb antisite | +1 | −0.66 | 0.13 |
| Sn-on-Rb antisite | 0 | 1.08 | 0.05 |
| Sn-on-Rb antisite | −1 | 1.60 | 0.29 |
| Sn-on-Ca antisite | +2 | 0.16 | 0.25 |
| Sn-on-Ca antisite | 0 | 0.06 | 0.08 |
| Sn-on-Ca antisite | −1 | 2.24 | 0.15 |
| Sn-on-Ca antisite | −2 | 3.59 | 0.50 |
| Sn-on-H antisite | +2 | −0.41 | 0.30 |
| Sn-on-H antisite | +1 | −0.27 | 0.16 |
| Sn-on-H antisite | 0 | 1.05 | 0.02 |
| Sn-on-H antisite | −1 | 2.60 | 0.26 |
| H vacancy | +1 | −1.10 | 0.08 |
| H vacancy | 0 | 0.39 | 0.05 |
| H vacancy | −1 | 2.52 | 0.18 |
| H interstitial | +1 | −1.37 | 0.13 |
| H interstitial | 0 | 0.47 | 0.02 |
| H interstitial | −1 | 2.11 | 0.15 |
| H-on-Sn antisite | +1 | −1.40 | 0.18 |
| H-on-Sn antisite | 0 | 0.51 | 0.05 |
| H-on-Sn antisite | −1 | 2.72 | 0.09 |

These are for a Fermi level at the valence band's top, and each grows by its charge times the Fermi level.

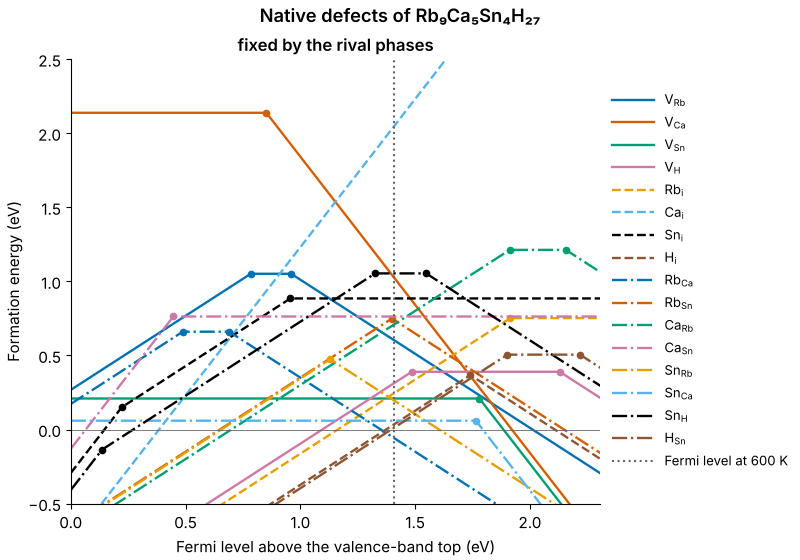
Each defect's formation energy against the Fermi level, in the lowest of the charge states that gave an energy, at the chemical potentials that the neighbouring phases fix. A line's slope is the charge, and a dot is a transition level. Vacancies (V) are solid, interstitials (i) dashed and antisites dash-dotted. The dotted line is the Fermi level at which the undoped crystal is neutral at 600 K. Lines above 2.5 eV or below −0.5 eV are cut off.

| Defect | Transition levels (eV above the valence band's top) |
|---|---|
| Rb vacancy | (+1/0) at 0.78 ± 0.32; (0/−1) at 0.96 ± 0.05 (at 0 the hole is on a host Sn 6.1 Å away) |
| Rb interstitial | (+1/0) at 1.91 ± 0.13 (no energy for charge −1) |
| Rb-on-Ca antisite | (+1/0) at 0.49 ± 0.45; (0/−1) at 0.69 ± 0.14 (at 0 the hole is on a host Sn 9.5 Å away) |
| Rb-on-Sn antisite | (+1/−1) at 1.40 ± 0.17 |
| Ca vacancy | (0/−2) at 0.85 ± 0.14 |
| Ca interstitial | (+2/+1) at 1.68 ± 0.26 |
| Ca-on-Rb antisite | (+1/0) at 1.91 ± 0.10; (0/−1) at 2.16 ± 0.21 |
| Ca-on-Sn antisite | (+2/0) at 0.45 ± 0.26 |
| Sn vacancy | (0/−2) at 1.78 ± 0.24 |
| Sn interstitial | (+2/+1) at 0.22 ± 0.44; (+1/0) at 0.96 ± 0.14 |
| Sn-on-Rb antisite | (+1/−1) at 1.13 ± 0.16 |
| Sn-on-Ca antisite | (0/−2) at 1.76 ± 0.25 |
| Sn-on-H antisite | (+2/+1) at 0.14 ± 0.33; (+1/0) at 1.33 ± 0.16; (0/−1) at 1.55 ± 0.25 (no energy for charge +3) |
| H vacancy | (+1/0) at 1.49 ± 0.12; (0/−1) at 2.13 ± 0.17 (at −1 an electron is on a host Sn 3.9 Å away) |
| H-on-Sn antisite | (+1/0) at 1.90 ± 0.20; (0/−1) at 2.22 ± 0.12 |
| H interstitial | (+1/−1) at 1.74 ± 0.10 |

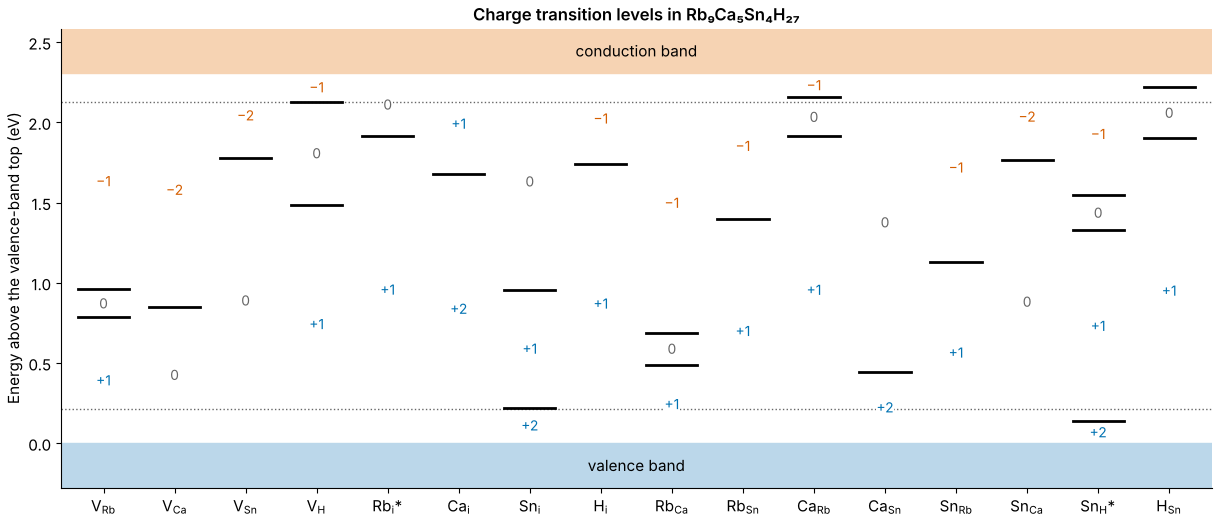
Each defect's transition levels in the gap, as black bars, with the charge that it takes for a Fermi level between them. Only some charges were tried, so a level can be missing, most of all for a dear defect. A defect without a bar keeps one of those charges across the gap, and a range too narrow for a label has none. A star marks one for which some charge gave no energy, so that its levels may be incomplete or misplaced. The band edges are HSE06's, and the dotted lines are those of r²SCAN+rVV10.

### Disorder that keeps the composition

A set of defects that changes neither the composition nor the charge has an energy that depends on no chemical potential or band edge. Its members are far apart, and take the cheapest of their calculated charges that cancel, one for each kind. Where a charge gave no energy, that can force unlikely ones, and the sum is only an upper bound. In its error bar their changes with k add with their signs.

| Set | Defects | Their E_f against the pure elements (eV) | Sum (eV) | For each defect (eV) |
|---|---|---|---|---|
| Rb–Ca exchange | Rb-on-Ca antisite at −1, Ca-on-Rb antisite at +1 | (2.89) + (−2.24) | 0.65 ± 0.18 | 0.33 |
| Ca–Sn exchange | Ca-on-Sn antisite at 0, Sn-on-Ca antisite at 0 | (−1.05) + (1.87) | 0.82 ± 0.04 | 0.41 |
| Rb Frenkel pair | Rb vacancy at −1, Rb interstitial at +1 | (2.50) + (−1.65) | 0.85 ± 0.15 | 0.42 |
| H Frenkel pair | H vacancy at 0, H interstitial at 0 | (0.33) + (0.53) | 0.86 ± 0.07 | 0.43 |
| Rb–Sn exchange | Rb-on-Sn antisite at +1, Sn-on-Rb antisite at −1 | (−0.92) + (1.88) | 0.95 ± 0.34 | 0.48 |
| Schottky set | 5 × Ca vacancy at −2, 27 × H vacancy at +1, 9 × Rb vacancy at −1, 4 × Sn vacancy at −2 | 5 × (5.87) + 27 × (−1.15) + 9 × (2.50) + 4 × (3.98), with 45 atoms returned to the crystal at −0.308 each | 22.81 ± 3.35 | 0.51 |
| Sn Frenkel pair | Sn vacancy at 0, Sn interstitial at 0 | (0.42) + (0.67) | 1.09 ± 0.06 | 0.55 |
| Sn–H exchange | Sn-on-H antisite at −1, H-on-Sn antisite at +1 | (2.33) + (−1.13) | 1.21 ± 0.33 | 0.60 |
| Ca Frenkel pair | Ca vacancy at −2, Ca interstitial at +2 | (5.87) + (−2.79) | 3.07 ± 0.37 | 1.54 |

### A larger supercell

The error bars leave out the supercell's size, so the leading defects were relaxed again in 135 atoms, a cell with edges of 12.34, 12.63 and 17.68 Å. Only the directions in which it grew are tested. Each started from the smaller cell's displacements, with the k-point (0.230, −0.230, 0.250).

The perfect supercell's runs took 4 min of wall time on 16 CPU cores. VASP's last iterations for it, and its energy in eV, were these.

```
       N       E                     dE             d eps       ncg     rms          rms(c)
...
DAV:   2    -0.107844574639E+04   -0.51009E-01   -0.15451E+00   768   0.239E+00    0.267E+00
DAV:   3    -0.107838835837E+04    0.57388E-01   -0.38491E-01   712   0.165E+00    0.717E-01
DAV:   4    -0.107839337538E+04   -0.50170E-02   -0.13440E-01   792   0.759E-01    0.451E-01
DAV:   5    -0.107838993727E+04    0.34381E-02   -0.20679E-02   832   0.318E-01    0.187E-01
DAV:   6    -0.107838904038E+04    0.89689E-03   -0.57859E-03   696   0.167E-01    0.859E-02
DAV:   7    -0.107838890571E+04    0.13467E-03   -0.83151E-04   480   0.751E-02
   1 F= -.10783889E+04 E0= -.10783889E+04  d E =-.435907E-34

  free  energy   TOTEN  =     -1078.38890571 eV
  energy  without entropy=    -1078.38890571  energy(sigma->0) =    -1078.38890571
```

It printed this electrostatic potential at each atom, as an electron's energy in eV. Its atoms are H 1 to 81, Ca 82 to 96, Rb 97 to 123 and Sn 124 to 135.

```
       1 -40.6059       2 -38.4354       3 -35.9623       4 -38.3564       5 -38.2058
       6 -40.1345       7 -38.3340       8 -38.1645       9 -35.1555      10 -36.8591
      11 -35.9197      12 -38.3387      13 -36.2595      14 -40.5884      15 -36.7054
      16 -36.2567      17 -36.0819      18 -35.8824      19 -40.1826      20 -36.6365
      21 -36.5701      22 -37.9822      23 -36.0617      24 -36.3779      25 -36.2663
      26 -36.6792      27 -38.2186      28 -40.6064      29 -38.4358      30 -35.9619
      31 -38.3561      32 -38.2061      33 -40.1340      34 -38.3341      35 -38.1648
      36 -35.1551      37 -36.8601      38 -35.9200      39 -38.3397      40 -36.2587
      41 -40.5886      42 -36.7053      43 -36.2569      44 -36.0825      45 -35.8821
      46 -40.1827      47 -36.6375      48 -36.5697      49 -37.9824      50 -36.0624
      51 -36.3786      52 -36.2653      53 -36.6792      54 -38.2189      55 -40.6058
      56 -38.4350      57 -35.9622      58 -38.3565      59 -38.2059      60 -40.1344
      61 -38.3334      62 -38.1642      63 -35.1561      64 -36.8595      65 -35.9193
      66 -38.3390      67 -36.2591      68 -40.5877      69 -36.7054      70 -36.2562
      71 -36.0815      72 -35.8828      73 -40.1826      74 -36.6375      75 -36.5710
      76 -37.9822      77 -36.0615      78 -36.3783      79 -36.2660      80 -36.6801
      81 -38.2182      82 -53.0389      83 -52.6487      84 -52.5895      85 -53.0384
      86 -52.9736      87 -53.0386      88 -52.6486      89 -52.5896      90 -53.0382
      91 -52.9738      92 -53.0390      93 -52.6484      94 -52.5896      95 -53.0381
      96 -52.9736      97 -18.1729      98 -18.2478      99 -17.9512     100 -18.2082
     101 -18.0302     102 -18.1071     103 -18.5735     104 -18.3057     105 -18.1462
     106 -18.1730     107 -18.2479     108 -17.9512     109 -18.2081     110 -18.0301
     111 -18.1071     112 -18.5735     113 -18.3056     114 -18.1462     115 -18.1728
     116 -18.2477     117 -17.9511     118 -18.2081     119 -18.0302     120 -18.1070
     121 -18.5736     122 -18.3056     123 -18.1463     124-111.6918     125-111.8057
     126-111.7013     127-111.6462     128-111.6918     129-111.8056     130-111.7008
     131-111.6477     132-111.6919     133-111.8055     134-111.7008     135-111.6475
```

#### The Rb-on-Ca antisite at −1

VASP's energies, step by step, were these.

```
   1 F= -.10804937E+04 E0= -.10804937E+04  d E =-.532103E-59
   1 F= -.10822007E+04 E0= -.10822007E+04  d E =-.108220E+04
   2 F= -.10823298E+04 E0= -.10823298E+04  d E =-.108233E+04
   3 F= -.10825706E+04 E0= -.10825706E+04  d E =-.108257E+04
   4 F= -.10826037E+04 E0= -.10826037E+04  d E =-.108260E+04
   5 F= -.10827197E+04 E0= -.10827197E+04  d E =-.108272E+04
   6 F= -.10828025E+04 E0= -.10828025E+04  d E =-.108280E+04
   7 F= -.10828949E+04 E0= -.10828949E+04  d E =-.108289E+04
   8 F= -.10829056E+04 E0= -.10829056E+04  d E =-.108291E+04
   9 F= -.10829821E+04 E0= -.10829821E+04  d E =-.108298E+04
  10 F= -.10829725E+04 E0= -.10829725E+04  d E =-.108297E+04
  11 F= -.10830346E+04 E0= -.10830346E+04  d E =-.108303E+04
  12 F= -.10830270E+04 E0= -.10830270E+04  d E =-.108303E+04
  13 F= -.10830698E+04 E0= -.10830698E+04  d E =-.108307E+04
  14 F= -.10830610E+04 E0= -.10830610E+04  d E =-.108306E+04
  15 F= -.10830835E+04 E0= -.10830835E+04  d E =-.108308E+04
  16 F= -.10830739E+04 E0= -.10830739E+04  d E =-.108307E+04
  17 F= -.10830948E+04 E0= -.10830948E+04  d E =-.108309E+04
  18 F= -.10830938E+04 E0= -.10830938E+04  d E =-.108309E+04
  19 F= -.10831047E+04 E0= -.10831047E+04  d E =-.108310E+04
  20 F= -.10831050E+04 E0= -.10831050E+04  d E =-.108310E+04
  21 F= -.10831141E+04 E0= -.10831141E+04  d E =-.108311E+04
  22 F= -.10831134E+04 E0= -.10831134E+04  d E =-.108311E+04
  23 F= -.10831199E+04 E0= -.10831199E+04  d E =-.108312E+04
  24 F= -.10831192E+04 E0= -.10831192E+04  d E =-.108312E+04
  25 F= -.10831245E+04 E0= -.10831245E+04  d E =-.108312E+04
  26 F= -.10831252E+04 E0= -.10831252E+04  d E =-.108313E+04
  27 F= -.10831316E+04 E0= -.10831316E+04  d E =-.108313E+04
  28 F= -.10831353E+04 E0= -.10831353E+04  d E =-.108314E+04
  29 F= -.10831475E+04 E0= -.10831475E+04  d E =-.108315E+04
  30 F= -.10831511E+04 E0= -.10831511E+04  d E =-.108315E+04
  31 F= -.10831625E+04 E0= -.10831625E+04  d E =-.108316E+04
  32 F= -.10831613E+04 E0= -.10831613E+04  d E =-.108316E+04
  33 F= -.10831727E+04 E0= -.10831727E+04  d E =-.108317E+04
  34 F= -.10831648E+04 E0= -.10831648E+04  d E =-.108316E+04
  35 F= -.10831761E+04 E0= -.10831761E+04  d E =-.108318E+04
  36 F= -.10831452E+04 E0= -.10831452E+04  d E =-.108315E+04
  37 F= -.10831927E+04 E0= -.10831927E+04  d E =-.108319E+04
  38 F= -.10831953E+04 E0= -.10831953E+04  d E =-.108320E+04
  39 F= -.10832065E+04 E0= -.10832065E+04  d E =-.108321E+04
  40 F= -.10832110E+04 E0= -.10832110E+04  d E =-.108321E+04
  41 F= -.10832191E+04 E0= -.10832191E+04  d E =-.108322E+04
  42 F= -.10832187E+04 E0= -.10832187E+04  d E =-.108322E+04
  43 F= -.10832246E+04 E0= -.10832246E+04  d E =-.108322E+04
  44 F= -.10832244E+04 E0= -.10832244E+04  d E =-.108322E+04
  45 F= -.10832285E+04 E0= -.10832285E+04  d E =-.108323E+04
  46 F= -.10832283E+04 E0= -.10832283E+04  d E =-.108323E+04
  47 F= -.10832314E+04 E0= -.10832314E+04  d E =-.108323E+04
  48 F= -.10832313E+04 E0= -.10832313E+04  d E =-.108323E+04
  49 F= -.10832335E+04 E0= -.10832335E+04  d E =-.108323E+04
  50 F= -.10832333E+04 E0= -.10832333E+04  d E =-.108323E+04
   1 F= -.10832351E+04 E0= -.10832351E+04  d E =-.179346E-30

  free  energy   TOTEN  =     -1083.23512834 eV
  energy  without entropy=    -1083.23512834  energy(sigma->0) =    -1083.23512834
```

Its potentials at the atoms were these. Its atoms are H 1 to 81, Ca 82 to 95, Rb 96 to 123 and Sn 124 to 135.

```
       1 -40.6429       2 -38.6208       3 -35.6658       4 -38.4769       5 -38.3266
       6 -40.3424       7 -38.5005       8 -38.3351       9 -35.2715      10 -36.5961
      11 -35.9046      12 -38.4706      13 -36.4528      14 -40.6290      15 -36.5719
      16 -36.2235      17 -36.2432      18 -35.4887      19 -40.4075      20 -36.3766
      21 -36.0868      22 -38.1620      23 -35.9181      24 -36.0646      25 -36.2114
      26 -36.6252      27 -38.3754      28 -40.5694      29 -38.6143      30 -36.0062
      31 -38.4447      32 -38.4072      33 -40.0119      34 -38.5034      35 -38.3571
      36 -35.2653      37 -36.7026      38 -36.1425      39 -38.4359      40 -36.1269
      41 -40.5461      42 -36.4861      43 -36.2610      44 -35.8512      45 -35.8695
      46 -40.0500      47 -36.2899      48 -36.6017      49 -38.1610      50 -36.2692
      51 -36.2855      52 -36.1400      53 -36.5898      54 -38.4183      55 -40.4472
      56 -38.6040      57 -36.0053      58 -38.4701      59 -38.3388      60 -40.3485
      61 -38.4673      62 -38.3307      63 -35.2915      64 -36.7597      65 -35.8818
      66 -38.4527      67 -36.6817      68 -40.3479      69 -36.2282      70 -36.1861
      71 -36.1326      72 -35.8719      73 -40.3958      74 -36.3823      75 -36.5065
      76 -38.1141      77 -36.1131      78 -36.2349      79 -35.7413      80 -36.4078
      81 -38.3374      82 -52.5879      83 -52.3899      84 -52.7549      85 -53.0986
      86 -52.9576      87 -52.8345      88 -52.5232      89 -52.9172      90 -52.7081
      91 -53.0751      92 -52.6904      93 -52.5734      94 -52.8577      95 -52.7210
      96 -17.7162      97 -18.2096      98 -18.3917      99 -18.0565     100 -18.2467
     101 -18.0366     102 -18.2649     103 -18.7338     104 -18.1655     105 -18.2023
     106 -18.0548     107 -18.2827     108 -18.1336     109 -18.2647     110 -18.0475
     111 -18.2014     112 -18.7613     113 -18.1100     114 -18.2948     115 -18.1733
     116 -18.3631     117 -18.1122     118 -18.2019     119 -18.0427     120 -18.2828
     121 -18.7467     122 -18.2752     123 -18.2844     124-111.8441     125-111.9346
     126-111.8532     127-111.7918     128-111.8503     129-111.9163     130-111.8791
     131-111.8475     132-111.8314     133-111.9377     134-111.8383     135-111.7797
```

The difference from the perfect cell is −1083.2351 − (−1078.3889) = −4.846 eV, and E_corr = 0.163 − (−1)(0.021) = +0.185 eV. So the formation energy changes by (−4.662) − (−4.550) = −0.11 eV. The relaxation took 92 min of wall time on 16 CPU cores.

#### The H-on-Sn antisite at +1

VASP's energies, step by step, were these.

```
   1 F= -.10572271E+04 E0= -.10572271E+04  d E =-.262348E-13
   1 F= -.10572738E+04 E0= -.10572738E+04  d E =-.105727E+04
   2 F= -.10575530E+04 E0= -.10575530E+04  d E =-.105755E+04
   3 F= -.10576215E+04 E0= -.10576215E+04  d E =-.105762E+04
   4 F= -.10577021E+04 E0= -.10577021E+04  d E =-.105770E+04
   5 F= -.10577428E+04 E0= -.10577428E+04  d E =-.105774E+04
   6 F= -.10577823E+04 E0= -.10577823E+04  d E =-.105778E+04
   7 F= -.10577985E+04 E0= -.10577985E+04  d E =-.105780E+04
   8 F= -.10578162E+04 E0= -.10578162E+04  d E =-.105782E+04
   9 F= -.10578164E+04 E0= -.10578164E+04  d E =-.105782E+04
  10 F= -.10578320E+04 E0= -.10578320E+04  d E =-.105783E+04
  11 F= -.10578307E+04 E0= -.10578307E+04  d E =-.105783E+04
  12 F= -.10578427E+04 E0= -.10578427E+04  d E =-.105784E+04
  13 F= -.10578435E+04 E0= -.10578435E+04  d E =-.105784E+04
  14 F= -.10578503E+04 E0= -.10578503E+04  d E =-.105785E+04
  15 F= -.10578499E+04 E0= -.10578499E+04  d E =-.105785E+04
  16 F= -.10578554E+04 E0= -.10578554E+04  d E =-.105786E+04
  17 F= -.10578548E+04 E0= -.10578548E+04  d E =-.105785E+04
  18 F= -.10578595E+04 E0= -.10578595E+04  d E =-.105786E+04
  19 F= -.10578580E+04 E0= -.10578580E+04  d E =-.105786E+04
  20 F= -.10578626E+04 E0= -.10578626E+04  d E =-.105786E+04
  21 F= -.10578604E+04 E0= -.10578604E+04  d E =-.105786E+04
  22 F= -.10578644E+04 E0= -.10578644E+04  d E =-.105786E+04
  23 F= -.10578616E+04 E0= -.10578616E+04  d E =-.105786E+04
  24 F= -.10578659E+04 E0= -.10578659E+04  d E =-.105787E+04
  25 F= -.10578642E+04 E0= -.10578642E+04  d E =-.105786E+04
  26 F= -.10578671E+04 E0= -.10578671E+04  d E =-.105787E+04
   1 F= -.10578664E+04 E0= -.10578664E+04  d E =-.231468E-12

  free  energy   TOTEN  =     -1057.86642373 eV
  energy  without entropy=    -1057.86642373  energy(sigma->0) =    -1057.86642373
```

Its potentials at the atoms were these. Its atoms are H 1 to 82, Ca 83 to 97, Rb 98 to 124 and Sn 125 to 135.

```
       1 -40.8168       2 -38.5518       3 -36.0778       4 -38.4333       5 -40.9355
       6 -40.6334       7 -38.7516       8 -38.3668       9 -35.1906      10 -36.8469
      11 -35.9139      12 -38.4363      13 -36.2462      14 -40.8003      15 -36.7173
      16 -36.2535      17 -36.0844      18 -35.9945      19 -40.6753      20 -36.6460
      21 -36.5880      22 -38.4784      23 -36.0513      24 -36.4451      25 -36.3392
      26 -36.7135      27 -38.7031      28 -40.9677      29 -40.9345      30 -38.4590
      31 -36.0928      32 -38.3970      33 -38.3251      34 -40.4183      35 -38.4418
      36 -38.2375      37 -35.1629      38 -36.8473      39 -35.9280      40 -38.3892
      41 -36.2578      42 -40.9033      43 -36.6591      44 -36.2602      45 -36.0429
      46 -35.9749      47 -40.4430      48 -36.6535      49 -36.6017      50 -38.0603
      51 -36.0516      52 -36.4093      53 -36.2441      54 -36.6526      55 -38.3186
      56 -40.7648      57 -38.4756      58 -35.9526      59 -38.4071      60 -38.2783
      61 -40.6220      62 -38.4057      63 -38.2028      64 -35.1751      65 -36.8813
      66 -35.9038      67 -38.3732      68 -36.2439      69 -40.7470      70 -36.6916
      71 -36.2235      72 -36.0923      73 -35.8280      74 -40.6686      75 -36.5784
      76 -36.5129      77 -38.0853      78 -36.0486      79 -36.3530      80 -36.2824
      81 -36.6739      82 -38.3608      83 -53.1072      84 -52.6813      85 -52.6174
      86 -53.0900      87 -53.0391      88 -53.1290      89 -52.6582      90 -52.5797
      91 -53.0272      92 -53.0049      93 -53.0409      94 -52.6417      95 -52.5786
      96 -53.0264      97 -52.9703      98 -18.4513      99 -18.2143     100 -18.0064
     101 -18.2362     102 -18.0310     103 -18.2602     104 -18.7413     105 -18.3013
     106 -18.2583     107 -18.1807     108 -18.2477     109 -17.9427     110 -18.2046
     111 -18.0486     112 -18.2578     113 -18.8637     114 -18.6019     115 -18.2828
     116 -18.1993     117 -18.2473     118 -18.0080     119 -18.2282     120 -18.0073
     121 -18.0659     122 -18.8227     123 -18.3681     124 -18.1197     125-111.8108
     126-111.8880     127-112.3522     128-111.7438     129-111.8468     130-111.8029
     131-111.7624     132-111.7208     133-111.8725     134-111.7931     135-111.7510
```

The difference from the perfect cell is −1057.8664 − (−1078.3889) = 20.522 eV, and E_corr = 0.163 − (+1)(0.100) = +0.064 eV. So the formation energy changes by (20.586) − (20.363) = +0.22 eV. The relaxation took 36 min of wall time on 16 CPU cores.

The tables and diagrams keep the smaller cell's energies, so that all the defects are treated alike.

### Equilibrium

A charge state's concentration is its sites per cm³ times exp(−E_f/kT), held below the number of sites, which a defect's charges share, and the Fermi level is where all charges cancel. Different defects don't compete for a site. Only the chosen site and its equivalents are counted. The entropy of vibrations and of spins is left out, as are clusters of defects. Free carriers follow Boltzmann's statistics in one parabolic valley, whose mass comes from the curvatures along x, y and z at the band's very edge. Those are taken from the calculation that relaxed the crystal. In a band this undercounts the states, and so the carriers, if there are several valleys, other bands near the edge, or a heavy direction between the axes. For holes the inverse masses along x, y and z are 0.178, 0.976 and 0.073, so the mass is (1² × 5.62 × 1.02 × 13.70)^(1/3) = 4.29, where the first factor is the edge's degeneracy. For electrons the inverse masses along x, y and z are 2.625, 0.388 and 0.399, so the mass is (1² × 0.38 × 2.58 × 2.51)^(1/3) = 1.35, where the first factor is the edge's degeneracy. A band then offers 2(2πmkT/h²)^(3/2) states, which at 600 K is 6.3×10²⁰ cm⁻³ for holes and 1.1×10²⁰ cm⁻³ for electrons. Self-trapped carriers count towards the neutrality too, with one site on each ion of the kind that holds them. The temperatures are chosen to show the trend, and aren't a recipe for growth. The crystal may not survive the higher ones.

#### fixed by the rival phases

|  | 450 K | 600 K | 750 K | 900 K | E_f at 600 K (eV) |
|---|---|---|---|---|---|
| Fermi level (eV) | 1.40 | 1.41 | 1.42 | 1.42 |  |
| Rb-on-Ca antisite at −1 (cm⁻³) | 8.8×10²⁰ | 8.5×10²⁰ | 8.2×10²⁰ | 8.0×10²⁰ | −0.06 |
| H-on-Sn antisite at +1 (cm⁻³) | 5.2×10²⁰ | 4.9×10²⁰ | 4.7×10²⁰ | 4.6×10²⁰ | 0.01 |
| H interstitial at +1 (cm⁻³) | 3.6×10²⁰ | 3.7×10²⁰ | 3.8×10²⁰ | 3.9×10²⁰ | 0.04 |
| Sn-on-Ca antisite at 0 (cm⁻³) | 2.0×10²⁰ | 2.7×10²⁰ | 3.2×10²⁰ | 3.5×10²⁰ | 0.06 |
| Sn-on-Rb antisite at −1 (cm⁻³) | 6.0×10¹⁸ | 2.5×10¹⁹ | 5.8×10¹⁹ | 9.8×10¹⁹ | 0.20 |
| Sn vacancy at 0 (cm⁻³) | 5.0×10¹⁸ | 1.9×10¹⁹ | 4.2×10¹⁹ | 7.1×10¹⁹ | 0.21 |
| Rb interstitial at +1 (cm⁻³) | 2.4×10¹⁸ | 9.4×10¹⁸ | 2.2×10¹⁹ | 3.8×10¹⁹ | 0.25 |
| H vacancy at +1 (cm⁻³) | 4.2×10¹⁷ | 2.6×10¹⁸ | 7.7×10¹⁸ | 1.6×10¹⁹ | 0.31 |
| H vacancy at 0 (cm⁻³) | 4.8×10¹⁶ | 5.9×10¹⁷ | 2.7×10¹⁸ | 7.2×10¹⁸ | 0.39 |
| H interstitial at 0 (cm⁻³) | 4.0×10¹⁵ | 8.2×10¹⁶ | 5.0×10¹⁷ | 1.7×10¹⁸ | 0.47 |
| H-on-Sn antisite at 0 (cm⁻³) | 1.3×10¹⁵ | 3.6×10¹⁶ | 2.6×10¹⁷ | 9.7×10¹⁷ | 0.51 |
| Rb vacancy at −1 (cm⁻³) | 1.7×10¹⁴ | 9.9×10¹⁵ | 1.1×10¹⁷ | 5.7×10¹⁷ | 0.60 |
| Ca-on-Rb antisite at +1 (cm⁻³) | 1.5×10¹³ | 1.2×10¹⁵ | 1.7×10¹⁶ | 9.9×10¹⁶ | 0.71 |
| H interstitial at −1 (cm⁻³) | 9.2×10¹² | 1.0×10¹⁵ | 1.7×10¹⁶ | 1.1×10¹⁷ | 0.70 |
| Free holes (cm⁻³) | 8.2×10⁴ | 9.2×10⁸ | 2.7×10¹¹ | 1.2×10¹³ |  |
| Free electrons (cm⁻³) | 5.2×10⁹ | 3.2×10¹² | 1.6×10¹⁴ | 2.3×10¹⁵ |  |
| Fermi level after cooling to 300 K (eV) | 1.43 | 1.45 | 1.47 | 1.48 |  |
| Free holes after cooling (cm⁻³) | under 1 | under 1 | under 1 | under 1 |  |
| Free electrons after cooling (cm⁻³) | 7.9×10⁴ | 1.8×10⁵ | 3.0×10⁵ | 4.6×10⁵ |  |
| Self-trapped holes (cm⁻³) | 3.2×10¹¹ | 9.5×10¹³ | 2.9×10¹⁵ | 2.9×10¹⁶ |  |
| Self-trapped holes after cooling (cm⁻³) | 8.4×10⁵ | 3.7×10⁵ | 2.2×10⁵ | 1.4×10⁵ |  |

The neutrality was solved again 300 times, with each formation and trapping energy drawn independently from its error bar. The middle 68% of those put the Fermi level at 600 K at 1.32 to 1.50 eV and the Rb-on-Ca antisite at −1 at 2.4×10²⁰ to 1.1×10²¹ cm⁻³, and after cooling gave under 1 free holes and 7.2×10³ to 6.4×10⁶ free electrons per cm³, with 3.2×10³ to 2.1×10⁷ self-trapped holes.

When fixed by the rival phases, the Rb-on-Ca antisite at −1 fills 76% of the sites equivalent to its own at 600 K, which is beyond the dilute limit, so the figures only show that such disorder is easy.

In cooling, each kind of defect keeps the number that it had when hot, and only its charge changes.

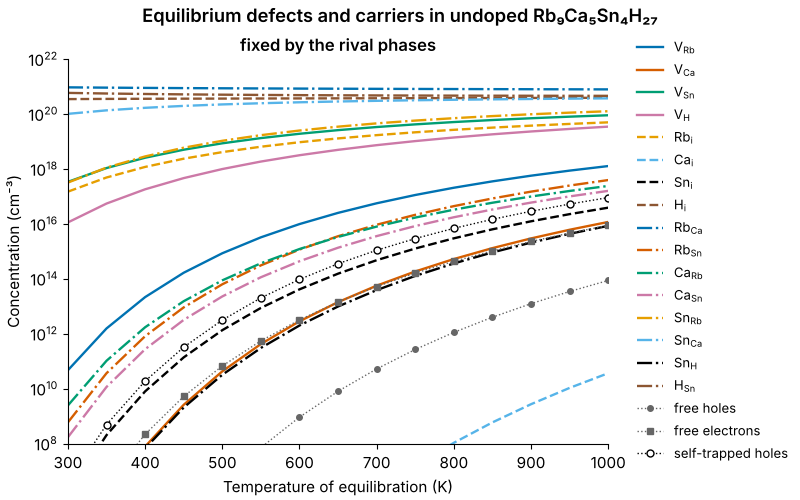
The concentrations of defects, summed over their charge states, and of carriers, if the crystal reaches equilibrium at each temperature. The formation energies and chemical potentials are those at 0 K. Two defects that compensate each other have nearly the same curve, so one can hide the other. What stays below the axis is left out.

#### With the masses of the whole bands

The calculation of the carriers' transport fitted the whole of its own r²SCAN bands, and gave density-of-states masses at 300 K of 3.25 for holes and 1.53 for electrons. Such masses change with the temperature, but held at those values they make 2(2πmkT/h²)^(3/2) at 600 K 4.2×10²⁰ and 1.3×10²⁰ cm⁻³. Solving the neutrality again with them shows how much the masses matter.

| Condition | Fermi level at 600 K (eV) | Free holes (cm⁻³) | Free electrons (cm⁻³) | Holes after cooling (cm⁻³) | Electrons after cooling (cm⁻³) |
|---|---|---|---|---|---|
| fixed by the rival phases | 1.41 | 6.0×10⁸ | 3.9×10¹² | under 1 | 2.1×10⁵ |

Everything else here keeps the masses at the edges.

### Limits on doping

Doping moves the Fermi level towards a band, which makes the defects of opposite sign cheaper, and it stops where one of them costs nothing. Each limit is taken at the point of the chemical potentials' region that favours it most, which a linear programme finds, and which can lie between corners. For p-type doping that is Δμ = −0.49 eV for Rb, −2.03 eV for Ca, −0.21 eV for Sn and 0.06 eV for H. For n-type doping that is Δμ = −0.49 eV for Rb, −2.03 eV for Ca, −0.21 eV for Sn and 0.06 eV for H. Even under the best conditions for p-type doping, the H-on-Sn antisite at +1 costs nothing once the Fermi level falls to 1.40 eV, which is 1.40 eV short of the valence band. Even under the best conditions for n-type doping, the Rb-on-Ca antisite at −1 costs nothing once the Fermi level rises to 1.35 eV, which is 0.96 eV short of the conduction band. This says nothing of whether a suitable dopant exists.

### The host's own rearrangement

In the median defect's cell even the far atoms moved by 0.39 Å (root mean square). So the defects may have let the whole host fall into a lower form, whose gain would count as theirs. To test that, a defect is undone, and the perfect crystal is relaxed from the atoms that it left.

From the Rb-on-Ca antisite at 0, VASP's energies were these, step by step.

```
   1 F= -.71661759E+03 E0= -.71661759E+03  d E =-.137384E-19
   1 F= -.71801019E+03 E0= -.71801019E+03  d E =-.718010E+03
   2 F= -.71849740E+03 E0= -.71849740E+03  d E =-.718497E+03
   3 F= -.71861884E+03 E0= -.71861884E+03  d E =-.718619E+03
   4 F= -.71872135E+03 E0= -.71872135E+03  d E =-.718721E+03
   5 F= -.71870264E+03 E0= -.71870264E+03  d E =-.718703E+03
   6 F= -.71885647E+03 E0= -.71885647E+03  d E =-.718856E+03
   7 F= -.71895252E+03 E0= -.71895252E+03  d E =-.718953E+03
   8 F= -.71903611E+03 E0= -.71903611E+03  d E =-.719036E+03
   9 F= -.71905439E+03 E0= -.71905439E+03  d E =-.719054E+03
  10 F= -.71911452E+03 E0= -.71911452E+03  d E =-.719115E+03
  11 F= -.71911449E+03 E0= -.71911449E+03  d E =-.719114E+03
  12 F= -.71914967E+03 E0= -.71914967E+03  d E =-.719150E+03
  13 F= -.71915184E+03 E0= -.71915184E+03  d E =-.719152E+03
  14 F= -.71916965E+03 E0= -.71916965E+03  d E =-.719170E+03
  15 F= -.71916772E+03 E0= -.71916772E+03  d E =-.719168E+03
  16 F= -.71918301E+03 E0= -.71918301E+03  d E =-.719183E+03
  17 F= -.71918298E+03 E0= -.71918298E+03  d E =-.719183E+03
  18 F= -.71919453E+03 E0= -.71919453E+03  d E =-.719195E+03
  19 F= -.71919509E+03 E0= -.71919509E+03  d E =-.719195E+03
  20 F= -.71920619E+03 E0= -.71920619E+03  d E =-.719206E+03
  21 F= -.71920728E+03 E0= -.71920728E+03  d E =-.719207E+03
  22 F= -.71921947E+03 E0= -.71921947E+03  d E =-.719219E+03
  23 F= -.71922195E+03 E0= -.71922195E+03  d E =-.719222E+03
  24 F= -.71923284E+03 E0= -.71923284E+03  d E =-.719233E+03
  25 F= -.71923580E+03 E0= -.71923580E+03  d E =-.719236E+03
  26 F= -.71924137E+03 E0= -.71924137E+03  d E =-.719241E+03
  27 F= -.71924163E+03 E0= -.71924163E+03  d E =-.719242E+03
  28 F= -.71924637E+03 E0= -.71924637E+03  d E =-.719246E+03
  29 F= -.71924581E+03 E0= -.71924581E+03  d E =-.719246E+03
  30 F= -.71924843E+03 E0= -.71924843E+03  d E =-.719248E+03
  31 F= -.71924681E+03 E0= -.71924681E+03  d E =-.719247E+03
  32 F= -.71924988E+03 E0= -.71924988E+03  d E =-.719250E+03
   1 F= -.71924835E+03 E0= -.71924835E+03  d E =-.239758E-22
```

That is −719.2483 − (−718.9860) = −0.262 eV against the perfect supercell. The relaxation took 77 min of wall time on 16 CPU cores.

From the Ca-on-Rb antisite at 0, VASP's energies were these, step by step.

```
   1 F= -.71712751E+03 E0= -.71712751E+03  d E =-.486259E-39
   1 F= -.71825838E+03 E0= -.71825838E+03  d E =-.718258E+03
   2 F= -.71866262E+03 E0= -.71866262E+03  d E =-.718663E+03
   3 F= -.71894340E+03 E0= -.71894340E+03  d E =-.718943E+03
   4 F= -.71900253E+03 E0= -.71900253E+03  d E =-.719003E+03
   5 F= -.71909846E+03 E0= -.71909846E+03  d E =-.719098E+03
   6 F= -.71907310E+03 E0= -.71907310E+03  d E =-.719073E+03
   7 F= -.71913261E+03 E0= -.71913261E+03  d E =-.719133E+03
   8 F= -.71915526E+03 E0= -.71915526E+03  d E =-.719155E+03
   9 F= -.71915918E+03 E0= -.71915918E+03  d E =-.719159E+03
  10 F= -.71917453E+03 E0= -.71917453E+03  d E =-.719175E+03
  11 F= -.71917777E+03 E0= -.71917777E+03  d E =-.719178E+03
  12 F= -.71919057E+03 E0= -.71919057E+03  d E =-.719191E+03
  13 F= -.71919462E+03 E0= -.71919462E+03  d E =-.719195E+03
  14 F= -.71920365E+03 E0= -.71920365E+03  d E =-.719204E+03
  15 F= -.71920464E+03 E0= -.71920464E+03  d E =-.719205E+03
  16 F= -.71921102E+03 E0= -.71921102E+03  d E =-.719211E+03
  17 F= -.71921086E+03 E0= -.71921086E+03  d E =-.719211E+03
  18 F= -.71921619E+03 E0= -.71921619E+03  d E =-.719216E+03
  19 F= -.71921641E+03 E0= -.71921641E+03  d E =-.719216E+03
  20 F= -.71922028E+03 E0= -.71922028E+03  d E =-.719220E+03
  21 F= -.71922175E+03 E0= -.71922175E+03  d E =-.719222E+03
  22 F= -.71922702E+03 E0= -.71922702E+03  d E =-.719227E+03
  23 F= -.71923249E+03 E0= -.71923249E+03  d E =-.719232E+03
  24 F= -.71923951E+03 E0= -.71923951E+03  d E =-.719240E+03
  25 F= -.71923804E+03 E0= -.71923804E+03  d E =-.719238E+03
  26 F= -.71923320E+03 E0= -.71923320E+03  d E =-.719233E+03
  27 F= -.71923943E+03 E0= -.71923943E+03  d E =-.719239E+03
  28 F= -.71924359E+03 E0= -.71924359E+03  d E =-.719244E+03
  29 F= -.71924549E+03 E0= -.71924549E+03  d E =-.719245E+03
  30 F= -.71924715E+03 E0= -.71924715E+03  d E =-.719247E+03
  31 F= -.71924915E+03 E0= -.71924915E+03  d E =-.719249E+03
   1 F= -.71924947E+03 E0= -.71924947E+03  d E =-.303103E-32
```

That is −719.2495 − (−718.9860) = −0.263 eV against the perfect supercell. The relaxation took 33 min of wall time on 16 CPU cores.

So the host has a form that is 0.26 eV lower in this supercell. The formation energies keep the first form as their reference, and may each be too low by up to about that much. Not every cell need have fallen into it, so a transition level or a limit on doping can be off by as much, a set of defects by that for each member, and another defect may be the commonest. Raising all the formation energies by it (fixed by the rival phases) puts the Fermi level at 600 K at 1.39 eV, and the commonest defect, the Rb-on-Ca antisite at −1, at 1.4×10¹⁹ cm⁻³.

### Limits

The supercell has 90 atoms. In 135 atoms the energy changed by −0.11 eV for the Rb-on-Ca antisite at −1 and +0.22 eV for the H-on-Sn antisite at +1. Each kind was calculated on one site, from one start for each charge, except for the few that were started again, where the lowest corrected formation energy counts. Clusters and impurities are left out, so the commonest defect is only that among defects of single atoms. The diagrams, the sets and the equilibrium lack the Rb interstitial at −1 and Sn-on-H antisite at +3, for which no run reached a usable energy. Of the 46 states that count, 3 hadn't finished relaxing. In 3 of the others the energy had nearly stopped falling, but a force of over 0.1 eV/Å was left. The error bars cover the k-points, the charge correction and the unfinished relaxation, and leave out the cell's size, the functional and any lower minimum that no start found. The two functionals put the valence and conduction edges 0.21 and 0.18 eV apart. A level's distance from an edge depends on the functional by at least that much, and by more for any that gives a wider gap than HSE06. A level outside the semilocal gap is in the gap only by that shift, and may really be shallow. The host's own rearrangement may have lowered each formation energy by up to about 0.26 eV, which the error bars leave out. The same holds for dopants and pairs. Charges beyond those listed weren't tried. Semilocal DFT tends to bind holes too weakly.

For the Rb-on-Ca antisite at +1 the last hole's orbital lies largely on two host Sn, 7.6 and 9.3 Å away, so the host may be trapping it rather than the defect; a level that involves such a charge is doubtful, as the charge correction puts the carrier at the defect.

